# Simulated properties of LiScAlPbBr9, polymorph F1 (part 1 of 2)

The nominal charges in LiScAlPbBr9 are Li +1, Sc +3, Al +3, Pb +2 and Br -1. A structure search gave the polymorphs and their orderings their names. “The learned potential” is the interatomic potential of that search. PET-MAD and PET-OMat are open learned potentials, and are named wherever they're used. Our DFT code, like VASP, is a plane-wave DFT code. These logs supplement a report on the compound, whose other calculations supply the inputs that aren't derived here.

F1-1, one ordering of polymorph F1, as relaxed in r²SCAN+rVV10 with no U, in fractional coordinates:
P1; a 6.819, b 14.817, c 16.280, α 83.9, β 80.5, γ 87.8
Li 0.328 0.455 0.539
Li 0.600 0.000 0.999
Li 0.327 0.955 0.539
Li 0.600 0.501 0.999
Sc 0.147 0.084 0.891
Sc 0.053 0.419 0.105
Sc 0.147 0.584 0.891
Sc 0.053 0.919 0.106
Al 0.439 0.119 0.384
Al 0.775 0.390 0.611
Al 0.439 0.619 0.384
Al 0.775 0.890 0.611
Pb 0.520 0.341 0.230
Pb 0.679 0.159 0.766
Pb 0.520 0.841 0.231
Pb 0.679 0.659 0.766
Br 0.295 0.161 0.266
Br 0.090 0.075 0.738
Br 0.109 0.428 0.257
Br 0.486 0.990 0.852
Br 0.232 0.080 0.048
Br 0.202 0.122 0.502
Br 0.556 0.468 0.389
Br 0.793 0.164 0.931
Br 0.697 0.214 0.382
Br 0.311 0.240 0.855
Br 0.888 0.263 0.137
Br 0.503 0.302 0.606
Br 0.405 0.340 0.062
Br 0.652 0.538 0.604
Br 0.025 0.374 0.500
Br 0.968 0.424 0.947
Br 0.714 0.013 0.143
Br 0.897 0.344 0.733
Br 0.295 0.661 0.266
Br 0.090 0.575 0.738
Br 0.109 0.928 0.257
Br 0.486 0.490 0.852
Br 0.232 0.580 0.048
Br 0.201 0.622 0.502
Br 0.556 0.968 0.389
Br 0.793 0.664 0.931
Br 0.697 0.714 0.382
Br 0.311 0.741 0.855
Br 0.887 0.763 0.138
Br 0.503 0.803 0.606
Br 0.405 0.840 0.062
Br 0.653 0.039 0.604
Br 0.025 0.873 0.500
Br 0.968 0.924 0.947
Br 0.714 0.513 0.143
Br 0.897 0.844 0.733
Li has 5 or 6 Br at 2.62–2.97 Å; Sc has 6 Br at 2.58–2.73 Å; Al has 4 Br at 2.30–2.34 Å; Pb has 6 or 7 Br at 2.93–3.40 Å.
By those neighbours, no two Li share an anion; the Sc polyhedra share edges with one another and form isolated groups; no two Al share an anion; no two Pb share an anion. All the bonds between cations and anions together form a three-dimensional network.

A calculation below may use another cell or other axes, or relax the structure again.

## Charges and bonding of LiScAlPbBr9 in polymorph F1

Values are for ordering F1-1 (P1) alone. It stands for 100% of this polymorph's weight at 300 K, which includes any orderings that have no DFT of their own.

Bader's analysis divides space at the surfaces across which the electron density has no gradient, so that each nucleus has a basin. The basins were found in the density of all electrons, rebuilt from the projector-augmented waves, with the weights of Yu and Trinkle in critic2. The smooth valence density was then added up in them, since a grid can't resolve the cusps at the nuclei.

The cell has 52 atoms, and these vectors in Å, which fix the axes x, y and z and all fractional coordinates: a₁ = (6.8191, 0.0000, 0.0000); a₂ = (0.5598, 14.8067, 0.0000); a₃ = (2.6946, 1.6424, 15.9710). The density is that of r²SCAN+rVV10 in VASP at 600 eV, on a 3×1×1 mesh of k-points, and is tabulated on a grid of 120×250×288 points.

```
       N       E                     dE             d eps       ncg     rms          rms(c)
DAV:   1    -0.868117280678E+03   -0.86812E+03   -0.88960E+00  1352   0.134E+01    0.403E+00
DAV:   2    -0.867898337113E+03    0.21894E+00   -0.95049E-01  1600   0.590E+00    0.253E+00
DAV:   3    -0.867905917293E+03   -0.75802E-02   -0.23085E-01  1584   0.171E+00    0.178E+00
DAV:   4    -0.867910532904E+03   -0.46156E-02   -0.45660E-02  1704   0.106E+00    0.260E-01
DAV:   5    -0.867908771862E+03    0.17610E-02   -0.11930E-02  1496   0.501E-01    0.213E-01
DAV:   6    -0.867908682707E+03    0.89155E-04   -0.21802E-03  1664   0.168E-01    0.134E-01
DAV:   7    -0.867908626771E+03    0.55936E-04   -0.31493E-04  1448   0.655E-02    0.333E-02
DAV:   8    -0.867908635233E+03   -0.84620E-05   -0.39103E-05   848   0.364E-02
   1 F= -.86790864E+03 E0= -.86790864E+03  d E =-.166740E-45
```

This is critic2's table, with the atoms in order of atomic number. Volumes are in bohr³, each of 0.14818 Å³. The last column has the valence electrons in each basin, and the columns cp, ncp and mult, which label the sites, aren't used. Nor are Pop and Lap, the sums of the whole density and its Laplacian, which the cusps spoil.

```
* Integrated atomic properties
# Integrable properties 1 to 4
# Id   cp   ncp   Name  Z   mult     Volume            Pop             Lap          electrons
  1    1    1      Li   3   --   2.93704717E+01  2.08762952E+00 -9.07668129E-03  2.08772867E+00
  2    2    2      Li   3   --   2.64553905E+01  2.09094753E+00  1.00347579E-01  2.09074468E+00
  3    3    3      Li   3   --   2.93820294E+01  2.08794602E+00 -1.63802944E-02  2.08769966E+00
  4    4    4      Li   3   --   2.64566724E+01  2.09081522E+00  1.00849072E-01  2.09076344E+00
  5    5    5      Al   13  --   3.70434125E+01  1.05228151E+01  3.24374444E-02  6.96929179E-01
  6    6    6      Al   13  --   3.69678126E+01  1.06623200E+01 -6.51416887E-02  6.97611813E-01
  7    7    7      Al   13  --   3.70404877E+01  1.05077245E+01  4.16980584E-02  6.96912769E-01
  8    8    8      Al   13  --   3.69656430E+01  1.06726827E+01 -1.02284915E-01  6.97599820E-01
  9    9    9      Sc   21  --   7.05187098E+01  1.88288728E+01  1.45325718E+00  9.09427837E+00
  10   10   10     Sc   21  --   7.06788904E+01  1.86123271E+01  6.22297987E+00  9.09756753E+00
  11   11   11     Sc   21  --   7.05174237E+01  1.87979198E+01  1.24437911E+00  9.09428991E+00
  12   12   12     Sc   21  --   7.06779996E+01  1.85877416E+01  5.53928490E+00  9.09755594E+00
  13   13   13     Br   35  --   2.79377695E+02  3.47053723E+01  2.84172561E-01  7.71911596E+00
  14   14   14     Br   35  --   2.70506656E+02  3.43539473E+01 -3.70117753E-01  7.63927022E+00
  15   15   15     Br   35  --   2.73756107E+02  4.72464511E+01 -4.69618818E+00  7.62194890E+00
  16   16   16     Br   35  --   2.47454909E+02  3.42656538E+01 -1.11475716E-01  7.66493998E+00
  17   17   17     Br   35  --   2.43394145E+02  3.67270843E+01 -1.13097409E+00  7.70092970E+00
  18   18   18     Br   35  --   2.95788888E+02  3.45199152E+01  5.53584777E-02  7.79761104E+00
  19   19   19     Br   35  --   2.72661271E+02  3.71069943E+01 -5.19061360E-01  7.79071683E+00
  20   20   20     Br   35  --   2.48888370E+02  3.77575127E+01 -1.90523909E-02  7.63949941E+00
  21   21   21     Br   35  --   3.00905420E+02  3.45896402E+01 -1.21710022E-01  7.74240431E+00
  22   22   22     Br   35  --   2.56071442E+02  3.48134813E+01  5.00969027E-02  7.60362212E+00
  23   23   23     Br   35  --   2.54790558E+02  3.41101529E+01  2.57079528E-02  7.60224679E+00
  24   24   24     Br   35  --   2.92126086E+02  3.43190323E+01  6.88776670E-02  7.78914698E+00
  25   25   25     Br   35  --   2.50635677E+02  3.57320295E+01  6.11337125E-01  7.65329266E+00
  26   26   26     Br   35  --   2.75373148E+02  3.48257822E+01  1.17525861E-01  7.78260583E+00
  27   27   27     Br   35  --   2.99458303E+02  3.58044084E+01 -6.27735398E-01  7.79433126E+00
  28   28   28     Br   35  --   2.42008759E+02  3.75617760E+01 -1.05707747E+00  7.70466266E+00
  29   29   29     Br   35  --   2.50705174E+02  3.44896987E+01  5.98313238E-02  7.67642989E+00
  30   30   30     Br   35  --   2.73649727E+02  3.58915101E+01 -8.81887786E-01  7.73142436E+00
  31   31   31     Br   35  --   2.79346852E+02  3.46981234E+01  4.48531561E-01  7.71914753E+00
  32   32   32     Br   35  --   2.70493033E+02  3.43420569E+01 -3.31024470E-01  7.63920473E+00
  33   33   33     Br   35  --   2.73788364E+02  4.66194864E+01 -3.86929812E+00  7.62199164E+00
  34   34   34     Br   35  --   2.47413568E+02  3.42880429E+01 -1.20364899E-01  7.66479175E+00
  35   35   35     Br   35  --   2.43377015E+02  3.62752312E+01 -1.04486020E+00  7.70096883E+00
  36   36   36     Br   35  --   2.95906048E+02  3.45427335E+01  4.24725952E-02  7.79752316E+00
  37   37   37     Br   35  --   2.72672175E+02  3.71622117E+01 -2.77610140E-01  7.79070001E+00
  38   38   38     Br   35  --   2.48888747E+02  3.85366598E+01 -1.64388812E-01  7.63968527E+00
  39   39   39     Br   35  --   3.00967151E+02  3.44681843E+01 -1.34420499E-01  7.74240372E+00
  40   40   40     Br   35  --   2.55994526E+02  3.48571558E+01  9.51287123E-02  7.60355751E+00
  41   41   41     Br   35  --   2.54798643E+02  3.41197997E+01  2.12003213E-02  7.60223796E+00
  42   42   42     Br   35  --   2.92311274E+02  3.43658793E+01  6.36473010E-02  7.78911521E+00
  43   43   43     Br   35  --   2.50618252E+02  3.57364811E+01  5.34934581E-01  7.65348294E+00
  44   44   44     Br   35  --   2.75392492E+02  3.47042707E+01 -5.40455538E-02  7.78227184E+00
  45   45   45     Br   35  --   2.99484759E+02  3.59607400E+01 -6.13326507E-01  7.79442927E+00
  46   46   46     Br   35  --   2.42010976E+02  3.81283699E+01 -1.10117352E+00  7.70473333E+00
  47   47   47     Br   35  --   2.50698800E+02  3.45102619E+01  5.78345150E-02  7.67645758E+00
  48   48   48     Br   35  --   2.73553998E+02  3.63610009E+01 -1.01544962E+00  7.73139197E+00
  49   49   49     Pb   82  --   1.69670203E+02  7.53426769E+01 -3.16089261E-02  1.47878263E+01
  50   50   50     Pb   82  --   1.72724334E+02  7.52842059E+01  5.03300147E-01  1.47932197E+01
  51   51   51     Pb   82  --   1.69668744E+02  7.52961390E+01 -1.11483389E-02  1.47877921E+01
  52   52   52     Pb   82  --   1.72799515E+02  7.52772655E+01  7.21692538E-01  1.47931873E+01
------------------------------------------------------------------------------------------------
  Sum                            1.08822067E+04  1.72524716E+03 -4.78339590E-11  3.84000000E+02
```

critic2 took 33.7 s, reading the grids included, with 16 threads (Intel(R) Xeon(R) Processor).

The basins hold 384.000 of the cell's 384 valence electrons, and fill 1612.58 of its 1612.58 Å³. An atom's charge is the valence count that the calculation gives it, less the electrons N in its basin. Its radius is that of a sphere of the basin's volume.

| Site | Atoms | Fractional position | Valence | N | Charge (e) | Volume (Å³) | Radius (Å) |
| --- | --- | --- | --- | --- | --- | --- | --- |
| Li1 | 1 | 0.328 0.455 0.539 | 3 | 2.088 | +0.912 | 4.35 | 1.01 |
| Li2 | 1 | 0.600 0.000 0.999 | 3 | 2.091 | +0.909 | 3.92 | 0.98 |
| Li3 | 1 | 0.327 0.955 0.539 | 3 | 2.088 | +0.912 | 4.35 | 1.01 |
| Li4 | 1 | 0.600 0.501 0.999 | 3 | 2.091 | +0.909 | 3.92 | 0.98 |
| Sc1 | 1 | 0.147 0.084 0.891 | 11 | 9.094 | +1.906 | 10.45 | 1.36 |
| Sc2 | 1 | 0.053 0.419 0.105 | 11 | 9.098 | +1.902 | 10.47 | 1.36 |
| Sc3 | 1 | 0.147 0.584 0.891 | 11 | 9.094 | +1.906 | 10.45 | 1.36 |
| Sc4 | 1 | 0.053 0.919 0.106 | 11 | 9.098 | +1.902 | 10.47 | 1.36 |
| Al1 | 1 | 0.439 0.119 0.384 | 3 | 0.697 | +2.303 | 5.49 | 1.09 |
| Al2 | 1 | 0.775 0.390 0.611 | 3 | 0.698 | +2.302 | 5.48 | 1.09 |
| Al3 | 1 | 0.439 0.619 0.384 | 3 | 0.697 | +2.303 | 5.49 | 1.09 |
| Al4 | 1 | 0.775 0.890 0.611 | 3 | 0.698 | +2.302 | 5.48 | 1.09 |
| Pb1 | 1 | 0.520 0.341 0.230 | 16 | 14.788 | +1.212 | 25.14 | 1.82 |
| Pb2 | 1 | 0.679 0.159 0.766 | 16 | 14.793 | +1.207 | 25.60 | 1.83 |
| Pb3 | 1 | 0.520 0.841 0.231 | 16 | 14.788 | +1.212 | 25.14 | 1.82 |
| Pb4 | 1 | 0.679 0.659 0.766 | 16 | 14.793 | +1.207 | 25.61 | 1.83 |
| Br1 | 1 | 0.295 0.161 0.266 | 7 | 7.719 | -0.719 | 41.40 | 2.15 |
| Br2 | 1 | 0.090 0.075 0.738 | 7 | 7.639 | -0.639 | 40.09 | 2.12 |
| Br3 | 1 | 0.109 0.428 0.257 | 7 | 7.622 | -0.622 | 40.57 | 2.13 |
| Br4 | 1 | 0.486 0.990 0.852 | 7 | 7.665 | -0.665 | 36.67 | 2.06 |
| Br5 | 1 | 0.232 0.080 0.048 | 7 | 7.701 | -0.701 | 36.07 | 2.05 |
| Br6 | 1 | 0.202 0.122 0.502 | 7 | 7.798 | -0.798 | 43.83 | 2.19 |
| Br7 | 1 | 0.556 0.468 0.389 | 7 | 7.791 | -0.791 | 40.40 | 2.13 |
| Br8 | 1 | 0.793 0.164 0.931 | 7 | 7.639 | -0.639 | 36.88 | 2.06 |
| Br9 | 1 | 0.697 0.214 0.382 | 7 | 7.742 | -0.742 | 44.59 | 2.20 |
| Br10 | 1 | 0.311 0.240 0.855 | 7 | 7.604 | -0.604 | 37.95 | 2.08 |
| Br11 | 1 | 0.888 0.263 0.137 | 7 | 7.602 | -0.602 | 37.76 | 2.08 |
| Br12 | 1 | 0.503 0.302 0.606 | 7 | 7.789 | -0.789 | 43.29 | 2.18 |
| Br13 | 1 | 0.405 0.340 0.062 | 7 | 7.653 | -0.653 | 37.14 | 2.07 |
| Br14 | 1 | 0.652 0.538 0.604 | 7 | 7.783 | -0.783 | 40.81 | 2.14 |
| Br15 | 1 | 0.025 0.374 0.500 | 7 | 7.794 | -0.794 | 44.38 | 2.20 |
| Br16 | 1 | 0.968 0.424 0.947 | 7 | 7.705 | -0.705 | 35.86 | 2.05 |
| Br17 | 1 | 0.714 0.013 0.143 | 7 | 7.676 | -0.676 | 37.15 | 2.07 |
| Br18 | 1 | 0.897 0.344 0.733 | 7 | 7.731 | -0.731 | 40.55 | 2.13 |
| Br19 | 1 | 0.295 0.661 0.266 | 7 | 7.719 | -0.719 | 41.39 | 2.15 |
| Br20 | 1 | 0.090 0.575 0.738 | 7 | 7.639 | -0.639 | 40.08 | 2.12 |
| Br21 | 1 | 0.109 0.928 0.257 | 7 | 7.622 | -0.622 | 40.57 | 2.13 |
| Br22 | 1 | 0.486 0.490 0.852 | 7 | 7.665 | -0.665 | 36.66 | 2.06 |
| Br23 | 1 | 0.232 0.580 0.048 | 7 | 7.701 | -0.701 | 36.06 | 2.05 |
| Br24 | 1 | 0.201 0.622 0.502 | 7 | 7.798 | -0.798 | 43.85 | 2.19 |
| Br25 | 1 | 0.556 0.968 0.389 | 7 | 7.791 | -0.791 | 40.41 | 2.13 |
| Br26 | 1 | 0.793 0.664 0.931 | 7 | 7.640 | -0.640 | 36.88 | 2.06 |
| Br27 | 1 | 0.697 0.714 0.382 | 7 | 7.742 | -0.742 | 44.60 | 2.20 |
| Br28 | 1 | 0.311 0.741 0.855 | 7 | 7.604 | -0.604 | 37.93 | 2.08 |
| Br29 | 1 | 0.887 0.763 0.138 | 7 | 7.602 | -0.602 | 37.76 | 2.08 |
| Br30 | 1 | 0.503 0.803 0.606 | 7 | 7.789 | -0.789 | 43.32 | 2.18 |
| Br31 | 1 | 0.405 0.840 0.062 | 7 | 7.654 | -0.654 | 37.14 | 2.07 |
| Br32 | 1 | 0.653 0.039 0.604 | 7 | 7.782 | -0.782 | 40.81 | 2.14 |
| Br33 | 1 | 0.025 0.873 0.500 | 7 | 7.794 | -0.794 | 44.38 | 2.20 |
| Br34 | 1 | 0.968 0.924 0.947 | 7 | 7.705 | -0.705 | 35.86 | 2.05 |
| Br35 | 1 | 0.714 0.513 0.143 | 7 | 7.676 | -0.676 | 37.15 | 2.07 |
| Br36 | 1 | 0.897 0.844 0.733 | 7 | 7.731 | -0.731 | 40.54 | 2.13 |

For an error bar the charges were found again in r²SCAN with lighter settings: 500 eV, a 2×1×1 mesh, a grid of 96×216×240 points and no rVV10.

```
* Integrated atomic properties
# Integrable properties 1 to 4
# Id   cp   ncp   Name  Z   mult     Volume            Pop             Lap          electrons
  1    1    1      Li   3   --   2.95839154E+01  2.08685963E+00  8.22642468E-03  2.08813203E+00
  2    2    2      Li   3   --   2.65730621E+01  2.09017841E+00  5.82106812E-02  2.09080001E+00
  3    3    3      Li   3   --   2.95982732E+01  2.08684514E+00  9.50382523E-03  2.08811033E+00
  4    4    4      Li   3   --   2.65733822E+01  2.09007564E+00  7.13992051E-02  2.09080136E+00
  5    5    5      Al   13  --   3.72962202E+01  1.07703099E+01  4.80937453E-01  7.01125626E-01
  6    6    6      Al   13  --   3.71414283E+01  1.04740915E+01  6.76332272E-02  7.01368587E-01
  7    7    7      Al   13  --   3.72934560E+01  1.07585635E+01  4.71965745E-01  7.01114377E-01
  8    8    8      Al   13  --   3.71409942E+01  1.04530008E+01  7.90750243E-02  7.01371316E-01
  9    9    9      Sc   21  --   7.06536520E+01  2.42079262E+01  6.82931228E-01  9.09366190E+00
  10   10   10     Sc   21  --   7.08185037E+01  1.85437396E+01  3.43690770E-02  9.09699125E+00
  11   11   11     Sc   21  --   7.06518340E+01  2.37841953E+01  6.02675537E-01  9.09365967E+00
  12   12   12     Sc   21  --   7.08173487E+01  1.85025694E+01  4.50648806E-02  9.09697516E+00
  13   13   13     Br   35  --   2.79590173E+02  3.51866036E+01 -3.69657908E-01  7.71917729E+00
  14   14   14     Br   35  --   2.70267167E+02  3.54189607E+01 -2.86853720E+00  7.64011823E+00
  15   15   15     Br   35  --   2.73440759E+02  3.40487638E+01 -1.49710862E-01  7.62267156E+00
  16   16   16     Br   35  --   2.47371990E+02  3.42982197E+01 -1.29272390E-01  7.66554294E+00
  17   17   17     Br   35  --   2.43400280E+02  3.41686887E+01  2.05102208E+00  7.70152597E+00
  18   18   18     Br   35  --   2.95576581E+02  3.42265187E+01 -1.31764956E-01  7.79603088E+00
  19   19   19     Br   35  --   2.72871955E+02  3.43318353E+01  1.76111522E-01  7.79030110E+00
  20   20   20     Br   35  --   2.48783571E+02  3.41538714E+01  3.78754178E-01  7.64039029E+00
  21   21   21     Br   35  --   3.00842810E+02  3.53680814E+01 -7.10609565E-02  7.74154333E+00
  22   22   22     Br   35  --   2.56115900E+02  4.16292560E+01  2.43251509E-01  7.60475214E+00
  23   23   23     Br   35  --   2.54847958E+02  3.62360940E+01 -1.04110518E-01  7.60341526E+00
  24   24   24     Br   35  --   2.92102220E+02  3.43022906E+01  2.72910422E-01  7.78815274E+00
  25   25   25     Br   35  --   2.50511401E+02  3.51582346E+01  4.90479377E-01  7.65417283E+00
  26   26   26     Br   35  --   2.75486692E+02  3.44980719E+01 -5.01062105E-02  7.78234071E+00
  27   27   27     Br   35  --   2.98914641E+02  3.45432278E+01  4.34936415E-03  7.79241250E+00
  28   28   28     Br   35  --   2.42011126E+02  3.45893374E+01  3.00973813E-01  7.70528136E+00
  29   29   29     Br   35  --   2.50641466E+02  3.42117830E+01  4.64052908E-02  7.67717117E+00
  30   30   30     Br   35  --   2.73906379E+02  3.68280052E+01  6.52970177E-02  7.73153625E+00
  31   31   31     Br   35  --   2.79559560E+02  3.50626220E+01 -4.02150728E-01  7.71919514E+00
  32   32   32     Br   35  --   2.70256740E+02  3.52748978E+01 -2.58333660E+00  7.64008403E+00
  33   33   33     Br   35  --   2.73472147E+02  3.40581023E+01 -1.35223270E-01  7.62271695E+00
  34   34   34     Br   35  --   2.47331651E+02  3.43329721E+01 -1.13434230E-01  7.66542570E+00
  35   35   35     Br   35  --   2.43384561E+02  3.41650625E+01  1.80164540E+00  7.70159012E+00
  36   36   36     Br   35  --   2.95692627E+02  3.42690673E+01 -1.44759740E-01  7.79592550E+00
  37   37   37     Br   35  --   2.72884651E+02  3.43225597E+01  1.13405509E-01  7.79030489E+00
  38   38   38     Br   35  --   2.48785748E+02  3.41316337E+01  1.04895146E-01  7.64061291E+00
  39   39   39     Br   35  --   3.00904146E+02  3.56245423E+01 -3.08746204E-02  7.74152662E+00
  40   40   40     Br   35  --   2.56039983E+02  4.24903677E+01  1.59757398E-01  7.60471378E+00
  41   41   41     Br   35  --   2.54855246E+02  3.62609287E+01 -1.24317386E-01  7.60340176E+00
  42   42   42     Br   35  --   2.92288063E+02  3.42564198E+01  3.21444876E-01  7.78813569E+00
  43   43   43     Br   35  --   2.50494657E+02  3.53424352E+01  1.32444138E-01  7.65436333E+00
  44   44   44     Br   35  --   2.75505813E+02  3.47174560E+01 -1.02629357E-01  7.78202828E+00
  45   45   45     Br   35  --   2.98940931E+02  3.44985051E+01 -1.01154662E-02  7.79252031E+00
  46   46   46     Br   35  --   2.42011667E+02  3.45032492E+01  2.80516866E-01  7.70532675E+00
  47   47   47     Br   35  --   2.50636431E+02  3.42387006E+01  1.06217507E-01  7.67721289E+00
  48   48   48     Br   35  --   2.73810482E+02  3.68158690E+01  1.38114677E-01  7.73152287E+00
  49   49   49     Pb   82  --   1.69563596E+02  8.07929522E+01 -1.10649168E+00  1.47829354E+01
  50   50   50     Pb   82  --   1.72662234E+02  8.51741187E+01 -3.25424713E-01  1.47884703E+01
  51   51   51     Pb   82  --   1.69562737E+02  7.96055409E+01 -7.27590221E-01  1.47828963E+01
  52   52   52     Pb   82  --   1.72737936E+02  8.45741670E+01 -1.19419400E-01  1.47884413E+01
------------------------------------------------------------------------------------------------
  Sum                            1.08822067E+04  1.73355837E+03  1.36894662E-12  3.83999999E+02
```

critic2 took 25.6 s, reading the grids included, with 16 threads (AMD EPYC).

Then they were found with those settings in the hybrid HSE06.

```
       N       E                     dE             d eps       ncg     rms          rms(c)
DAV:   1    -0.248027158321E+03   -0.24803E+03   -0.15070E+01  1552   0.256E+01    0.939E+00
DAV:   2    -0.247942699741E+03    0.84459E-01   -0.59470E-01  1528   0.370E+00    0.969E+00
DAV:   3    -0.247833091640E+03    0.10961E+00   -0.17898E-01  1648   0.249E+00    0.823E+00
DAV:   4    -0.247797608263E+03    0.35483E-01   -0.62355E-02  1392   0.146E+00    0.664E+00
DAV:   5    -0.247785418777E+03    0.12189E-01   -0.21237E-02  1016   0.833E-01    0.517E+00
DAV:   6    -0.247781088920E+03    0.43299E-02   -0.10826E-02  1080   0.499E-01    0.393E+00
DAV:   7    -0.247779566475E+03    0.15224E-02   -0.37320E-03   800   0.317E-01    0.296E+00
DAV:   8    -0.247778952270E+03    0.61421E-03   -0.13312E-03   584   0.243E-01    0.222E+00
DAV:   9    -0.247778692895E+03    0.25937E-03   -0.78189E-04   552   0.207E-01    0.166E+00
DAV:  10    -0.247778613439E+03    0.79456E-04   -0.66944E-04   520   0.185E-01    0.124E+00
DAV:  11    -0.247778606882E+03    0.65571E-05   -0.45745E-04   512   0.171E-01    0.927E-01
DAV:  12    -0.247778618642E+03   -0.11760E-04   -0.35632E-04   512   0.166E-01    0.691E-01
DAV:  13    -0.247778641572E+03   -0.22930E-04   -0.27598E-04   512   0.137E-01    0.514E-01
DAV:  14    -0.247778664073E+03   -0.22501E-04   -0.20099E-04   512   0.134E-01
   1 F= -.24777866E+03 E0= -.24777866E+03  d E =-.249117-113
```

```
* Integrated atomic properties
# Integrable properties 1 to 4
# Id   cp   ncp   Name  Z   mult     Volume            Pop             Lap          electrons
  1    1    1      Li   3   --   3.01383320E+01  2.09381427E+00  1.02225815E-02  2.09481392E+00
  2    2    2      Li   3   --   2.69862962E+01  2.09773437E+00  6.37422010E-02  2.09803096E+00
  3    3    3      Li   3   --   3.01568983E+01  2.09383701E+00  1.18986427E-02  2.09482728E+00
  4    4    4      Li   3   --   2.69866993E+01  2.09763501E+00  6.68356721E-02  2.09803160E+00
  5    5    5      Al   13  --   3.81479374E+01  1.07942887E+01  4.62862019E-01  7.24566061E-01
  6    6    6      Al   13  --   3.79887997E+01  1.04981503E+01  7.45258243E-02  7.24890104E-01
  7    7    7      Al   13  --   3.81449632E+01  1.07825418E+01  4.53397074E-01  7.24556101E-01
  8    8    8      Al   13  --   3.79883500E+01  1.04770601E+01  8.75333856E-02  7.24893596E-01
  9    9    9      Sc   21  --   7.01179629E+01  2.41610572E+01  1.04486466E+00  9.04657262E+00
  10   10   10     Sc   21  --   7.02822448E+01  1.84963001E+01  1.26518660E-01  9.04984232E+00
  11   11   11     Sc   21  --   7.01163959E+01  2.37372915E+01  9.54658056E-01  9.04657523E+00
  12   12   12     Sc   21  --   7.02810168E+01  1.84551220E+01  1.42035376E-01  9.04982422E+00
  13   13   13     Br   35  --   2.79653832E+02  3.51857598E+01 -3.55231584E-01  7.71868894E+00
  14   14   14     Br   35  --   2.70939882E+02  3.54345393E+01 -3.01786330E+00  7.65564740E+00
  15   15   15     Br   35  --   2.74166371E+02  3.40656793E+01 -1.86166282E-01  7.63955790E+00
  16   16   16     Br   35  --   2.47767415E+02  3.43091360E+01 -1.10003332E-01  7.67618439E+00
  17   17   17     Br   35  --   2.43340426E+02  3.41785081E+01  1.87816848E+00  7.71113939E+00
  18   18   18     Br   35  --   2.95258902E+02  3.42190356E+01 -1.36745155E-01  7.78896321E+00
  19   19   19     Br   35  --   2.72748762E+02  3.43277011E+01  2.14046084E-01  7.78610314E+00
  20   20   20     Br   35  --   2.49125048E+02  3.41658746E+01 -5.68644737E-01  7.65207636E+00
  21   21   21     Br   35  --   3.01001968E+02  3.53662882E+01 -5.81822064E-02  7.74035574E+00
  22   22   22     Br   35  --   2.56671469E+02  4.16458505E+01  2.57762532E-01  7.62137878E+00
  23   23   23     Br   35  --   2.55390099E+02  3.62529733E+01 -4.38494097E-02  7.62020251E+00
  24   24   24     Br   35  --   2.92022052E+02  3.42979032E+01  2.94847074E-01  7.78403688E+00
  25   25   25     Br   35  --   2.50834325E+02  3.51700071E+01 -1.51237382E-01  7.66559410E+00
  26   26   26     Br   35  --   2.75393495E+02  3.44945218E+01 -1.38668654E-01  7.77878914E+00
  27   27   27     Br   35  --   2.98557991E+02  3.45354163E+01  4.93410772E-03  7.78496694E+00
  28   28   28     Br   35  --   2.41938841E+02  3.45987648E+01  2.36766629E-01  7.71450302E+00
  29   29   29     Br   35  --   2.51010039E+02  3.42225158E+01  5.42723192E-02  7.68756447E+00
  30   30   30     Br   35  --   2.73979147E+02  3.68267948E+01  6.58214000E-02  7.73061071E+00
  31   31   31     Br   35  --   2.79622779E+02  3.50617803E+01 -3.93855985E-01  7.71870597E+00
  32   32   32     Br   35  --   2.70929076E+02  3.52904829E+01 -2.74614383E+00  7.65559469E+00
  33   33   33     Br   35  --   2.74199175E+02  3.40750199E+01 -1.76346261E-01  7.63960889E+00
  34   34   34     Br   35  --   2.47726663E+02  3.43439021E+01 -9.59487410E-02  7.67605620E+00
  35   35   35     Br   35  --   2.43323895E+02  3.41748830E+01  1.64506324E+00  7.71117763E+00
  36   36   36     Br   35  --   2.95377462E+02  3.42616065E+01 -1.51138171E-01  7.78887920E+00
  37   37   37     Br   35  --   2.72759522E+02  3.43184187E+01  1.41058014E-01  7.78609162E+00
  38   38   38     Br   35  --   2.49126251E+02  3.41436236E+01 -7.55893908E-01  7.65226304E+00
  39   39   39     Br   35  --   3.01064482E+02  3.56227573E+01 -1.91654339E-02  7.74035462E+00
  40   40   40     Br   35  --   2.56594357E+02  4.25069613E+01  1.77251812E-01  7.62131728E+00
  41   41   41     Br   35  --   2.55397885E+02  3.62778088E+01 -6.34537344E-02  7.62019642E+00
  42   42   42     Br   35  --   2.92207945E+02  3.42520339E+01  3.40198388E-01  7.78401136E+00
  43   43   43     Br   35  --   2.50817524E+02  3.53541903E+01 -4.01426668E-01  7.66577798E+00
  44   44   44     Br   35  --   2.75414233E+02  3.47139156E+01 -2.04303027E-01  7.77849447E+00
  45   45   45     Br   35  --   2.98583038E+02  3.44906815E+01 -9.19345688E-03  7.78505575E+00
  46   46   46     Br   35  --   2.41940577E+02  3.45126658E+01  2.15380789E-01  7.71456875E+00
  47   47   47     Br   35  --   2.51003394E+02  3.42494304E+01  1.16223351E-01  7.68758664E+00
  48   48   48     Br   35  --   2.73882011E+02  3.68146589E+01  1.36012473E-01  7.73058259E+00
  49   49   49     Pb   82  --   1.67189085E+02  8.07589616E+01 -5.60332648E-01  1.47495091E+01
  50   50   50     Pb   82  --   1.70324219E+02  8.51402504E+01  6.14152925E-01  1.47554722E+01
  51   51   51     Pb   82  --   1.67188232E+02  7.95716324E+01 -2.77628295E-01  1.47494732E+01
  52   52   52     Pb   82  --   1.70398980E+02  8.45403364E+01  7.30368427E-01  1.47554343E+01
------------------------------------------------------------------------------------------------
  Sum                            1.08822067E+04  1.73355810E+03 -1.50858215E-11  3.83999999E+02
```

The error bar is the root of the sum of the squares of the two changes in each element's mean. It covers the settings and the choice between these two functionals, and not the choice of how to divide space.

| Element | First run (e) | Lighter settings (e) | HSE06 (e) | ± |
| --- | --- | --- | --- | --- |
| Li | +0.911 | +0.911 | +0.904 | 0.007 |
| Sc | +1.904 | +1.905 | +1.952 | 0.047 |
| Al | +2.303 | +2.299 | +2.275 | 0.024 |
| Pb | +1.209 | +1.214 | +1.248 | 0.034 |
| Br | -0.703 | -0.703 | -0.709 | 0.006 |

Hirshfeld's rule divides space otherwise. It shares the density at each point among the atoms in proportion to their free, neutral densities, and usually gives smaller charges. Here it was applied to the smooth valence density of the first run.

```
* Integrated atomic properties
# Integrable properties 1 to 4
# Id   cp   ncp   Name  Z   mult     Volume            Pop             Lap          electrons
  1    1    1      Li   3   --   1.45154753E+02  2.89477854E+00  1.69981692E+00  2.86662601E+00
  2    2    2      Li   3   --   1.11736333E+02  2.93336449E+00  1.78154124E+00  2.90555603E+00
  3    3    3      Li   3   --   1.45260585E+02  2.89491775E+00  1.69938898E+00  2.86642838E+00
  4    4    4      Li   3   --   1.11729735E+02  2.93323484E+00  1.78134055E+00  2.90557626E+00
  5    5    5      Al   13  --   1.87540248E+02  1.25700454E+01  2.79449295E+00  2.73182954E+00
  6    6    6      Al   13  --   1.79330714E+02  1.27043765E+01  2.76798529E+00  2.72739674E+00
  7    7    7      Al   13  --   1.87546477E+02  1.25550271E+01  2.79402519E+00  2.73189149E+00
  8    8    8      Al   13  --   1.79331091E+02  1.27147942E+01  2.76953682E+00  2.72742110E+00
  9    9    9      Sc   21  --   1.85894627E+02  2.04561649E+01  2.97798280E+00  1.06696163E+01
  10   10   10     Sc   21  --   1.86958273E+02  2.02384501E+01  2.99940390E+00  1.06718549E+01
  11   11   11     Sc   21  --   1.85884726E+02  2.04252087E+01  2.97806225E+00  1.06696184E+01
  12   12   12     Sc   21  --   1.86964369E+02  2.02138691E+01  2.99981437E+00  1.06718481E+01
  13   13   13     Br   35  --   2.29940820E+02  3.40770526E+01 -9.26713470E-01  7.09631808E+00
  14   14   14     Br   35  --   2.18908217E+02  3.38738501E+01 -9.10711564E-01  7.17118935E+00
  15   15   15     Br   35  --   2.28735021E+02  4.67865598E+01 -8.86102950E-01  7.17413678E+00
  16   16   16     Br   35  --   2.04194701E+02  3.37220289E+01 -1.02053053E+00  7.13658337E+00
  17   17   17     Br   35  --   1.98923587E+02  3.61155599E+01 -1.15931695E+00  7.10851146E+00
  18   18   18     Br   35  --   2.38222732E+02  3.38434079E+01 -1.00913120E+00  7.13017183E+00
  19   19   19     Br   35  --   2.16357256E+02  3.64100803E+01 -1.12457860E+00  7.10339192E+00
  20   20   20     Br   35  --   2.06029926E+02  3.72228600E+01 -1.01233440E+00  7.11908005E+00
  21   21   21     Br   35  --   2.47703914E+02  3.39664906E+01 -9.07723751E-01  7.12424487E+00
  22   22   22     Br   35  --   2.17880380E+02  3.43593543E+01 -8.26379646E-01  7.16155734E+00
  23   23   23     Br   35  --   2.17067204E+02  3.36560549E+01 -8.25152630E-01  7.16033695E+00
  24   24   24     Br   35  --   2.29423108E+02  3.36229701E+01 -1.08731450E+00  7.10179792E+00
  25   25   25     Br   35  --   2.06839873E+02  3.51953718E+01 -1.01234940E+00  7.13106697E+00
  26   26   26     Br   35  --   2.17311536E+02  3.41372930E+01 -1.10117274E+00  7.10168456E+00
  27   27   27     Br   35  --   2.36809586E+02  3.51177692E+01 -1.04375711E+00  7.11664688E+00
  28   28   28     Br   35  --   1.97821919E+02  3.69509455E+01 -1.16245198E+00  7.11293997E+00
  29   29   29     Br   35  --   2.06501171E+02  3.39443806E+01 -1.02437422E+00  7.14656059E+00
  30   30   30     Br   35  --   2.21868241E+02  3.52510054E+01 -9.64183324E-01  7.09655840E+00
  31   31   31     Br   35  --   2.29918653E+02  3.40698153E+01 -9.26581050E-01  7.09635707E+00
  32   32   32     Br   35  --   2.18911517E+02  3.38620004E+01 -9.10597781E-01  7.17116461E+00
  33   33   33     Br   35  --   2.28744072E+02  4.61595670E+01 -8.84320030E-01  7.17415235E+00
  34   34   34     Br   35  --   2.04176176E+02  3.37445201E+01 -1.02049204E+00  7.13653197E+00
  35   35   35     Br   35  --   1.98901697E+02  3.56636743E+01 -1.15755251E+00  7.10852159E+00
  36   36   36     Br   35  --   2.38349276E+02  3.38664998E+01 -1.00883575E+00  7.13031418E+00
  37   37   37     Br   35  --   2.16360154E+02  3.64652560E+01 -1.12490748E+00  7.10333579E+00
  38   38   38     Br   35  --   2.06019397E+02  3.80018022E+01 -1.01543730E+00  7.11907952E+00
  39   39   39     Br   35  --   2.47756346E+02  3.38450771E+01 -9.07383074E-01  7.12428472E+00
  40   40   40     Br   35  --   2.17823139E+02  3.44030135E+01 -8.26570484E-01  7.16147957E+00
  41   41   41     Br   35  --   2.17075724E+02  3.36656900E+01 -8.25265314E-01  7.16031621E+00
  42   42   42     Br   35  --   2.29552116E+02  3.36699002E+01 -1.08756005E+00  7.10183095E+00
  43   43   43     Br   35  --   2.06817499E+02  3.51996695E+01 -1.01267702E+00  7.13111758E+00
  44   44   44     Br   35  --   2.17335253E+02  3.40162807E+01 -1.09984819E+00  7.10180601E+00
  45   45   45     Br   35  --   2.36825284E+02  3.52739508E+01 -1.04448204E+00  7.11662847E+00
  46   46   46     Br   35  --   1.97811719E+02  3.75174928E+01 -1.16506674E+00  7.11296476E+00
  47   47   47     Br   35  --   2.06492659E+02  3.39649096E+01 -1.02443261E+00  7.14655813E+00
  48   48   48     Br   35  --   2.21814214E+02  3.57205269E+01 -9.65630479E-01  7.09656056E+00
  49   49   49     Pb   82  --   2.50298677E+02  7.61331582E+01  1.50216492E+00  1.55673886E+01
  50   50   50     Pb   82  --   2.53484175E+02  7.60687728E+01  1.48197225E+00  1.55669888E+01
  51   51   51     Pb   82  --   2.50297481E+02  7.60866277E+01  1.50180612E+00  1.55673615E+01
  52   52   52     Pb   82  --   2.53570395E+02  7.60616898E+01  1.48258436E+00  1.55668169E+01
------------------------------------------------------------------------------------------------
  Sum                            1.08822067E+04  1.72524716E+03  2.12203100E-09  3.84000000E+02
```

critic2 took 52.9 s, reading the grids included, with 16 threads (Intel(R) Xeon(R) Processor).

| Element | Valence | Mean N | Hirshfeld charge (e) | Bader charge (e) |
| --- | --- | --- | --- | --- |
| Li | 3 | 2.886 | +0.114 | +0.911 |
| Sc | 11 | 10.671 | +0.329 | +1.904 |
| Al | 3 | 2.730 | +0.270 | +2.303 |
| Pb | 16 | 15.567 | +0.433 | +1.209 |
| Br | 7 | 7.127 | -0.127 | -0.703 |

The nominal charges are oxidation states that were assumed with the composition, and not calculated, so they need not be this structure's. Against them the mean Bader charges are Li +0.91 for +1 (91%), Sc +1.90 for +3 (63%), Al +2.30 for +3 (77%), Pb +1.21 for +2 (60%) and Br -0.70 for -1 (70%).

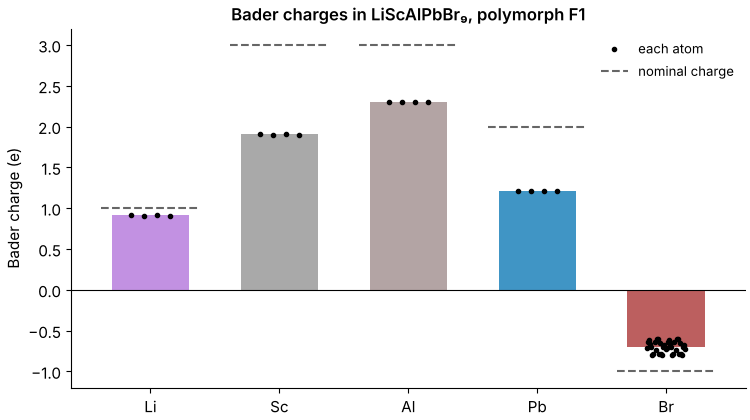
The Bader charge of each atom (dots) and each element's mean (bars), with the assumed nominal charges (dashed).

Neighbours are pairs with no third atom in the sphere that they span, and within 1.2 times either atom's nearest distance, with each distance scaled by the two covalent radii. A contact with under a fifth of the density of the densest one between the same elements is left out, as is one whose line dips twice. Along each pair's straight line the density of all electrons was interpolated, and its least value found. That lies close to the bond critical point of an unbent bond. It is low where closed shells touch, and higher where electrons are shared. Its place divides the distance into two radii.

| Pair | Distance (Å) | In the cell | Least density (e/Å³) | First radius (Å) | Second radius (Å) |
| --- | --- | --- | --- | --- | --- |
| Al1–Br9 | 2.297 | 1 | 0.430 | 0.83 | 1.47 |
| Al3–Br27 | 2.297 | 1 | 0.430 | 0.83 | 1.47 |
| Al2–Br15 | 2.299 | 1 | 0.427 | 0.83 | 1.47 |
| Al4–Br33 | 2.299 | 1 | 0.427 | 0.83 | 1.47 |
| Al1–Br6 | 2.308 | 1 | 0.420 | 0.83 | 1.48 |
| Al3–Br24 | 2.308 | 1 | 0.420 | 0.83 | 1.48 |
| Al2–Br18 | 2.309 | 1 | 0.420 | 0.83 | 1.48 |
| Al4–Br36 | 2.309 | 1 | 0.420 | 0.83 | 1.48 |
| Al1–Br1 | 2.312 | 1 | 0.417 | 0.83 | 1.48 |
| Al3–Br19 | 2.312 | 1 | 0.417 | 0.83 | 1.48 |
| Al4–Br32 | 2.318 | 1 | 0.409 | 0.83 | 1.48 |
| Al2–Br14 | 2.319 | 1 | 0.409 | 0.83 | 1.48 |
| Al2–Br12 | 2.326 | 1 | 0.406 | 0.84 | 1.49 |
| Al4–Br30 | 2.326 | 1 | 0.406 | 0.84 | 1.49 |
| Al1–Br25 | 2.339 | 1 | 0.392 | 0.84 | 1.50 |
| Al3–Br7 | 2.339 | 1 | 0.392 | 0.84 | 1.50 |
| Sc2–Br3 | 2.577 | 1 | 0.359 | 1.16 | 1.42 |
| Sc4–Br21 | 2.577 | 1 | 0.359 | 1.16 | 1.42 |
| Sc2–Br11 | 2.578 | 1 | 0.359 | 1.16 | 1.42 |
| Sc4–Br29 | 2.578 | 1 | 0.359 | 1.16 | 1.42 |
| Sc1–Br10 | 2.585 | 1 | 0.354 | 1.16 | 1.42 |
| Sc3–Br28 | 2.585 | 1 | 0.354 | 1.16 | 1.42 |
| Sc1–Br2 | 2.603 | 1 | 0.339 | 1.17 | 1.43 |
| Sc3–Br20 | 2.603 | 1 | 0.339 | 1.17 | 1.43 |
| Sc2–Br13 | 2.656 | 1 | 0.303 | 1.17 | 1.49 |
| Sc4–Br31 | 2.656 | 1 | 0.303 | 1.17 | 1.49 |
| Sc1–Br8 | 2.662 | 1 | 0.299 | 1.17 | 1.49 |
| Sc3–Br26 | 2.663 | 1 | 0.299 | 1.17 | 1.49 |
| Sc4–Br17 | 2.671 | 1 | 0.293 | 1.18 | 1.50 |
| Sc2–Br35 | 2.672 | 1 | 0.293 | 1.18 | 1.50 |
| Sc1–Br4 | 2.676 | 1 | 0.290 | 1.18 | 1.50 |
| Sc3–Br22 | 2.676 | 1 | 0.290 | 1.18 | 1.50 |
| Sc1–Br5 | 2.697 | 1 | 0.276 | 1.19 | 1.51 |
| Sc3–Br23 | 2.697 | 1 | 0.276 | 1.19 | 1.51 |
| Sc3–Br16 | 2.704 | 1 | 0.273 | 1.19 | 1.51 |
| Sc1–Br34 | 2.705 | 1 | 0.273 | 1.19 | 1.51 |
| Sc2–Br23 | 2.730 | 1 | 0.257 | 1.20 | 1.53 |
| Sc2–Br16 | 2.730 | 1 | 0.255 | 1.20 | 1.53 |
| Sc4–Br5 | 2.730 | 1 | 0.257 | 1.20 | 1.53 |
| Sc4–Br34 | 2.730 | 1 | 0.255 | 1.20 | 1.53 |
| Pb2–Br8 | 2.930 | 1 | 0.252 | 1.41 | 1.52 |
| Pb4–Br26 | 2.931 | 1 | 0.251 | 1.41 | 1.52 |
| Pb2–Br10 | 2.965 | 1 | 0.237 | 1.42 | 1.54 |
| Pb4–Br28 | 2.965 | 1 | 0.237 | 1.42 | 1.54 |
| Pb1–Br11 | 2.971 | 1 | 0.234 | 1.43 | 1.54 |
| Pb2–Br4 | 2.971 | 1 | 0.234 | 1.43 | 1.54 |
| Pb3–Br29 | 2.971 | 1 | 0.234 | 1.43 | 1.54 |
| Pb4–Br22 | 2.971 | 1 | 0.234 | 1.43 | 1.54 |
| Pb1–Br13 | 2.973 | 1 | 0.231 | 1.43 | 1.55 |
| Pb3–Br31 | 2.973 | 1 | 0.231 | 1.43 | 1.55 |
| Pb4–Br20 | 3.010 | 1 | 0.217 | 1.44 | 1.57 |
| Pb2–Br2 | 3.011 | 1 | 0.217 | 1.45 | 1.57 |
| Pb1–Br3 | 3.020 | 1 | 0.213 | 1.45 | 1.57 |
| Pb3–Br21 | 3.020 | 1 | 0.213 | 1.45 | 1.57 |
| Pb1–Br35 | 3.021 | 1 | 0.212 | 1.45 | 1.57 |
| Pb3–Br17 | 3.022 | 1 | 0.212 | 1.45 | 1.57 |
| Pb1–Br1 | 3.087 | 1 | 0.187 | 1.48 | 1.61 |
| Pb3–Br19 | 3.087 | 1 | 0.187 | 1.48 | 1.61 |
| Pb2–Br18 | 3.126 | 1 | 0.173 | 1.50 | 1.63 |
| Pb4–Br36 | 3.126 | 1 | 0.173 | 1.50 | 1.63 |
| Pb3–Br27 | 3.304 | 1 | 0.126 | 1.62 | 1.69 |
| Pb1–Br9 | 3.305 | 1 | 0.126 | 1.62 | 1.69 |
| Pb2–Br32 | 3.373 | 1 | 0.105 | 1.65 | 1.72 |
| Pb4–Br14 | 3.375 | 1 | 0.105 | 1.65 | 1.72 |
| Pb1–Br7 | 3.401 | 1 | 0.098 | 1.67 | 1.73 |
| Pb3–Br25 | 3.401 | 1 | 0.099 | 1.67 | 1.73 |
| Li3–Br6 | 2.623 | 1 | 0.090 | 0.84 | 1.78 |
| Li1–Br24 | 2.626 | 1 | 0.090 | 0.84 | 1.79 |
| Li4–Br35 | 2.628 | 1 | 0.087 | 0.84 | 1.79 |
| Li2–Br17 | 2.629 | 1 | 0.087 | 0.84 | 1.79 |
| Li3–Br33 | 2.630 | 1 | 0.086 | 0.84 | 1.79 |
| Li1–Br15 | 2.633 | 1 | 0.085 | 0.84 | 1.79 |
| Li1–Br7 | 2.657 | 1 | 0.081 | 0.85 | 1.81 |
| Li3–Br25 | 2.657 | 1 | 0.081 | 0.85 | 1.81 |
| Li2–Br4 | 2.659 | 1 | 0.080 | 0.85 | 1.81 |
| Li4–Br22 | 2.660 | 1 | 0.080 | 0.85 | 1.81 |
| Li1–Br12 | 2.727 | 1 | 0.068 | 0.87 | 1.85 |
| Li3–Br30 | 2.730 | 1 | 0.067 | 0.87 | 1.86 |
| Li2–Br34 | 2.750 | 1 | 0.065 | 0.88 | 1.87 |
| Li4–Br16 | 2.750 | 1 | 0.065 | 0.88 | 1.87 |
| Li2–Br5 | 2.765 | 1 | 0.062 | 0.88 | 1.88 |
| Li4–Br23 | 2.765 | 1 | 0.062 | 0.88 | 1.88 |
| Li2–Br31 | 2.787 | 1 | 0.060 | 0.89 | 1.90 |
| Li4–Br13 | 2.790 | 1 | 0.060 | 0.89 | 1.90 |
| Li4–Br26 | 2.823 | 1 | 0.055 | 0.90 | 1.92 |
| Li2–Br8 | 2.826 | 1 | 0.055 | 0.90 | 1.92 |
| Li1–Br14 | 2.961 | 1 | 0.042 | 0.95 | 2.01 |
| Li3–Br32 | 2.971 | 1 | 0.041 | 0.95 | 2.02 |

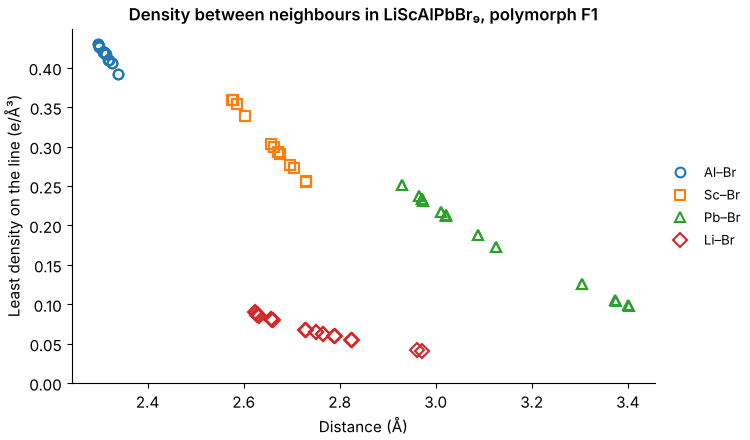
The least electron density on the straight line between each pair of neighbours, against their distance.

This is the density in e/Å³ along the densest contact of each pair of elements, against the share of the way from the first atom to the second.

| Share | Al–Br, 2.30 Å | Sc–Br, 2.58 Å | Pb–Br, 2.93 Å | Li–Br, 2.62 Å |
| --- | --- | --- | --- | --- |
| 0.15 | 12.3 | 7.87 | 20.1 | 1.51 |
| 0.20 | 3.76 | 5.11 | 8.13 | 0.453 |
| 0.25 | 1.24 | 2.67 | 3.15 | 0.162 |
| 0.30 | 0.568 | 1.27 | 1.31 | 0.0943 |
| 0.35 | 0.433 | 0.64 | 0.63 | 0.0958 |
| 0.40 | 0.453 | 0.407 | 0.363 | 0.126 |
| 0.45 | 0.525 | 0.359 | 0.265 | 0.178 |
| 0.50 | 0.634 | 0.405 | 0.256 | 0.261 |
| 0.55 | 0.785 | 0.516 | 0.309 | 0.385 |
| 0.60 | 0.988 | 0.697 | 0.425 | 0.574 |
| 0.65 | 1.25 | 0.959 | 0.626 | 0.846 |
| 0.70 | 1.67 | 1.32 | 0.939 | 1.23 |
| 0.75 | 2.81 | 1.98 | 1.42 | 1.87 |
| 0.80 | 7.77 | 4.45 | 2.61 | 4.12 |
| 0.85 | 30.2 | 18.2 | 9.73 | 16.8 |

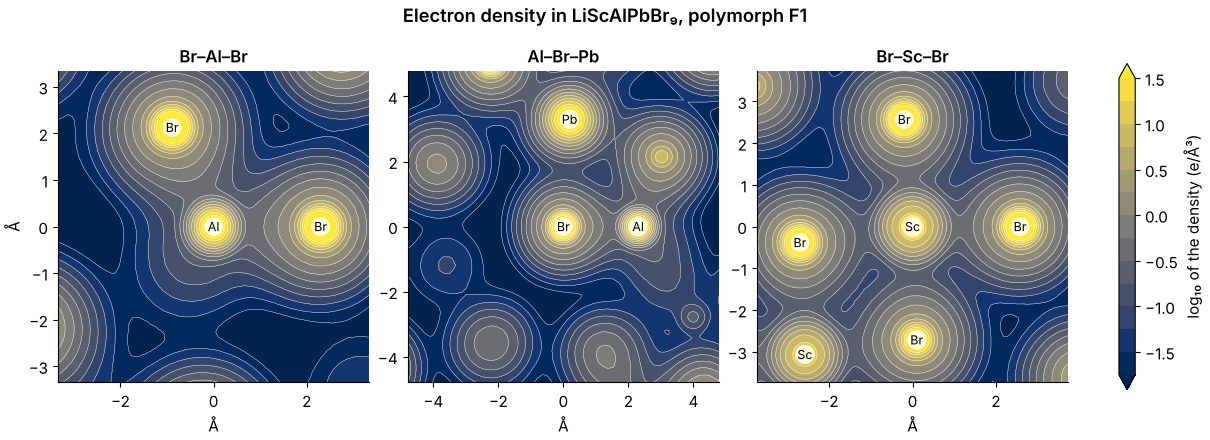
The density of all electrons in planes through Br–Al–Br, Al–Br–Pb and Br–Sc–Br, with contours a quarter of a decade apart. Atoms within 0.35 Å of a plane are labelled.

The electron localisation function, ELF, is near 1 where electrons pair, 0.5 in a uniform gas, and near 0 between closed shells. It was found from the smooth valence orbitals on a grid of 42×90×98 points, so it is only qualitative near a nucleus, and means nothing inside the cores. These are its values along the same lines.

| Share | Al–Br | Sc–Br | Pb–Br | Li–Br |
| --- | --- | --- | --- | --- |
| 0.25 | 0.54 | 0.84 | 0.22 | 0.09 |
| 0.30 | 0.73 | 0.65 | 0.36 | 0.00 |
| 0.35 | 0.81 | 0.34 | 0.37 | 0.08 |
| 0.40 | 0.85 | 0.18 | 0.26 | 0.38 |
| 0.45 | 0.87 | 0.25 | 0.20 | 0.70 |
| 0.50 | 0.87 | 0.51 | 0.30 | 0.82 |
| 0.55 | 0.87 | 0.76 | 0.54 | 0.85 |
| 0.60 | 0.86 | 0.85 | 0.74 | 0.88 |
| 0.65 | 0.85 | 0.87 | 0.84 | 0.89 |
| 0.70 | 0.82 | 0.86 | 0.86 | 0.88 |
| 0.75 | 0.76 | 0.83 | 0.86 | 0.86 |

| Pair | Mean ELF where the density is least |
| --- | --- |
| Al–Br | 0.83 |
| Sc–Br | 0.20 |
| Pb–Br | 0.18 |
| Li–Br | 0.01 |

Only the outer shell of Al counts in this ELF, which raises it beside that element even where a bond is ionic. A high value there doesn't show covalent bonding.

Its maxima above 0.6 that lie over 0.45 Å from every nucleus mark bonding pairs, lone pairs, or the closed outer shell of an anion or a cation. One this close to a heavy atom can lie inside its core. In a void with almost no density the function is unreliable. Those over 0.5 Å beyond the nearest atom's covalent radius aren't listed. This is the highest beside each site.

| Nearest site | ELF | Fractional position | Distance (Å) | Next nearest | Its distance (Å) |
| --- | --- | --- | --- | --- | --- |
| Br14 | 0.91 | 0.714 0.567 0.561 | 0.83 | Al2 | 2.69 |
| Br19 | 0.91 | 0.167 0.667 0.276 | 0.86 | Al3 | 2.79 |
| Br1 | 0.91 | 0.167 0.167 0.276 | 0.86 | Al1 | 2.79 |
| Br32 | 0.91 | 0.714 0.067 0.561 | 0.83 | Al4 | 2.69 |
| Br15 | 0.91 | 0.000 0.411 0.459 | 0.85 | Al2 | 2.68 |
| Br33 | 0.91 | 0.000 0.911 0.459 | 0.85 | Al4 | 2.68 |
| Br30 | 0.91 | 0.524 0.767 0.571 | 0.81 | Al4 | 2.75 |
| Br7 | 0.91 | 0.667 0.467 0.398 | 0.79 | Al3 | 2.70 |
| Br25 | 0.91 | 0.667 0.967 0.398 | 0.79 | Al1 | 2.70 |
| Br12 | 0.91 | 0.524 0.267 0.571 | 0.80 | Al2 | 2.75 |
| Br36 | 0.91 | 0.024 0.844 0.724 | 0.85 | Al4 | 2.72 |
| Br18 | 0.91 | 0.024 0.344 0.724 | 0.85 | Al2 | 2.73 |
| Br6 | 0.91 | 0.095 0.133 0.490 | 0.80 | Al1 | 2.69 |
| Br24 | 0.91 | 0.214 0.667 0.531 | 0.86 | Al3 | 2.76 |
| Br27 | 0.91 | 0.690 0.733 0.429 | 0.83 | Al3 | 2.70 |
| Br9 | 0.91 | 0.690 0.233 0.429 | 0.83 | Al1 | 2.69 |
| Br23 | 0.91 | 0.190 0.622 0.071 | 0.79 | Br29 | 3.03 |
| Br5 | 0.91 | 0.190 0.122 0.071 | 0.79 | Br11 | 3.03 |
| Br26 | 0.91 | 0.786 0.711 0.949 | 0.78 | Sc3 | 3.12 |
| Br8 | 0.91 | 0.786 0.211 0.949 | 0.78 | Sc1 | 3.12 |
| Br16 | 0.91 | 0.000 0.378 0.918 | 0.87 | Br10 | 3.02 |
| Br34 | 0.91 | 0.000 0.878 0.918 | 0.87 | Br28 | 3.02 |
| Br4 | 0.91 | 0.476 0.956 0.816 | 0.82 | Sc1 | 3.07 |
| Br22 | 0.91 | 0.476 0.456 0.816 | 0.82 | Sc3 | 3.07 |
| Br31 | 0.91 | 0.405 0.789 0.051 | 0.79 | Sc4 | 3.09 |
| Br13 | 0.91 | 0.405 0.289 0.051 | 0.79 | Sc2 | 3.09 |
| Br35 | 0.91 | 0.714 0.556 0.173 | 0.83 | Sc2 | 3.15 |
| Br17 | 0.91 | 0.714 0.056 0.173 | 0.83 | Sc4 | 3.15 |
| Br29 | 0.91 | 0.929 0.722 0.173 | 0.86 | Sc4 | 3.10 |
| Br11 | 0.91 | 0.929 0.222 0.173 | 0.86 | Sc2 | 3.10 |
| Br10 | 0.90 | 0.333 0.267 0.898 | 0.87 | Sc1 | 3.06 |
| Br28 | 0.90 | 0.333 0.767 0.898 | 0.87 | Sc3 | 3.06 |
| Br3 | 0.90 | 0.095 0.478 0.276 | 0.83 | Sc2 | 3.05 |
| Br21 | 0.90 | 0.095 0.978 0.276 | 0.83 | Sc4 | 3.05 |
| Br2 | 0.90 | 0.095 0.022 0.724 | 0.83 | Br36 | 2.99 |
| Br20 | 0.90 | 0.095 0.522 0.724 | 0.83 | Br18 | 2.99 |
| Sc2 | 0.88 | 0.048 0.422 0.071 | 0.56 | Br16 | 2.18 |
| Sc4 | 0.88 | 0.048 0.922 0.071 | 0.56 | Br34 | 2.18 |
| Sc3 | 0.88 | 0.095 0.556 0.898 | 0.55 | Br16 | 2.18 |
| Sc1 | 0.88 | 0.095 0.056 0.898 | 0.55 | Br34 | 2.18 |
| Al3 | 0.87 | 0.357 0.633 0.327 | 1.16 | Br19 | 1.17 |
| Al1 | 0.87 | 0.357 0.133 0.327 | 1.16 | Br1 | 1.16 |

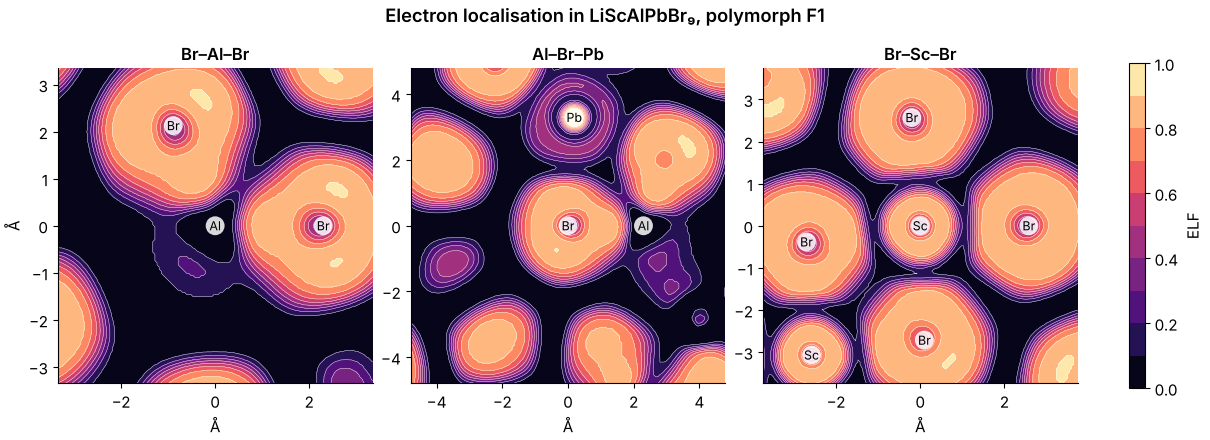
The electron localisation function of the valence electrons in planes through Br–Al–Br, Al–Br–Pb and Br–Sc–Br. Atoms within 0.35 Å of a plane are labelled, and values inside their cores mean nothing. Any specks or ragged edges where the density is low are numerical noise.

VASP averages an electron's electrostatic energy in the smooth density over a small sphere round each nucleus. Between atoms of one element, a lower energy tends to bind the core electrons more tightly. It isn't a core level, which also feels exchange and correlation, and the true shape of the atom's own shells inside its sphere. So calculated core levels can split by more or less. These are VASP's values in eV, with the atoms in order of atomic number.

```
 average (electrostatic) potential at core
       1 -45.2308       2 -44.8455       3 -45.2322       4 -44.8452       5 -82.8609
       6 -83.0310       7 -82.8597       8 -83.0307       9-107.7943      10-107.6786
      11-107.7947      12-107.6787      13 -69.2151      14 -68.9413      15 -68.7892
      16 -69.1604      17 -69.1827      18 -69.0441      19 -69.3685      20 -69.1936
      21 -69.0275      22 -68.8743      23 -68.7805      24 -69.4158      25 -69.0549
      26 -69.3876      27 -69.1701      28 -69.1811      29 -69.0109      30 -69.3573
      31 -69.2144      32 -68.9419      33 -68.7894      34 -69.1606      35 -69.1828
      36 -69.0412      37 -69.3695      38 -69.1947      39 -69.0274      40 -68.8752
      41 -68.7806      42 -69.4155      43 -69.0550      44 -69.3850      45 -69.1720
      46 -69.1808      47 -69.0110      48 -69.3573      49 -60.5351      50 -60.6800
      51 -60.5353      52 -60.6817
```

| Site | Energy at the core (eV) | Below the element's mean (eV) | Madelung potential of the Bader charges (V) | Of the nominal charges (V) |
| --- | --- | --- | --- | --- |
| Li1 | -45.231 | +0.19 | -6.38 | -7.31 |
| Li2 | -44.846 | -0.19 | -7.16 | -8.84 |
| Li3 | -45.232 | +0.19 | -6.38 | -7.31 |
| Li4 | -44.845 | -0.19 | -7.16 | -8.84 |
| Sc1 | -107.794 | +0.06 | -13.22 | -20.73 |
| Sc2 | -107.679 | -0.06 | -13.47 | -21.08 |
| Sc3 | -107.795 | +0.06 | -13.23 | -20.73 |
| Sc4 | -107.679 | -0.06 | -13.46 | -21.08 |
| Al1 | -82.861 | -0.08 | -16.91 | -22.10 |
| Al2 | -83.031 | +0.09 | -16.46 | -21.43 |
| Al3 | -82.860 | -0.09 | -16.91 | -22.10 |
| Al4 | -83.031 | +0.09 | -16.46 | -21.43 |
| Pb1 | -60.535 | -0.07 | -8.27 | -13.22 |
| Pb2 | -60.680 | +0.07 | -7.88 | -12.68 |
| Pb3 | -60.535 | -0.07 | -8.27 | -13.22 |
| Pb4 | -60.682 | +0.07 | -7.88 | -12.68 |
| Br1 | -69.215 | +0.10 | +6.87 | +9.38 |
| Br2 | -68.941 | -0.18 | +5.98 | +9.64 |
| Br3 | -68.789 | -0.33 | +5.16 | +8.72 |
| Br4 | -69.160 | +0.04 | +6.67 | +9.82 |
| Br5 | -69.183 | +0.06 | +6.90 | +9.85 |
| Br6 | -69.044 | -0.08 | +8.02 | +9.96 |
| Br7 | -69.368 | +0.25 | +8.61 | +10.99 |
| Br8 | -69.194 | +0.07 | +5.67 | +8.57 |
| Br9 | -69.028 | -0.09 | +7.06 | +9.63 |
| Br10 | -68.874 | -0.25 | +4.80 | +8.06 |
| Br11 | -68.781 | -0.34 | +4.47 | +7.61 |
| Br12 | -69.416 | +0.30 | +8.50 | +10.93 |
| Br13 | -69.055 | -0.06 | +5.64 | +8.39 |
| Br14 | -69.388 | +0.27 | +8.78 | +11.40 |
| Br15 | -69.170 | +0.05 | +8.07 | +10.07 |
| Br16 | -69.181 | +0.06 | +7.02 | +9.98 |
| Br17 | -69.011 | -0.11 | +6.38 | +9.31 |
| Br18 | -69.357 | +0.24 | +7.57 | +10.21 |
| Br19 | -69.214 | +0.09 | +6.87 | +9.37 |
| Br20 | -68.942 | -0.18 | +5.97 | +9.63 |
| Br21 | -68.789 | -0.33 | +5.16 | +8.72 |
| Br22 | -69.161 | +0.04 | +6.67 | +9.82 |
| Br23 | -69.183 | +0.06 | +6.90 | +9.84 |
| Br24 | -69.041 | -0.08 | +8.01 | +9.96 |
| Br25 | -69.370 | +0.25 | +8.62 | +10.99 |
| Br26 | -69.195 | +0.07 | +5.67 | +8.57 |
| Br27 | -69.027 | -0.09 | +7.06 | +9.63 |
| Br28 | -68.875 | -0.24 | +4.80 | +8.06 |
| Br29 | -68.781 | -0.34 | +4.47 | +7.61 |
| Br30 | -69.415 | +0.30 | +8.50 | +10.93 |
| Br31 | -69.055 | -0.06 | +5.64 | +8.39 |
| Br32 | -69.385 | +0.27 | +8.78 | +11.40 |
| Br33 | -69.172 | +0.05 | +8.08 | +10.08 |
| Br34 | -69.181 | +0.06 | +7.02 | +9.98 |
| Br35 | -69.011 | -0.11 | +6.38 | +9.31 |
| Br36 | -69.357 | +0.24 | +7.57 | +10.21 |

The Madelung potentials are Ewald sums over point charges at the other nuclei. A higher one binds electrons more tightly, but it leaves out the atom's own charge and the shapes of its neighbours, so it need not follow small shifts. Their energy, E = ½ Σ qV, is -4.75 eV per atom with the Bader charges and -9.55 with the nominal ones.

## Elastic constants of LiScAlPbBr9, polymorph F1

The elastic tensor says how hard the crystal is to deform in each way, and so whether it is mechanically stable, how stiff a polycrystal or a film of it would be, and how fast sound travels in it. It is found here by straining the cell a little, relaxing the atoms and reading the stress.

The values are for this polymorph's structure F1-1.

### The set-up

The calculations are in VASP, with the projector augmented-wave method, plane waves up to 600 eV and r²SCAN+rVV10. The cell has 52 atoms, and its k-mesh is 3×1×1, centred on Γ. There is no spin polarisation or spin–orbit coupling. Every distorted cell keeps that mesh and the same Fourier grids, of which the finer is 180×384×432, so that the errors of the grids cancel between cells. VASP calculates one fixed geometry at a time, which is called a point, and a quasi-Newton optimiser outside it moves the atoms between points, with a first guess at the curvatures that it corrects as it goes. The first point of a run starts from rough orbitals in PBE.

These settings move the minimum a little, so the cell was relaxed again, from where an earlier relaxation had ended, and then the atoms alone. The points' volumes were 1612.58, 1645.03, 1610.44, 1610.12, 1610.40, 1610.63, 1610.63, 1610.63, 1610.63, 1610.63, 1610.63, 1610.63, 1610.63, 1610.63, 1610.63, 1610.63, 1610.63, 1610.63, 1610.63, 1610.63, 1610.63, 1610.63, 1610.63 and 1610.63 Å³. The second is a deliberate change, which tests the stress against the energy. A soft crystal's stress depends strongly on where its atoms sit, so the limit on forces is 3 meV/Å, or 6 after eight points. A relaxation that never meets its limits ends by calculating its best geometry again. VASP's input for the last of these points was:

```
ENCUT = 600
PREC = Normal
LASPH = True
GGA_COMPAT = False
LMAXMIX = 6
LREAL = False
ISIF = 2
ALGO = Normal
EDIFF = 2.6e-06
NELM = 100
NELMIN = 14
NBANDS = 239
ISMEAR = 0
SIGMA = 0.03
NGXF = 180
NGYF = 384
NGZF = 432
NGX = 48
NGY = 96
NGZ = 108
AMIX = 0.4
AMIX_MAG = 0.6
BMIX_MAG = 0.3
AMIN = 0.1
METAGGA = R2SCAN
LUSE_VDW = True
IVDW_NL = 2
BPARAM = 11.95
CPARAM = 0.0093
```

At the first point the electrons settled in these cycles, whose columns are the step, the energy in eV, its change, the change of the band energy, the number of evaluations, and the residuals of the orbitals and of the density:

```
DAV:   1    -0.868217231742E+03   -0.86822E+03   -0.89279E+00  1440   0.138E+01    0.433E+00
DAV:   2    -0.867894654943E+03    0.32258E+00   -0.96172E-01  1530   0.628E+00    0.256E+00
DAV:   3    -0.867904782377E+03   -0.10127E-01   -0.26856E-01  1560   0.155E+00    0.156E+00
DAV:   4    -0.867909837830E+03   -0.50555E-02   -0.52891E-02  1800   0.131E+00    0.297E-01
DAV:   5    -0.867906671012E+03    0.31668E-02   -0.15957E-02  1560   0.698E-01    0.199E-01
DAV:   6    -0.867906264644E+03    0.40637E-03   -0.23955E-03  1560   0.214E-01    0.978E-02
DAV:   7    -0.867906311229E+03   -0.46585E-04   -0.73007E-04  1545   0.104E-01    0.505E-02
DAV:   8    -0.867906317591E+03   -0.63621E-05   -0.13786E-04  1560   0.739E-02    0.201E-02
DAV:   9    -0.867906341714E+03   -0.24123E-04   -0.35250E-05  1440   0.170E-02    0.130E-02
DAV:  10    -0.867906335275E+03    0.64389E-05   -0.12126E-05  1185   0.120E-02    0.110E-02
DAV:  11    -0.867906339174E+03   -0.38986E-05   -0.12605E-06   825   0.725E-03    0.306E-03
DAV:  12    -0.867906339413E+03   -0.23865E-06   -0.75117E-07   750   0.678E-03
```

For each point the next listing has VASP's last cycle, its energy in eV and its stress, and then the largest force. The stress is in kbar, in the order xx, yy, zz, xy, yz, zx, and is positive in compression. Below, stresses are multiplied by −0.1, to be in GPa and positive in tension, and are put in the order xx, yy, zz, yz, xz, xy.

```
point 1
DAV:  12    -0.867906339413E+03   -0.23865E-06   -0.75117E-07   750   0.678E-03
   1 F= -.86790634E+03 E0= -.86790634E+03  d E =-.325700E-42
  in kB      -0.79302    -0.72970    -0.77974    -0.00075     0.02865     0.04127
  largest force 20.3 meV/Å
point 2
DAV:   9    -0.867881054868E+03   -0.25346E-05   -0.51241E-06   840   0.116E-02
   1 F= -.86788105E+03 E0= -.86788105E+03  d E =-.410201E-40
  in kB      -3.14460    -3.00137    -3.08026    -0.02062     0.09525     0.01879
  largest force 21.6 meV/Å
point 3
DAV:   9    -0.867907385037E+03   -0.15079E-05   -0.79715E-06   945   0.122E-02
   1 F= -.86790739E+03 E0= -.86790739E+03  d E =-.206424E-35
  in kB      -0.65160    -0.64150    -0.61805     0.01023    -0.00312    -0.00383
  largest force 21.1 meV/Å
point 4
DAV:  12    -0.867907597438E+03    0.69712E-06   -0.44714E-07   570   0.388E-03
   1 F= -.86790760E+03 E0= -.86790760E+03  d E =-.872177E-32
  in kB      -0.67524    -0.68633    -0.66400     0.00838    -0.01216    -0.01045
  largest force 18.2 meV/Å
point 5
DAV:   9    -0.867907027157E+03    0.61165E-06   -0.25771E-06   645   0.735E-03
   1 F= -.86790703E+03 E0= -.86790703E+03  d E =-.208939E-28
  in kB      -0.74186    -0.76673    -0.78380    -0.01402    -0.00821    -0.00365
  largest force 20.7 meV/Å
point 6
DAV:  10    -0.867907832604E+03    0.14790E-05   -0.17431E-06   570   0.702E-03
   1 F= -.86790783E+03 E0= -.86790783E+03  d E =-.545451E-28
  in kB      -0.72274    -0.72348    -0.71116    -0.00281     0.00581     0.00697
  largest force 13.6 meV/Å
point 7
DAV:   5    -0.867907835232E+03   -0.14705E-06   -0.19590E-07   570   0.372E-03
   1 F= -.86790784E+03 E0= -.86790784E+03  d E =-.965783E-28
  in kB      -0.72072    -0.72122    -0.70902    -0.00276     0.00595     0.00681
  largest force 13.2 meV/Å
point 8
DAV:   8    -0.867907360946E+03    0.15552E-05   -0.27749E-06   615   0.685E-03
   1 F= -.86790736E+03 E0= -.86790736E+03  d E =-.209803E-27
  in kB      -0.76011    -0.68021    -0.71048     0.00106    -0.02044    -0.01508
  largest force 22.7 meV/Å
point 9
DAV:   7    -0.867907972262E+03    0.24971E-05   -0.12403E-05  1230   0.132E-02
   1 F= -.86790797E+03 E0= -.86790797E+03  d E =-.161567E-27
  in kB      -0.73615    -0.71080    -0.69645    -0.00717    -0.00101     0.00271
  largest force 5.1 meV/Å
point 10
DAV:   7    -0.867907842558E+03    0.10378E-05   -0.16301E-06   555   0.779E-03
   1 F= -.86790784E+03 E0= -.86790784E+03  d E =-.232142E-27
  in kB      -0.74381    -0.68282    -0.68220    -0.00632    -0.01142    -0.01097
  largest force 19.0 meV/Å
point 11
DAV:  14    -0.867907974359E+03   -0.19249E-07   -0.10313E-07   570   0.255E-03
   1 F= -.86790797E+03 E0= -.86790797E+03  d E =-.287531E-27
  in kB      -0.72940    -0.69247    -0.68806    -0.00694    -0.00214    -0.00282
  largest force 10.0 meV/Å
point 12
DAV:  14    -0.867907841507E+03   -0.24396E-07   -0.23987E-07   570   0.363E-03
   1 F= -.86790784E+03 E0= -.86790784E+03  d E =-.272482E-27
  in kB      -0.72303    -0.70999    -0.70431    -0.00692     0.00076    -0.00072
  largest force 13.7 meV/Å
point 13
DAV:  14    -0.867907913196E+03    0.11325E-07   -0.15647E-07   570   0.287E-03
   1 F= -.86790791E+03 E0= -.86790791E+03  d E =-.222743E-27
  in kB      -0.72089    -0.71410    -0.71568     0.00892     0.00211    -0.01076
  largest force 17.7 meV/Å
point 14
DAV:  14    -0.867907745372E+03   -0.86478E-07   -0.19494E-07   570   0.329E-03
   1 F= -.86790775E+03 E0= -.86790775E+03  d E =-.243426E-27
  in kB      -0.73647    -0.68706    -0.71579     0.01929    -0.00776    -0.02499
  largest force 25.8 meV/Å
point 15
DAV:  14    -0.867908030166E+03    0.19172E-08   -0.24617E-07   570   0.343E-03
   1 F= -.86790803E+03 E0= -.86790803E+03  d E =-.214674E-27
  in kB      -0.72343    -0.70736    -0.71425     0.00520     0.00287    -0.01028
  largest force 8.3 meV/Å
point 16
DAV:  14    -0.867908023482E+03    0.12369E-07   -0.88281E-08   570   0.227E-03
   1 F= -.86790802E+03 E0= -.86790802E+03  d E =-.227534E-27
  in kB      -0.72599    -0.70841    -0.72390     0.00539     0.00283    -0.01444
  largest force 14.8 meV/Å
point 17
DAV:  14    -0.867908022610E+03   -0.30232E-08   -0.89634E-08   570   0.204E-03
   1 F= -.86790802E+03 E0= -.86790802E+03  d E =-.226785E-27
  in kB      -0.72939    -0.70981    -0.72615     0.00535     0.00354    -0.01696
  largest force 12.0 meV/Å
point 18
DAV:  14    -0.867907997838E+03    0.48807E-07   -0.12400E-07   570   0.323E-03
   1 F= -.86790800E+03 E0= -.86790800E+03  d E =-.183374E-27
  in kB      -0.72329    -0.71143    -0.71830     0.00576     0.00621    -0.01398
  largest force 14.2 meV/Å
point 19
DAV:  14    -0.867908031268E+03    0.10226E-07   -0.11482E-07   570   0.259E-03
   1 F= -.86790803E+03 E0= -.86790803E+03  d E =-.220414E-27
  in kB      -0.72751    -0.71247    -0.72015     0.00343     0.00146    -0.01478
  largest force 13.0 meV/Å
point 20
DAV:  14    -0.867907976766E+03   -0.13548E-07   -0.14028E-07   570   0.268E-03
   1 F= -.86790798E+03 E0= -.86790798E+03  d E =-.180650E-27
  in kB      -0.72703    -0.71509    -0.73563     0.00823     0.00540    -0.01265
  largest force 18.7 meV/Å
point 21
DAV:  14    -0.867908018845E+03   -0.97498E-08   -0.97172E-08   570   0.231E-03
   1 F= -.86790802E+03 E0= -.86790802E+03  d E =-.206641E-27
  in kB      -0.73089    -0.70299    -0.71956     0.00178     0.00352    -0.01718
  largest force 11.7 meV/Å
point 22
DAV:  14    -0.867907860661E+03    0.30223E-06   -0.18455E-07   570   0.329E-03
   1 F= -.86790786E+03 E0= -.86790786E+03  d E =-.153344E-27
  in kB      -0.71893    -0.71036    -0.71382     0.01191     0.00376    -0.02028
  largest force 14.7 meV/Å
point 23
DAV:  14    -0.867908068596E+03   -0.19281E-08   -0.12875E-07   570   0.274E-03
   1 F= -.86790807E+03 E0= -.86790807E+03  d E =-.223965E-27
  in kB      -0.72566    -0.70675    -0.72321     0.00707     0.00592    -0.01606
  largest force 2.5 meV/Å
point 24
DAV:  14    -0.867908068486E+03    0.54752E-08   -0.53503E-09   525   0.750E-04
   1 F= -.86790807E+03 E0= -.86790807E+03  d E =-.222700E-27
  in kB      -0.72572    -0.70679    -0.72322     0.00695     0.00592    -0.01606
  largest force 2.9 meV/Å
```

The last point's cell, and its atoms' positions in Å and forces in eV/Å, follow. The atoms are in the order 4 Li, 4 Al, 4 Sc, 36 Br and 4 Pb.

```
  volume of cell :     1610.63
      direct lattice vectors                 reciprocal lattice vectors
     6.816486813  0.003176500  0.000541354     0.146707679 -0.005623073 -0.024193109
     0.566479215 14.799723477 -0.004673859    -0.000030937  0.067567827 -0.006926138
     2.695583124  1.637793410 15.965426514    -0.000004984  0.000019971  0.062634138

 POSITION                                       TOTAL-FORCE (eV/Angst)
 -----------------------------------------------------------------------------------
      3.93434      7.63842      8.61437        -0.000474      0.001174      0.002567
      7.33625     16.43294     15.94757        -0.000318      0.001214      0.000980
      4.21711     15.03851      8.61353         0.001286      0.001230     -0.000759
      7.05314      9.03346     15.94994        -0.001037      0.000034      0.001810
      4.09517      2.38914      6.12767        -0.000169      0.000009     -0.000059
      7.14898      6.77965      9.75180        -0.000193     -0.000101     -0.000013
      4.37834      9.78925      6.12479         0.000041     -0.000176      0.000198
      7.43231     14.17908      9.74970        -0.000419      0.000118     -0.000105
      3.44868      2.69476     14.22596        -0.000100     -0.000506     -0.000215
      0.88192      6.37164      1.68210         0.000235     -0.000243     -0.000045
      3.73164     10.09437     14.22413         0.000132     -0.000159     -0.000207
      1.16553     13.77176      1.67921         0.000087      0.000444     -0.000611
      2.82094      2.81938      4.24714         0.000095     -0.000007     -0.000054
      2.64900      2.30745     11.77937         0.000148     -0.000254      0.000024
      1.68100      6.75196      4.10247         0.000130     -0.000177     -0.000104
      6.17094     16.03790     13.59235         0.000194      0.000005      0.000245
      1.75642      1.26288      0.75760        -0.000117      0.000011      0.000168
      2.79971      2.64438      8.02065        -0.000121     -0.000140     -0.000118
      5.09903      7.56614      6.21925        -0.000416     -0.000155      0.000294
      8.00893      3.95398     14.86841         0.000164      0.000004     -0.000113
      5.91082      3.79635      6.10089         0.000139     -0.000206     -0.000198
      4.56205      4.95682     13.64999         0.000072     -0.000235     -0.000181
      6.57090      4.11343      2.19180         0.000188      0.000010     -0.000149
      5.22769      5.47311      9.66523        -0.000344      0.000001      0.000007
      3.12468      5.12533      0.99295         0.000167      0.000027     -0.000242
      6.37841      8.96461      9.64164         0.000205      0.000075     -0.000019
      1.72768      6.35883      7.97272        -0.000529     -0.000286     -0.000226
      9.38884      7.82445     15.11693         0.000193      0.000021     -0.000280
      5.26189      0.43778      2.28871         0.000148     -0.000068      0.000333
      8.28616      6.28821     11.69978         0.000163     -0.000178     -0.000339
      3.10428     10.21961      4.24423         0.000016     -0.000159      0.000050
      2.93207      9.70719     11.77751         0.000150     -0.000079     -0.000129
      1.96446     14.15199      4.09965         0.000087     -0.000146     -0.000008
      5.88749      8.63785     13.59532         0.000259     -0.000044     -0.000228
      2.03922      8.66250      0.75582         0.000217      0.000061     -0.000191
      3.08281     10.04392      8.01781        -0.000016      0.000138     -0.000118
      5.38193     14.96570      6.21756        -0.000394     -0.000162      0.000130
      8.29193     11.35372     14.86662         0.000186      0.000037     -0.000208
      6.19397     11.19649      6.09830         0.000179     -0.000236     -0.000062
      4.84508     12.35641     13.64818         0.000194     -0.000053     -0.000182
      6.85443     11.51361      2.18902        -0.000019     -0.000204     -0.000174
      5.51103     12.87256      9.66316        -0.000410      0.000053      0.000084
      3.40825     12.52531      0.99015         0.000136      0.000089     -0.000006
      6.09521      1.56432      9.64410         0.000126      0.000182      0.000156
      2.01115     13.75857      7.97066        -0.000646     -0.000368     -0.000284
      9.67251     15.22451     15.11405        -0.000150      0.000047      0.000160
      5.54482      7.83739      2.28699         0.000257     -0.000040     -0.000252
      8.56956     13.68769     11.69764         0.000073     -0.000076     -0.000345
      4.36665      5.43142      3.68296         0.000072     -0.000055     -0.000201
      6.77944      3.60130     12.22947         0.000044     -0.000286     -0.000289
      4.65028     12.83169      3.68022        -0.000012     -0.000131     -0.000096
      7.06244     11.00089     12.22765         0.000101     -0.000054     -0.000395
 -----------------------------------------------------------------------------------
    total drift:                               -0.014294      0.016681      0.006767
```

This is the unstrained structure of polymorph F1. Reduced by its symmetry, with the conventional cell in Å and degrees and one atom of each site, it is:

```
P1; a 6.816, b 7.405, c 16.274, α 83.9, β 80.5, γ 87.8
Li 0.326 0.913 0.540
Li 0.598 0.999 0.999
Sc 0.147 0.167 0.891
Sc 0.053 0.838 0.105
Al 0.439 0.238 0.384
Al 0.775 0.781 0.611
Pb 0.521 0.683 0.231
Pb 0.678 0.317 0.766
Br 0.295 0.322 0.266
Br 0.091 0.148 0.738
Br 0.109 0.856 0.257
Br 0.486 0.979 0.852
Br 0.232 0.160 0.047
Br 0.202 0.246 0.502
Br 0.555 0.936 0.390
Br 0.793 0.328 0.931
Br 0.698 0.428 0.382
Br 0.311 0.480 0.855
Br 0.888 0.525 0.137
Br 0.502 0.605 0.605
Br 0.406 0.679 0.062
Br 0.652 0.077 0.604
Br 0.025 0.749 0.499
Br 0.968 0.847 0.947
Br 0.714 0.027 0.143
Br 0.897 0.687 0.733
Li has 5 or 6 Br at 2.62–2.96 Å; Sc has 6 Br at 2.58–2.73 Å; Al has 4 Br at 2.30–2.34 Å; Pb has 6 or 7 Br at 2.93–3.40 Å.
```

Tensors and directions refer to the frame that has x along a and y in the plane of a and b. In it the conventional cell's vectors, in Å, are:

```
a = 6.8165 0.0032 0.0005
b = 0.2832 7.3999 -0.0023
c = 2.6956 1.6378 15.9654
```

### The strained cells

Hooke's law in Voigt's notation is σ = C ε, where the indices 1 to 6 stand for xx, yy, zz, yz, xz and xy, and a shear is the engineering strain, twice the tensor's entry. The symmetry of this cell leaves 21 independent constants. Each strain gives six stresses, and 6 strains fix them all. Each is taken with both signs, and half the difference of the two stresses is used, which cancels the stress at rest and the term of second order. In each run the first point has the atoms carried along by the strain, and the later ones relax them at a fixed cell. The last geometry is calculated again, from its own orbitals, since the stress settles later than the energy. The forces' change between such repeats is their noise, and can take them a little over the limit.

Strain 1 is ε₁ = 1%.

```
point 1
DAV:  12    -0.867876625512E+03   -0.84812E-06   -0.63466E-07   750   0.647E-03
   1 F= -.86787663E+03 E0= -.86787663E+03  d E =-.471922E-42
  in kB      -6.90171    -3.28135    -3.30495     0.20716    -0.12486     0.19167
  largest force 171.8 meV/Å
point 2
DAV:  10    -0.867894744993E+03   -0.95725E-06   -0.12816E-06   690   0.853E-03
   1 F= -.86789474E+03 E0= -.86789474E+03  d E =-.972999E-36
  in kB      -3.15825    -1.29036    -1.33827     0.21361     0.14829    -0.11120
  largest force 9.3 meV/Å
point 3
DAV:   9    -0.867894812295E+03    0.81870E-06   -0.99155E-07   570   0.877E-03
   1 F= -.86789481E+03 E0= -.86789481E+03  d E =-.334806E-32
  in kB      -3.28886    -1.33343    -1.36876     0.22249     0.14001    -0.11420
  largest force 8.7 meV/Å
point 4
DAV:   6    -0.867894856038E+03   -0.14032E-05   -0.24842E-05  1365   0.134E-02
   1 F= -.86789486E+03 E0= -.86789486E+03  d E =-.106217E-30
  in kB      -3.35846    -1.37517    -1.39676     0.20860     0.13069    -0.09461
  largest force 7.4 meV/Å
point 5
DAV:  14    -0.867894831874E+03   -0.58830E-07   -0.17864E-07   570   0.375E-03
   1 F= -.86789483E+03 E0= -.86789483E+03  d E =-.122941E-28
  in kB      -3.34527    -1.40322    -1.39309     0.20217     0.12987    -0.06947
  largest force 22.6 meV/Å
point 6
DAV:  14    -0.867894880054E+03   -0.50411E-07   -0.14635E-07   570   0.415E-03
   1 F= -.86789488E+03 E0= -.86789488E+03  d E =-.175887E-27
  in kB      -3.27469    -1.37453    -1.38201     0.20979     0.13210    -0.08682
  largest force 10.4 meV/Å
point 7
DAV:  14    -0.867894844143E+03    0.22210E-07   -0.16856E-07   570   0.321E-03
   1 F= -.86789484E+03 E0= -.86789484E+03  d E =-.450674E-27
  in kB      -3.28984    -1.35022    -1.36383     0.21475     0.13598    -0.09903
  largest force 17.4 meV/Å
point 8
DAV:  14    -0.867894916854E+03   -0.54097E-08   -0.11748E-07   570   0.252E-03
   1 F= -.86789492E+03 E0= -.86789492E+03  d E =-.837080E-27
  in kB      -3.32314    -1.35610    -1.37642     0.20675     0.13078    -0.09662
  largest force 10.5 meV/Å
point 9
DAV:  14    -0.867894853133E+03   -0.14443E-07   -0.16897E-07   570   0.310E-03
   1 F= -.86789485E+03 E0= -.86789485E+03  d E =-.853212E-27
  in kB      -3.30249    -1.38689    -1.39231     0.20453     0.13354    -0.08299
  largest force 14.7 meV/Å
point 10
DAV:  14    -0.867894920528E+03    0.92728E-07   -0.11965E-07   570   0.296E-03
   1 F= -.86789492E+03 E0= -.86789492E+03  d E =-.864391E-27
  in kB      -3.29141    -1.37856    -1.39056     0.21107     0.13856    -0.09218
  largest force 9.3 meV/Å
point 11
DAV:  14    -0.867894900462E+03    0.25550E-07   -0.20039E-07   570   0.267E-03
   1 F= -.86789490E+03 E0= -.86789490E+03  d E =-.113202E-26
  in kB      -3.31546    -1.34697    -1.36889     0.20200     0.13064    -0.10026
  largest force 12.8 meV/Å
point 12
DAV:  14    -0.867894969066E+03   -0.94478E-08   -0.10780E-07   570   0.251E-03
   1 F= -.86789497E+03 E0= -.86789497E+03  d E =-.857493E-27
  in kB      -3.30571    -1.36987    -1.38083     0.20857     0.13350    -0.09377
  largest force 3.7 meV/Å
point 13
DAV:  14    -0.867894969080E+03   -0.58353E-08   -0.33541E-09   570   0.591E-04
   1 F= -.86789497E+03 E0= -.86789497E+03  d E =-.858449E-27
  in kB      -3.30558    -1.36973    -1.38087     0.20871     0.13352    -0.09375
  largest force 3.5 meV/Å
```

The last point's cell, positions and forces are:

```
  volume of cell :     1626.73
      direct lattice vectors                 reciprocal lattice vectors
     6.884651700  0.003176500  0.000541400     0.145255127 -0.005623073 -0.024193109
     0.572144000 14.799723500 -0.004673900    -0.000030630  0.067567827 -0.006926138
     2.722538900  1.637793400 15.965426500    -0.000004935  0.000019971  0.062634138

 POSITION                                       TOTAL-FORCE (eV/Angst)
 -----------------------------------------------------------------------------------
      3.95977      7.59770      8.58359         0.000770      0.000434     -0.003351
      7.41654     16.43282     15.95015         0.000523      0.001168     -0.000918
      4.24244     15.01460      8.59393        -0.002732     -0.000706     -0.000469
      7.13108      9.03368     15.95223        -0.001488     -0.000315     -0.000473
      4.13554      2.38686      6.12698         0.000126      0.000020     -0.000022
      7.21763      6.79331      9.75351        -0.000050      0.000000      0.000038
      4.42385      9.78557      6.12529        -0.000003     -0.000008      0.000046
      7.50117     14.19374      9.75271         0.000126      0.000053      0.000105
      3.48623      2.69656     14.22606        -0.000124      0.000016      0.000153
      0.89074      6.37318      1.68343         0.000147     -0.000131      0.000321
      3.77213     10.09717     14.22332        -0.000224      0.000156      0.000268
      1.17654     13.77253      1.68206         0.000209      0.000096      0.000633
      2.85508      2.81860      4.25015         0.000187     -0.000006      0.000083
      2.66734      2.30624     11.78861        -0.000018      0.000056      0.000110
      1.70892      6.75200      4.09622         0.000100     -0.000164      0.000133
      6.22492     16.04485     13.59939        -0.000052      0.000080      0.000249
      1.76646      1.26154      0.76016        -0.000070      0.000039      0.000315
      2.84885      2.63566      8.02720        -0.000146     -0.000099     -0.000011
      5.14477      7.56036      6.20953         0.000615      0.000241     -0.000564
      8.10380      3.95225     14.87090        -0.000014      0.000083      0.000195
      5.94989      3.79501      6.09336        -0.000048      0.000065      0.000138
      4.61492      4.94879     13.64354         0.000050      0.000049      0.000036
      6.63215      4.12245      2.19551         0.000117      0.000003      0.000225
      5.28818      5.49485      9.66855         0.000305     -0.000121     -0.000103
      3.14304      5.12780      0.99120         0.000035     -0.000140     -0.000004
      6.46863      8.98308      9.63751        -0.000136     -0.000144      0.000100
      1.72823      6.34820      7.97717         0.000630      0.000029      0.000295
      9.49314      7.82749     15.11727         0.000119     -0.000062     -0.000008
      5.32407      0.43139      2.28810         0.000169      0.000099      0.000388
      8.34931      6.29345     11.70401        -0.000008     -0.000036      0.000243
      3.14245     10.21870      4.24932         0.000040     -0.000028     -0.000109
      2.95333      9.70705     11.78648         0.000005      0.000190      0.000050
      1.99406     14.15148      4.09500         0.000061     -0.000020      0.000225
      5.93880      8.64508     13.60156        -0.000171     -0.000032     -0.000232
      2.05250      8.66194      0.75767         0.000177     -0.000143      0.000026
      3.13783     10.02694      8.02636        -0.000026     -0.000114     -0.000092
      5.42545     14.96123      6.21214         0.000211      0.000054      0.000135
      8.38949     11.35232     14.86833        -0.000042     -0.000170      0.000168
      6.23669     11.19558      6.09274        -0.000085      0.000245      0.000116
      4.90111     12.34917     13.64113         0.000122     -0.000032      0.000265
      6.91745     11.52226      2.19434         0.000078     -0.000038      0.000174
      5.57203     12.89614      9.66614         0.000140     -0.000144      0.000065
      3.42902     12.52743      0.99051         0.000038      0.000007      0.000161
      6.17852      1.58409      9.64136        -0.000267     -0.000164      0.000058
      2.01662     13.75221      7.97956         0.000268      0.000002      0.000167
      9.77929     15.22697     15.11546        -0.000147     -0.000008      0.000300
      5.61031      7.83124      2.28543         0.000078     -0.000245     -0.000146
      8.63176     13.69486     11.70430        -0.000012      0.000020      0.000187
      4.40120      5.43030      3.66620         0.000094     -0.000043      0.000001
      6.85812      3.59670     12.24360         0.000159     -0.000017      0.000148
      4.68727     12.83098      3.66601        -0.000020      0.000011     -0.000015
      7.14380     10.99626     12.24040         0.000182     -0.000086      0.000195
 -----------------------------------------------------------------------------------
    total drift:                                0.007177      0.003926     -0.004539
```

Strain 1 reversed is ε₁ = −1%.

```
point 1
DAV:  12    -0.867874914743E+03   -0.35260E-06   -0.11784E-06   750   0.621E-03
   1 F= -.86787491E+03 E0= -.86787491E+03  d E =-.211062E-34
  in kB       5.86027     2.05380     2.02094    -0.26236     0.15395    -0.27513
  largest force 179.7 meV/Å
point 2
DAV:   9    -0.867892885368E+03   -0.11533E-05   -0.95390E-06  1080   0.123E-02
   1 F= -.86789289E+03 E0= -.86789289E+03  d E =-.199201E-33
  in kB       2.00572    -0.00211    -0.02725    -0.22270    -0.11491     0.07566
  largest force 11.2 meV/Å
point 3
DAV:   8    -0.867892741068E+03    0.12116E-05   -0.26948E-06   660   0.778E-03
   1 F= -.86789274E+03 E0= -.86789274E+03  d E =-.104458E-33
  in kB       2.09670    -0.09243     0.01204    -0.22252    -0.14521     0.11439
  largest force 16.6 meV/Å
point 4
DAV:   8    -0.867892982208E+03    0.66220E-06   -0.13715E-06   615   0.805E-03
   1 F= -.86789298E+03 E0= -.86789298E+03  d E =-.100164E-32
  in kB       2.16185    -0.01944     0.03656    -0.22963    -0.11588     0.09701
  largest force 18.9 meV/Å
point 5
DAV:  14    -0.867892817818E+03   -0.48381E-07   -0.49952E-07   570   0.543E-03
   1 F= -.86789282E+03 E0= -.86789282E+03  d E =-.459453E-32
  in kB       2.16672     0.01548     0.06585    -0.23572    -0.11062     0.09512
  largest force 20.2 meV/Å
point 6
DAV:  14    -0.867893129556E+03   -0.22268E-07   -0.27123E-07   570   0.343E-03
   1 F= -.86789313E+03 E0= -.86789313E+03  d E =-.110929E-31
  in kB       2.14441    -0.02477     0.03907    -0.22962    -0.11719     0.10000
  largest force 11.8 meV/Å
point 7
DAV:  14    -0.867893211795E+03    0.97225E-07   -0.11406E-07   570   0.343E-03
   1 F= -.86789321E+03 E0= -.86789321E+03  d E =-.302348E-31
  in kB       2.13780    -0.02665     0.04896    -0.23331    -0.11630     0.10531
  largest force 11.4 meV/Å
point 8
DAV:  14    -0.867893239381E+03   -0.33950E-07   -0.89927E-08   570   0.207E-03
   1 F= -.86789324E+03 E0= -.86789324E+03  d E =-.995697E-31
  in kB       2.13287    -0.02430     0.05265    -0.23886    -0.12131     0.11444
  largest force 7.8 meV/Å
point 9
DAV:  14    -0.867893185853E+03   -0.10135E-07   -0.16163E-07   570   0.271E-03
   1 F= -.86789319E+03 E0= -.86789319E+03  d E =-.317951E-30
  in kB       2.14573    -0.02813     0.04978    -0.23748    -0.12164     0.11285
  largest force 16.2 meV/Å
point 10
DAV:  14    -0.867893242825E+03   -0.14832E-07   -0.99637E-08   570   0.220E-03
   1 F= -.86789324E+03 E0= -.86789324E+03  d E =-.108320E-29
  in kB       2.14235    -0.02605     0.04823    -0.23749    -0.11758     0.10608
  largest force 4.6 meV/Å
point 11
DAV:  14    -0.867893242812E+03    0.12951E-08   -0.50161E-09   570   0.650E-04
   1 F= -.86789324E+03 E0= -.86789324E+03  d E =-.260483E-29
  in kB       2.14243    -0.02596     0.04823    -0.23754    -0.11760     0.10613
  largest force 4.1 meV/Å
```

The last point's cell, positions and forces are:

```
  volume of cell :     1594.52
      direct lattice vectors                 reciprocal lattice vectors
     6.748321900  0.003176500  0.000541400     0.148189576 -0.005623073 -0.024193110
     0.560814400 14.799723500 -0.004673900    -0.000031249  0.067567827 -0.006926138
     2.668627300  1.637793400 15.965426500    -0.000005034  0.000019971  0.062634138

 POSITION                                       TOTAL-FORCE (eV/Angst)
 -----------------------------------------------------------------------------------
      3.89711      7.64236      8.61502         0.001918      0.000220      0.000409
      7.26372     16.43426     15.94948         0.001129     -0.002785     -0.002800
      4.17745     15.04259      8.61335         0.001726     -0.000631     -0.000910
      6.98383      9.03340     15.95114        -0.000088      0.000838      0.001252
      4.05005      2.39103      6.12975        -0.000000      0.000008     -0.000053
      7.07697      6.76909      9.74857        -0.000114      0.000056     -0.000048
      4.33048      9.79092      6.12758         0.000028     -0.000007     -0.000026
      7.35731     14.16897      9.74599        -0.000116      0.000046     -0.000019
      3.41431      2.69654     14.22853         0.000190      0.000528     -0.000019
      0.87609      6.37375      1.68047        -0.000907      0.000027      0.000015
      3.69550     10.09681     14.22624        -0.000564      0.000357     -0.000054
      1.15568     13.77307      1.67798         0.000230      0.000379      0.000216
      2.78233      2.82318      4.24652        -0.000268      0.000049      0.000229
      2.63361      2.31138     11.77364        -0.000096      0.000094      0.000173
      1.65655      6.75352      4.10861        -0.000078      0.000249      0.000230
      6.12026     16.03359     13.58887        -0.000004      0.000183      0.000057
      1.74720      1.26650      0.75826        -0.000028      0.000152     -0.000005
      2.74690      2.64194      8.01725        -0.000114     -0.000531      0.000130
      5.05729      7.57049      6.22101         0.000240     -0.000052     -0.000136
      7.91692      3.95854     14.86848        -0.000012      0.000178     -0.000080
      5.86551      3.79895      6.11258        -0.000408      0.000226      0.000273
      4.51220      4.96753     13.65844         0.000024      0.000185     -0.000073
      6.51325      4.10706      2.18773        -0.000113      0.000239      0.000188
      5.15848      5.45981      9.66868        -0.000026      0.000092      0.000064
      3.10869      5.12557      0.99296        -0.000286     -0.000084      0.000228
      6.30156      8.95270      9.64193        -0.000173     -0.000233     -0.000136
      1.70964      6.35175      7.95924         0.000085     -0.000080      0.000006
      9.28939      7.82463     15.11699        -0.000137      0.000074      0.000069
      5.20086      0.44587      2.29307         0.000097      0.000220      0.000218
      8.22496      6.28426     11.69005         0.000065     -0.000078     -0.000260
      3.06241     10.22300      4.24457        -0.000283      0.000123      0.000161
      2.91466      9.71098     11.77146        -0.000168      0.000182      0.000075
      1.93621     14.15353      4.10611        -0.000006      0.000081      0.000027
      5.84053      8.63388     13.59113        -0.000353      0.000098     -0.000001
      2.02841      8.66677      0.75594        -0.000090      0.000055      0.000044
      3.02748     10.04153      8.01522        -0.000150     -0.000587      0.000103
      5.33739     14.97027      6.21881         0.000273     -0.000040     -0.000230
      8.19805     11.35868     14.86596        -0.000270      0.000038      0.000052
      6.14575     11.19902      6.11038        -0.000382      0.000120      0.000149
      4.79331     12.36762     13.65568        -0.000121      0.000119      0.000211
      6.79282     11.50665      2.18577         0.000060      0.000155     -0.000002
      5.43900     12.85948      9.66616        -0.000031     -0.000080      0.000139
      3.38841     12.52514      0.99089        -0.000101      0.000152      0.000031
      6.02066      1.55275      9.64423        -0.000011     -0.000155     -0.000149
      1.99014     13.75192      7.95673        -0.000030     -0.000168      0.000001
      9.56898     15.22412     15.11458        -0.000066      0.000176      0.000102
      5.48192      7.84589      2.29071        -0.000259      0.000020      0.000066
      8.50554     13.68439     11.68740         0.000070     -0.000253     -0.000064
      4.33390      5.43206      3.69746        -0.000035     -0.000019      0.000163
      6.70408      3.60551     12.21759        -0.000128      0.000061      0.000115
      4.61345     12.83203      3.69541        -0.000059     -0.000080     -0.000044
      6.98534     11.00538     12.21509        -0.000059      0.000084     -0.000087
 -----------------------------------------------------------------------------------
    total drift:                               -0.005949     -0.004551      0.003449
```

Strain 2 is ε₂ = 1%.

```
point 1
DAV:  12    -0.867873193811E+03   -0.11156E-06   -0.10024E-06   750   0.663E-03
   1 F= -.86787319E+03 E0= -.86787319E+03  d E =-.394598E-32
  in kB      -3.29499    -7.50630    -2.35127    -0.32024     0.41790     0.27777
  largest force 204.8 meV/Å
point 2
DAV:   9    -0.867897917941E+03   -0.15562E-05   -0.29971E-06   720   0.966E-03
   1 F= -.86789792E+03 E0= -.86789792E+03  d E =-.375991E-32
  in kB      -1.28252    -2.30145    -1.55954    -0.02863     0.12211    -0.10948
  largest force 17.2 meV/Å
point 3
DAV:   8    -0.867897762432E+03   -0.14746E-05   -0.54579E-06   795   0.100E-02
   1 F= -.86789776E+03 E0= -.86789776E+03  d E =-.131078E-31
  in kB      -1.29199    -2.50902    -1.46996    -0.07737     0.14101    -0.05193
  largest force 27.1 meV/Å
point 4
DAV:   8    -0.867898393257E+03    0.37306E-06   -0.13933E-06   600   0.678E-03
   1 F= -.86789839E+03 E0= -.86789839E+03  d E =-.405247E-31
  in kB      -1.37379    -2.66010    -1.49820    -0.07342     0.14927    -0.07150
  largest force 11.7 meV/Å
point 5
DAV:  14    -0.867898156263E+03   -0.63723E-07   -0.33243E-07   570   0.425E-03
   1 F= -.86789816E+03 E0= -.86789816E+03  d E =-.110365E-30
  in kB      -1.37151    -2.61518    -1.54752    -0.05978     0.13850    -0.07772
  largest force 23.4 meV/Å
point 6
DAV:  14    -0.867898450899E+03    0.23541E-06   -0.26684E-07   570   0.588E-03
   1 F= -.86789845E+03 E0= -.86789845E+03  d E =-.846992E-31
  in kB      -1.34981    -2.57507    -1.51237    -0.06197     0.13985    -0.07915
  largest force 5.4 meV/Å
point 7
DAV:  14    -0.867898386214E+03   -0.14788E-07   -0.95339E-08   570   0.217E-03
   1 F= -.86789839E+03 E0= -.86789839E+03  d E =-.143205E-30
  in kB      -1.34536    -2.52280    -1.52569    -0.05359     0.13243    -0.08547
  largest force 15.9 meV/Å
point 8
DAV:  14    -0.867898442201E+03   -0.23705E-07   -0.91748E-08   570   0.212E-03
   1 F= -.86789844E+03 E0= -.86789844E+03  d E =-.109687E-30
  in kB      -1.34804    -2.58125    -1.51185    -0.06232     0.14070    -0.07921
  largest force 7.4 meV/Å
point 9
DAV:  14    -0.867898416483E+03    0.42928E-08   -0.12067E-07   570   0.255E-03
   1 F= -.86789842E+03 E0= -.86789842E+03  d E =-.907000E-31
  in kB      -1.35639    -2.61494    -1.50907    -0.06119     0.14348    -0.07892
  largest force 9.4 meV/Å
point 10
DAV:  14    -0.867898463351E+03   -0.95886E-07   -0.99541E-08   570   0.211E-03
   1 F= -.86789846E+03 E0= -.86789846E+03  d E =-.136575E-30
  in kB      -1.35139    -2.57367    -1.51684    -0.05756     0.13855    -0.08380
  largest force 6.2 meV/Å
point 11
DAV:  14    -0.867898417368E+03   -0.15840E-07   -0.84552E-08   570   0.229E-03
   1 F= -.86789842E+03 E0= -.86789842E+03  d E =-.132507E-30
  in kB      -1.34448    -2.56417    -1.51456    -0.05481     0.13942    -0.08418
  largest force 10.9 meV/Å
point 12
DAV:  14    -0.867898469206E+03    0.12613E-07   -0.68324E-08   570   0.188E-03
   1 F= -.86789847E+03 E0= -.86789847E+03  d E =-.126257E-30
  in kB      -1.34614    -2.57420    -1.51246    -0.05591     0.13945    -0.08511
  largest force 3.4 meV/Å
point 13
DAV:  14    -0.867898469285E+03    0.35943E-08   -0.35946E-09   570   0.732E-04
   1 F= -.86789847E+03 E0= -.86789847E+03  d E =-.126420E-30
  in kB      -1.34617    -2.57416    -1.51254    -0.05593     0.13946    -0.08510
  largest force 3.2 meV/Å
```

The last point's cell, positions and forces are:

```
  volume of cell :     1626.73
      direct lattice vectors                 reciprocal lattice vectors
     6.816486800  0.003208300  0.000541400     0.146707679 -0.005567399 -0.024193109
     0.566479200 14.947720700 -0.004673900    -0.000030937  0.066898839 -0.006926138
     2.695583100  1.654171300 15.965426500    -0.000004984  0.000019774  0.062634138

 POSITION                                       TOTAL-FORCE (eV/Angst)
 -----------------------------------------------------------------------------------
      3.95782      7.72664      8.60050        -0.000509      0.003170      0.000056
      7.33281     16.59346     15.94789         0.000123      0.001867      0.001142
      4.24100     15.20128      8.59762         0.000075      0.000555      0.001802
      7.04943      9.12032     15.94954        -0.000599      0.000881      0.002579
      4.09837      2.41644      6.11645         0.000047     -0.000128     -0.000139
      7.15291      6.84397      9.76547         0.000032     -0.000216     -0.000095
      4.38156      9.89002      6.11440         0.000092     -0.000184     -0.000051
      7.43597     14.31785      9.76329         0.000096     -0.000100     -0.000176
      3.44282      2.71782     14.22855        -0.000384     -0.000314     -0.000262
      0.88142      6.43737      1.68076        -0.000734     -0.000068     -0.000086
      3.72573     10.19171     14.22605        -0.000268     -0.000284     -0.000322
      1.16471     13.91133      1.67875        -0.000080     -0.000145     -0.000652
      2.83118      2.85183      4.23113         0.000057     -0.000097     -0.000049
      2.63378      2.32736     11.78476         0.000009     -0.000084     -0.000074
      1.68865      6.81846      4.09951         0.000100     -0.000100     -0.000039
      6.16742     16.21630     13.58910        -0.000003     -0.000107     -0.000012
      1.74888      1.26190      0.76235        -0.000021      0.000016     -0.000130
      2.80071      2.66024      8.00975         0.000037     -0.000447      0.000011
      5.10867      7.66709      6.20310         0.000041     -0.000226      0.000056
      8.00196      3.97657     14.87340        -0.000059     -0.000138     -0.000044
      5.90332      3.83933      6.10055         0.000088      0.000018     -0.000037
      4.55203      4.98531     13.65725        -0.000020     -0.000072     -0.000123
      6.57422      4.17352      2.18516         0.000106     -0.000133     -0.000131
      5.23634      5.53317      9.65619         0.000003     -0.000180     -0.000073
      3.12444      5.19147      0.98807         0.000120     -0.000188     -0.000126
      6.37554      9.02837      9.65339        -0.000099     -0.000064     -0.000195
      1.74488      6.42912      7.99404         0.000150     -0.000198     -0.000116
      9.39011      7.91420     15.11409        -0.000029     -0.000133     -0.000052
      5.25888      0.42286      2.29276         0.000115     -0.000046     -0.000106
      8.27050      6.34570     11.72359         0.000033     -0.000097     -0.000027
      3.11425     10.32568      4.22919         0.000094     -0.000175     -0.000119
      2.91670      9.80148     11.78226         0.000036     -0.000186     -0.000073
      1.97207     14.29236      4.09746         0.000024     -0.000114     -0.000075
      5.88387      8.74254     13.59111         0.000073     -0.000227     -0.000065
      2.03191      8.73580      0.75979        -0.000004     -0.000001     -0.000104
      3.08405     10.13346      8.00784        -0.000011     -0.000005     -0.000195
      5.39186     15.14120      6.20084         0.000246     -0.000291     -0.000231
      8.28486     11.45048     14.87099         0.000074     -0.000120     -0.000068
      6.18642     11.31306      6.09850         0.000100     -0.000070     -0.000073
      4.83495     12.45925     13.65490         0.000033     -0.000033     -0.000191
      6.85760     11.64741      2.18304         0.000042     -0.000135     -0.000035
      5.51960     13.00685      9.65376        -0.000062     -0.000056     -0.000182
      3.40777     12.66523      0.98604         0.000004     -0.000133     -0.000128
      6.09172      1.55443      9.65589         0.000318      0.000023     -0.000160
      2.02825     13.90327      7.99200        -0.000059     -0.000277     -0.000092
      9.67357     15.38805     15.11205        -0.000023     -0.000063     -0.000108
      5.54201      7.89675      2.29004         0.000189     -0.000073     -0.000011
      8.55341     13.81974     11.72153         0.000083     -0.000122     -0.000126
      4.36592      5.48163      3.68060         0.000026     -0.000176     -0.000159
      6.77429      3.64102     12.23218         0.000106     -0.000123     -0.000112
      4.64919     12.95528      3.67857         0.000131     -0.000224     -0.000092
      7.05716     11.11510     12.22963         0.000063     -0.000177     -0.000127
 -----------------------------------------------------------------------------------
    total drift:                               -0.005040      0.018003     -0.005057
```

Strain 2 reversed is ε₂ = −1%.

```
point 1
DAV:  12    -0.867870903096E+03    0.82582E-09   -0.75150E-07   765   0.591E-03
   1 F= -.86787090E+03 E0= -.86787090E+03  d E =-.907328E-38
  in kB       2.04321     6.63151     0.98355     0.39827    -0.48837    -0.35605
  largest force 222.2 meV/Å
point 2
DAV:   8    -0.867895725797E+03   -0.16177E-06   -0.18022E-05  1365   0.147E-02
   1 F= -.86789573E+03 E0= -.86789573E+03  d E =-.144824E-29
  in kB       0.01150     1.36194     0.15885     0.11355    -0.12654     0.09152
  largest force 16.8 meV/Å
point 3
DAV:   8    -0.867895246288E+03    0.61091E-06   -0.19460E-05  1410   0.120E-02
   1 F= -.86789525E+03 E0= -.86789525E+03  d E =-.195187E-26
  in kB      -0.14143     1.42732     0.15226     0.09123    -0.14999     0.04898
  largest force 18.8 meV/Å
point 4
DAV:   8    -0.867896153064E+03    0.59789E-06   -0.11851E-05  1200   0.928E-03
   1 F= -.86789615E+03 E0= -.86789615E+03  d E =-.235582E-26
  in kB      -0.01396     1.45686     0.18135     0.10919    -0.14357     0.07128
  largest force 9.5 meV/Å
point 5
DAV:  14    -0.867896015949E+03   -0.19980E-07   -0.26256E-07   570   0.352E-03
   1 F= -.86789602E+03 E0= -.86789602E+03  d E =-.581020E-25
  in kB      -0.03010     1.52543     0.18206     0.11108    -0.15102     0.06412
  largest force 17.1 meV/Å
point 6
DAV:  14    -0.867896115713E+03    0.18273E-06   -0.18978E-07   570   0.500E-03
   1 F= -.86789612E+03 E0= -.86789612E+03  d E =-.145929E-24
  in kB      -0.02300     1.49446     0.17257     0.10817    -0.14030     0.06723
  largest force 16.9 meV/Å
point 7
DAV:  14    -0.867895932260E+03    0.30329E-06   -0.28460E-07   570   0.390E-03
   1 F= -.86789593E+03 E0= -.86789593E+03  d E =-.751997E-25
  in kB       0.00083     1.45583     0.19153     0.11196    -0.14000     0.07956
  largest force 16.6 meV/Å
point 8
DAV:  14    -0.867896214819E+03   -0.61973E-07   -0.17484E-07   570   0.309E-03
   1 F= -.86789621E+03 E0= -.86789621E+03  d E =-.140788E-24
  in kB      -0.02252     1.49141     0.18772     0.10946    -0.14008     0.07147
  largest force 6.2 meV/Å
point 9
DAV:  14    -0.867896033370E+03    0.37271E-07   -0.15545E-07   570   0.414E-03
   1 F= -.86789603E+03 E0= -.86789603E+03  d E =-.132957E-24
  in kB      -0.02416     1.47269     0.17029     0.09774    -0.15181     0.08064
  largest force 18.4 meV/Å
point 10
DAV:  14    -0.867896217828E+03    0.20010E-06   -0.12239E-07   570   0.279E-03
   1 F= -.86789622E+03 E0= -.86789622E+03  d E =-.150909E-24
  in kB      -0.02203     1.48578     0.18307     0.10344    -0.14271     0.07625
  largest force 4.1 meV/Å
point 11
DAV:  14    -0.867896217997E+03    0.77489E-09   -0.43668E-09   555   0.620E-04
   1 F= -.86789622E+03 E0= -.86789622E+03  d E =-.153074E-24
  in kB      -0.02224     1.48566     0.18283     0.10341    -0.14271     0.07624
  largest force 4.1 meV/Å
```

The last point's cell, positions and forces are:

```
  volume of cell :     1594.52
      direct lattice vectors                 reciprocal lattice vectors
     6.816486800  0.003144700  0.000541400     0.146707679 -0.005679872 -0.024193109
     0.566479200 14.651726300 -0.004673900    -0.000030936  0.068250330 -0.006926138
     2.695583100  1.621415500 15.965426500    -0.000004984  0.000020173  0.062634138

 POSITION                                       TOTAL-FORCE (eV/Angst)
 -----------------------------------------------------------------------------------
      3.92562      7.55299      8.62696        -0.000932      0.001205     -0.001584
      7.33806     16.26616     15.94851        -0.001773     -0.002435      0.000841
      4.20848     14.87844      8.62450         0.000264      0.002813     -0.000564
      7.05516      8.94103     15.95091        -0.001696     -0.003726      0.000631
      4.09161      2.36415      6.13774         0.000207     -0.000068     -0.000021
      7.14948      6.71380      9.73791         0.000284      0.000215     -0.000035
      4.37477      9.68968      6.13494         0.000166     -0.000038     -0.000005
      7.43288     14.03979      9.73564         0.000055      0.000147      0.000028
      3.45187      2.67081     14.22504         0.000244     -0.000093     -0.000012
      0.88087      6.30748      1.68298        -0.000401     -0.000344      0.000418
      3.73642      9.99693     14.22173        -0.000239     -0.000365     -0.000012
      1.16244     13.63305      1.68156         0.000525     -0.000044     -0.000259
      2.80726      2.78920      4.26439         0.000048     -0.000038     -0.000077
      2.66220      2.28668     11.77585         0.000114      0.000101     -0.000141
      1.67108      6.68611      4.10494        -0.000052      0.000026      0.000065
      6.17246     15.85935     13.59745         0.000215      0.000053     -0.000351
      1.76087      1.26290      0.75449         0.000293     -0.000052     -0.000242
      2.80228      2.62902      8.03286        -0.000318      0.000356     -0.000161
      5.09078      7.46693      6.23251         0.000116      0.000156      0.000247
      8.01325      3.93023     14.86536         0.000154     -0.000192     -0.000084
      5.91897      3.75381      6.09754        -0.000127      0.000248      0.000235
      4.56950      4.92684     13.64386         0.000175      0.000120     -0.000093
      6.56588      4.05512      2.19777        -0.000182     -0.000109      0.000204
      5.22321      5.41220      9.67256         0.000644     -0.000322     -0.000165
      3.12289      5.05934      0.99710        -0.000031     -0.000070      0.000124
      6.38367      8.89888      9.62946        -0.000425     -0.000257      0.000124
      1.71665      6.29136      7.95229         0.000684      0.000591      0.000286
      9.38660      7.73485     15.11930        -0.000065      0.000007      0.000045
      5.26020      0.45215      2.28548         0.000228      0.000095     -0.000215
      8.30260      6.22826     11.67719         0.000197      0.000253      0.000228
      3.09061     10.11447      4.26138        -0.000058      0.000052     -0.000053
      2.94667      9.61237     11.77262         0.000040      0.000104      0.000021
      1.95271     14.01189      4.10347         0.000087      0.000106     -0.000109
      5.89046      8.53360     13.59923        -0.000025      0.000069     -0.000109
      2.04536      8.58937      0.75136         0.000034     -0.000072      0.000062
      3.08495      9.95459      8.02972        -0.000030      0.000472      0.000077
      5.37378     14.79297      6.23044         0.000091      0.000159      0.000209
      8.29781     11.25628     14.86219        -0.000084     -0.000135      0.000136
      6.20174     11.07981      6.09522        -0.000052      0.000235      0.000151
      4.85393     12.25297     13.64046        -0.000019      0.000067      0.000139
      6.84749     11.38070      2.19621         0.000118     -0.000014     -0.000118
      5.50717     12.73744      9.66976         0.000170      0.000013     -0.000026
      3.40453     12.38499      0.99562         0.000266     -0.000053     -0.000198
      6.09985      1.57285      9.63242        -0.000099     -0.000041     -0.000043
      2.00007     13.61765      7.94993         0.000361      0.000347      0.000233
      9.66855     15.06022     15.11761         0.000306     -0.000022     -0.000210
      5.54491      7.77795      2.28275        -0.000092      0.000094     -0.000042
      8.58623     13.55447     11.67483         0.000050      0.000125      0.000152
      4.36537      5.38190      3.68414         0.000159      0.000047      0.000156
      6.78284      3.56123     12.22910         0.000148      0.000052      0.000021
      4.64717     12.70795      3.68244         0.000088      0.000161      0.000083
      7.06731     10.88703     12.22597         0.000168     -0.000002      0.000009
 -----------------------------------------------------------------------------------
    total drift:                               -0.000337      0.007223      0.007635
```

Strain 3 is ε₃ = 1%.

```
point 1
DAV:  12    -0.867872900123E+03   -0.29769E-06   -0.49155E-07   765   0.548E-03
   1 F= -.86787290E+03 E0= -.86787290E+03  d E =-.150870E-48
  in kB      -3.30213    -2.32249    -7.53327     0.24636     0.02490    -0.43102
  largest force 170.6 meV/Å
point 2
DAV:   9    -0.867896130043E+03    0.53525E-06   -0.91286E-06   975   0.124E-02
   1 F= -.86789613E+03 E0= -.86789613E+03  d E =-.975332E-46
  in kB      -1.31927    -1.55019    -2.75918     0.05700     0.36580    -0.00739
  largest force 16.3 meV/Å
point 3
DAV:   8    -0.867895892313E+03    0.24363E-05   -0.16301E-05  1260   0.114E-02
   1 F= -.86789589E+03 E0= -.86789589E+03  d E =-.882286E-41
  in kB      -1.40151    -1.46046    -2.93894     0.02671     0.35700    -0.05451
  largest force 20.9 meV/Å
point 4
DAV:   8    -0.867896443348E+03    0.20758E-05   -0.10624E-05  1080   0.882E-03
   1 F= -.86789644E+03 E0= -.86789644E+03  d E =-.138470E-38
  in kB      -1.43842    -1.54805    -3.05501     0.04962     0.33350    -0.05498
  largest force 16.0 meV/Å
point 5
DAV:  14    -0.867896495780E+03    0.12771E-06   -0.19635E-07   570   0.295E-03
   1 F= -.86789650E+03 E0= -.86789650E+03  d E =-.881931E-36
  in kB      -1.47960    -1.52636    -3.12768     0.04474     0.31051    -0.06553
  largest force 17.2 meV/Å
point 6
DAV:  14    -0.867896569152E+03    0.51696E-08   -0.11736E-07   570   0.255E-03
   1 F= -.86789657E+03 E0= -.86789657E+03  d E =-.112716E-33
  in kB      -1.41980    -1.50816    -2.97500     0.04692     0.31963    -0.04189
  largest force 8.5 meV/Å
point 7
DAV:  14    -0.867896369855E+03   -0.20660E-07   -0.19824E-07   570   0.401E-03
   1 F= -.86789637E+03 E0= -.86789637E+03  d E =-.202087E-32
  in kB      -1.34482    -1.50179    -2.84865     0.05676     0.33690    -0.01389
  largest force 14.6 meV/Å
point 8
DAV:  14    -0.867896600358E+03   -0.24054E-06   -0.16386E-07   570   0.343E-03
   1 F= -.86789660E+03 E0= -.86789660E+03  d E =-.454572E-31
  in kB      -1.41122    -1.51258    -2.98499     0.04973     0.32066    -0.04150
  largest force 4.7 meV/Å
point 9
DAV:  14    -0.867896535765E+03    0.41946E-08   -0.70185E-08   570   0.217E-03
   1 F= -.86789654E+03 E0= -.86789654E+03  d E =-.896547E-31
  in kB      -1.41616    -1.51802    -2.99926     0.05358     0.30864    -0.03164
  largest force 15.8 meV/Å
point 10
DAV:  14    -0.867896612393E+03   -0.74942E-09   -0.72410E-08   570   0.231E-03
   1 F= -.86789661E+03 E0= -.86789661E+03  d E =-.157269E-30
  in kB      -1.41635    -1.51587    -2.96940     0.04975     0.31003    -0.03015
  largest force 4.1 meV/Å
point 11
DAV:  14    -0.867896612401E+03    0.82473E-08   -0.39128E-09   570   0.624E-04
   1 F= -.86789661E+03 E0= -.86789661E+03  d E =-.202430E-30
  in kB      -1.41635    -1.51582    -2.96942     0.04971     0.30997    -0.03007
  largest force 4.1 meV/Å
```

The last point's cell, positions and forces are:

```
  volume of cell :     1626.73
      direct lattice vectors                 reciprocal lattice vectors
     6.816486800  0.003176500  0.000546800     0.146707679 -0.005623073 -0.023953574
     0.566479200 14.799723500 -0.004720600    -0.000030937  0.067567827 -0.006857562
     2.695583100  1.637793400 16.125080800    -0.000004984  0.000019971  0.062013998

 POSITION                                       TOTAL-FORCE (eV/Angst)
 -----------------------------------------------------------------------------------
      3.95329      7.62895      8.66807         0.003267      0.000333      0.002500
      7.33538     16.43255     16.10998        -0.000028     -0.001235     -0.001012
      4.24019     15.02863      8.66548        -0.002620      0.000039     -0.000420
      7.05224      9.03332     16.10945         0.000325      0.001900      0.000374
      4.09364      2.40246      6.19007        -0.000189      0.000134      0.000061
      7.15368      6.77136      9.85339         0.000138      0.000121      0.000193
      4.37599      9.80196      6.18798        -0.000164      0.000105      0.000113
      7.43863     14.17144      9.85115         0.000237      0.000083      0.000203
      3.44739      2.68641     14.37460        -0.000362     -0.000510     -0.000389
      0.87820      6.37927      1.69381        -0.000641     -0.000251      0.000047
      3.73054     10.08629     14.37146        -0.000459     -0.000072     -0.000456
      1.16168     13.77914      1.69235        -0.000690     -0.000931      0.000387
      2.81122      2.83556      4.31388         0.000092      0.000046      0.000163
      2.64711      2.29302     11.92749         0.000024     -0.000067      0.000105
      1.67891      6.76670      4.11473        -0.000119     -0.000001     -0.000183
      6.17230     16.03027     13.74627         0.000006     -0.000036     -0.000128
      1.75038      1.26526      0.75203        -0.000015     -0.000201     -0.000279
      2.81549      2.64125      8.09825        -0.000001      0.000585     -0.000286
      5.09935      7.57816      6.26731        -0.000041      0.000298      0.000128
      8.00677      3.95058     15.00759        -0.000014     -0.000274     -0.000217
      5.90375      3.81638      6.15173        -0.000110      0.000232     -0.000025
      4.56107      4.94709     13.78953        -0.000016     -0.000211     -0.000044
      6.56726      4.12154      2.21410        -0.000102     -0.000025      0.000027
      5.23093      5.46870      9.75674         0.000405     -0.000096      0.000044
      3.12152      5.12715      1.01527        -0.000045     -0.000061      0.000140
      6.38636      8.95849      9.75224        -0.000501     -0.000200     -0.000006
      1.72749      6.35836      8.06653         0.000776      0.000674      0.000320
      9.38905      7.82066     15.28342         0.000053     -0.000113      0.000050
      5.25491      0.44223      2.29955        -0.000096     -0.000025     -0.000351
      8.28485      6.27167     11.80392        -0.000090      0.000047     -0.000096
      3.09435     10.23517      4.31129         0.000055      0.000189      0.000169
      2.93004      9.69302     11.92435         0.000046     -0.000111      0.000061
      1.96254     14.16639      4.11325        -0.000049     -0.000007     -0.000248
      5.88877      8.63040     13.74726         0.000041     -0.000074     -0.000067
      2.03355      8.66508      0.74869        -0.000109     -0.000155     -0.000267
      3.09713     10.04130      8.09565         0.000130      0.000561     -0.000234
      5.38421     14.97850      6.26430        -0.000027      0.000277      0.000158
      8.28985     11.35039     15.00456         0.000063     -0.000112     -0.000221
      6.18634     11.21567      6.15016        -0.000088      0.000222     -0.000145
      4.84425     12.34702     13.78666        -0.000057     -0.000191     -0.000126
      6.85073     11.52133      2.21240        -0.000072      0.000035      0.000014
      5.51589     12.86857      9.75390         0.000560     -0.000401     -0.000078
      3.40496     12.52693      1.01367        -0.000079     -0.000175      0.000174
      6.10422      1.55863      9.75466        -0.000514     -0.000273     -0.000018
      2.01281     13.75870      8.06461         0.000527      0.000520      0.000245
      9.67235     15.22058     15.28211         0.000085     -0.000167      0.000029
      5.53783      7.84211      2.29586        -0.000053     -0.000050     -0.000202
      8.56872     13.67162     11.80219        -0.000004     -0.000043     -0.000201
      4.36319      5.43932      3.70769         0.000033      0.000068     -0.000144
      6.77820      3.58806     12.36703         0.000274     -0.000112      0.000232
      4.64665     12.83880      3.70626         0.000075      0.000033     -0.000137
      7.06134     10.98822     12.36374         0.000142     -0.000325      0.000041
 -----------------------------------------------------------------------------------
    total drift:                                0.002567      0.017126     -0.006814
```

Strain 3 reversed is ε₃ = −1%.

```
point 1
DAV:  12    -0.867870707102E+03    0.37663E-06   -0.82378E-07   750   0.649E-03
   1 F= -.86787071E+03 E0= -.86787071E+03  d E =-.566428E-43
  in kB       2.02327     1.00669     6.67741    -0.24313    -0.00240     0.51632
  largest force 180.9 meV/Å
point 2
DAV:   9    -0.867893667047E+03    0.15130E-07   -0.11827E-05  1035   0.143E-02
   1 F= -.86789367E+03 E0= -.86789367E+03  d E =-.481931E-26
  in kB       0.01266     0.19504     1.88330    -0.04369    -0.31653     0.07015
  largest force 13.9 meV/Å
point 3
DAV:  10    -0.867893590317E+03    0.74272E-06   -0.44678E-06   630   0.109E-02
   1 F= -.86789359E+03 E0= -.86789359E+03  d E =-.504583E-26
  in kB       0.03141     0.19224     1.96662    -0.02557    -0.38457     0.04938
  largest force 15.4 meV/Å
point 4
DAV:   8    -0.867893857892E+03    0.18006E-05   -0.82499E-06   915   0.789E-03
   1 F= -.86789386E+03 E0= -.86789386E+03  d E =-.543594E-25
  in kB       0.05287     0.20541     1.98226    -0.04144    -0.33615     0.03070
  largest force 12.3 meV/Å
point 5
DAV:  14    -0.867893631022E+03    0.38151E-07   -0.75996E-07   570   0.668E-03
   1 F= -.86789363E+03 E0= -.86789363E+03  d E =-.800742E-25
  in kB       0.07594     0.19034     1.94155    -0.05516    -0.29989     0.04946
  largest force 14.6 meV/Å
point 6
DAV:  14    -0.867894018655E+03   -0.47967E-07   -0.47745E-07   570   0.526E-03
   1 F= -.86789402E+03 E0= -.86789402E+03  d E =-.820086E-25
  in kB       0.04706     0.20414     1.94870    -0.04894    -0.33152     0.03231
  largest force 4.8 meV/Å
point 7
DAV:  14    -0.867893844260E+03    0.71301E-07   -0.25209E-07   570   0.416E-03
   1 F= -.86789384E+03 E0= -.86789384E+03  d E =-.602949E-25
  in kB       0.05331     0.19948     1.89091    -0.05789    -0.30448     0.03301
  largest force 20.3 meV/Å
point 8
DAV:  14    -0.867894060657E+03   -0.11296E-07   -0.16450E-07   570   0.321E-03
   1 F= -.86789406E+03 E0= -.86789406E+03  d E =-.723874E-25
  in kB       0.04941     0.19307     1.92772    -0.05746    -0.32325     0.03423
  largest force 3.8 meV/Å
point 9
DAV:  14    -0.867894042888E+03   -0.84256E-08   -0.85620E-08   570   0.199E-03
   1 F= -.86789404E+03 E0= -.86789404E+03  d E =-.564779E-25
  in kB       0.05080     0.19645     1.92717    -0.06452    -0.31449     0.03343
  largest force 7.4 meV/Å
point 10
DAV:  14    -0.867894052207E+03   -0.12569E-07   -0.10295E-07   570   0.234E-03
   1 F= -.86789405E+03 E0= -.86789405E+03  d E =-.588560E-25
  in kB       0.04815     0.19615     1.92286    -0.06172    -0.31598     0.03003
  largest force 11.7 meV/Å
point 11
DAV:  14    -0.867894033195E+03    0.76761E-08   -0.10464E-07   570   0.236E-03
   1 F= -.86789403E+03 E0= -.86789403E+03  d E =-.688179E-25
  in kB       0.04986     0.19144     1.93091    -0.05645    -0.32612     0.03439
  largest force 10.0 meV/Å
point 12
DAV:  14    -0.867894063129E+03    0.14399E-07   -0.80151E-08   570   0.213E-03
   1 F= -.86789406E+03 E0= -.86789406E+03  d E =-.634463E-25
  in kB       0.04931     0.19352     1.93119    -0.06126    -0.32040     0.03160
  largest force 6.2 meV/Å
point 13
DAV:  14    -0.867894037816E+03   -0.88985E-08   -0.83626E-08   570   0.208E-03
   1 F= -.86789404E+03 E0= -.86789404E+03  d E =-.595319E-25
  in kB       0.05122     0.19596     1.92319    -0.06124    -0.31114     0.03297
  largest force 9.4 meV/Å
point 14
DAV:  14    -0.867894070808E+03    0.99935E-08   -0.63551E-08   570   0.173E-03
   1 F= -.86789407E+03 E0= -.86789407E+03  d E =-.621341E-25
  in kB       0.05071     0.19431     1.93114    -0.06112    -0.32058     0.03238
  largest force 2.9 meV/Å
point 15
DAV:  14    -0.867894070757E+03    0.84074E-08   -0.57947E-09   525   0.803E-04
   1 F= -.86789407E+03 E0= -.86789407E+03  d E =-.621342E-25
  in kB       0.05073     0.19437     1.93112    -0.06108    -0.32060     0.03239
  largest force 2.6 meV/Å
```

The last point's cell, positions and forces are:

```
  volume of cell :     1594.52
      direct lattice vectors                 reciprocal lattice vectors
     6.816486800  0.003176500  0.000536000     0.146707679 -0.005623073 -0.024437484
     0.566479200 14.799723500 -0.004627200    -0.000030937  0.067567827 -0.006996099
     2.695583100  1.637793400 15.805772200    -0.000004984  0.000019971  0.063266806

 POSITION                                       TOTAL-FORCE (eV/Angst)
 -----------------------------------------------------------------------------------
      3.92457      7.63396      8.54651        -0.000137      0.001656     -0.000115
      7.33619     16.43471     15.78902        -0.000464     -0.001224      0.000786
      4.20814     15.03558      8.54478        -0.000453     -0.002474     -0.000839
      7.05221      9.03525     15.79168         0.001706     -0.001585      0.000254
      4.09727      2.37650      6.06282         0.000032      0.000102     -0.000087
      7.14606      6.78573      9.65086        -0.000063      0.000056     -0.000134
      4.38058      9.77614      6.06083        -0.000022      0.000094     -0.000050
      7.42913     14.18576      9.64868         0.000060      0.000072      0.000041
      3.44785      2.70566     14.08078        -0.000133      0.000252      0.000060
      0.88467      6.36730      1.66970        -0.000322      0.000308      0.000548
      3.73118     10.10571     14.07820        -0.000104      0.000277      0.000329
      1.16753     13.76700      1.66775         0.000312      0.000654      0.000597
      2.82748      2.80698      4.18159         0.000024      0.000052     -0.000060
      2.64854      2.32103     11.63650         0.000062      0.000210     -0.000119
      1.68323      6.74165      4.08847        -0.000019      0.000090      0.000101
      6.16745     16.04683     13.44293        -0.000110      0.000014     -0.000145
      1.76048      1.26298      0.76592         0.000096     -0.000144      0.000029
      2.78643      2.63757      7.94216         0.000024     -0.000154      0.000049
      5.10338      7.55447      6.16406         0.000169      0.000140     -0.000076
      8.00861      3.95967     14.73202        -0.000069     -0.000042      0.000052
      5.91677      3.77870      6.04884        -0.000009      0.000217      0.000067
      4.56102      4.96803     13.51205         0.000056      0.000186      0.000114
      6.57453      4.10832      2.16984        -0.000043      0.000023     -0.000075
      5.22431      5.47716      9.57328        -0.000117      0.000189     -0.000177
      3.12659      5.12624      0.96950        -0.000118     -0.000054     -0.000013
      6.37573      8.96910      9.52985        -0.000033      0.000090     -0.000054
      1.72805      6.34951      7.88018         0.000016      0.000157     -0.000082
      9.38699      7.83123     14.95149        -0.000101      0.000106      0.000004
      5.26699      0.43535      2.28045        -0.000075     -0.000019     -0.000190
      8.28676      6.30272     11.59726        -0.000118      0.000128      0.000088
      3.11065     10.20676      4.17970         0.000021      0.000023     -0.000127
      2.93190      9.72112     11.63400         0.000010      0.000261     -0.000038
      1.96614     14.14147      4.08648        -0.000073     -0.000059      0.000031
      5.88427      8.64701     13.44511        -0.000020      0.000086     -0.000073
      2.04390      8.66310      0.76345        -0.000015      0.000039      0.000054
      3.06980     10.03649      7.94027        -0.000111      0.000160     -0.000180
      5.38630     14.95453      6.16196         0.000224      0.000066     -0.000148
      8.29192     11.35959     14.72956        -0.000038      0.000094      0.000087
      6.19984     11.17864      6.04693        -0.000014      0.000157     -0.000020
      4.84440     12.36808     13.50962        -0.000024      0.000085     -0.000001
      6.85743     11.50804      2.16784        -0.000053     -0.000030      0.000038
      5.50735     12.87737      9.57089         0.000126     -0.000064     -0.000058
      3.40954     12.52604      0.96749        -0.000099     -0.000232     -0.000028
      6.09224      1.56947      9.53217        -0.000007      0.000020     -0.000062
      2.01173     13.74984      7.87846        -0.000045     -0.000054     -0.000118
      9.67005     15.23090     14.94936         0.000015     -0.000118     -0.000120
      5.55047      7.83527      2.27795        -0.000020      0.000060      0.000114
      8.56942     13.70290     11.59537         0.000095     -0.000021     -0.000058
      4.36831      5.42544      3.65614        -0.000014      0.000062     -0.000009
      6.77933      3.61332     12.09518        -0.000025      0.000071      0.000020
      4.65118     12.82524      3.65413         0.000003      0.000060      0.000027
      7.06262     11.01322     12.09269         0.000014     -0.000041     -0.000234
 -----------------------------------------------------------------------------------
    total drift:                               -0.000082     -0.008506      0.002749
```

Strain 4 is ε₄ = 1.5%.

```
point 1
DAV:  12    -0.867891030495E+03   -0.22355E-06   -0.72546E-07   750   0.600E-03
   1 F= -.86789103E+03 E0= -.86789103E+03  d E =-.168243E-46
  in kB      -0.90085     0.00591    -0.65121     0.49871    -2.22662     0.28191
  largest force 94.3 meV/Å
point 2
DAV:   9    -0.867899383184E+03   -0.74238E-06   -0.79859E-06   975   0.124E-02
   1 F= -.86789938E+03 E0= -.86789938E+03  d E =-.345274E-31
  in kB      -0.52688    -0.50850    -0.18902    -0.10943    -0.98871     0.01281
  largest force 18.5 meV/Å
point 3
DAV:   8    -0.867899018728E+03    0.15026E-05   -0.17052E-05  1320   0.113E-02
   1 F= -.86789902E+03 E0= -.86789902E+03  d E =-.102379E-28
  in kB      -0.47483    -0.47769    -0.10523    -0.10876    -1.06355    -0.03790
  largest force 18.3 meV/Å
point 4
DAV:   7    -0.867899640457E+03    0.25438E-05   -0.25976E-05  1395   0.215E-02
   1 F= -.86789964E+03 E0= -.86789964E+03  d E =-.566209E-28
  in kB      -0.54333    -0.48499    -0.20368    -0.10506    -1.05339    -0.00002
  largest force 9.1 meV/Å
point 5
DAV:  14    -0.867899706805E+03   -0.10114E-07   -0.19247E-07   570   0.321E-03
   1 F= -.86789971E+03 E0= -.86789971E+03  d E =-.488382E-27
  in kB      -0.55505    -0.47408    -0.21980    -0.09556    -1.09396    -0.01622
  largest force 10.0 meV/Å
point 6
DAV:  14    -0.867899699676E+03    0.29722E-08   -0.12221E-07   570   0.254E-03
   1 F= -.86789970E+03 E0= -.86789970E+03  d E =-.849045E-27
  in kB      -0.53419    -0.47670    -0.19086    -0.09043    -1.06428    -0.03251
  largest force 13.7 meV/Å
point 7
DAV:  14    -0.867899754064E+03   -0.16942E-07   -0.13776E-07   570   0.273E-03
   1 F= -.86789975E+03 E0= -.86789975E+03  d E =-.124932E-26
  in kB      -0.53554    -0.45927    -0.18022    -0.09671    -1.06122    -0.03341
  largest force 7.3 meV/Å
point 8
DAV:  14    -0.867899754408E+03    0.17968E-07   -0.12568E-07   570   0.262E-03
   1 F= -.86789975E+03 E0= -.86789975E+03  d E =-.107826E-26
  in kB      -0.54319    -0.46569    -0.19812    -0.09599    -1.07771    -0.03025
  largest force 8.9 meV/Å
point 9
DAV:  14    -0.867899735309E+03   -0.38854E-08   -0.12213E-07   570   0.241E-03
   1 F= -.86789974E+03 E0= -.86789974E+03  d E =-.908236E-27
  in kB      -0.54034    -0.46983    -0.20485    -0.09227    -1.08202    -0.03712
  largest force 12.7 meV/Å
point 10
DAV:  14    -0.867899763893E+03   -0.22435E-07   -0.97858E-08   570   0.226E-03
   1 F= -.86789976E+03 E0= -.86789976E+03  d E =-.118061E-26
  in kB      -0.53085    -0.46114    -0.18747    -0.09247    -1.06484    -0.04069
  largest force 9.6 meV/Å
point 11
DAV:  14    -0.867899717193E+03    0.16917E-08   -0.13300E-07   570   0.254E-03
   1 F= -.86789972E+03 E0= -.86789972E+03  d E =-.124750E-26
  in kB      -0.53291    -0.45852    -0.18155    -0.09644    -1.06612    -0.03654
  largest force 14.2 meV/Å
point 12
DAV:  14    -0.867899765126E+03   -0.17517E-06   -0.10288E-07   570   0.318E-03
   1 F= -.86789977E+03 E0= -.86789977E+03  d E =-.117207E-26
  in kB      -0.54306    -0.46382    -0.19839    -0.09821    -1.07587    -0.03774
  largest force 10.9 meV/Å
point 13
DAV:  14    -0.867899653371E+03   -0.10892E-07   -0.10240E-07   540   0.237E-03
   1 F= -.86789965E+03 E0= -.86789965E+03  d E =-.827617E-27
  in kB      -0.53103    -0.47288    -0.20272    -0.08675    -1.07119    -0.03937
  largest force 15.4 meV/Å
point 14
DAV:  14    -0.867899778676E+03   -0.23541E-07   -0.99845E-08   570   0.216E-03
   1 F= -.86789978E+03 E0= -.86789978E+03  d E =-.128570E-26
  in kB      -0.53359    -0.46298    -0.19834    -0.09742    -1.06571    -0.03941
  largest force 6.8 meV/Å
point 15
DAV:  14    -0.867899699252E+03   -0.41178E-07   -0.13378E-07   570   0.254E-03
   1 F= -.86789970E+03 E0= -.86789970E+03  d E =-.941846E-27
  in kB      -0.53208    -0.46018    -0.18567    -0.09412    -1.07403    -0.03755
  largest force 19.3 meV/Å
point 16
DAV:  14    -0.867899787105E+03    0.29468E-09   -0.86620E-08   540   0.223E-03
   1 F= -.86789979E+03 E0= -.86789979E+03  d E =-.103345E-26
  in kB      -0.53644    -0.46879    -0.19934    -0.09652    -1.07045    -0.03800
  largest force 5.3 meV/Å
point 17
DAV:  14    -0.867899787087E+03    0.10914E-10   -0.48620E-09   525   0.660E-04
   1 F= -.86789979E+03 E0= -.86789979E+03  d E =-.103256E-26
  in kB      -0.53642    -0.46890    -0.19935    -0.09653    -1.07046    -0.03796
  largest force 5.1 meV/Å
```

The last point's cell, positions and forces are:

```
  volume of cell :     1610.54
      direct lattice vectors                 reciprocal lattice vectors
     6.816486800  0.003180600  0.000565200     0.146707679 -0.005441931 -0.024152295
     0.566479200 14.799688400  0.106324000    -0.000030937  0.067623577 -0.007433315
     2.695583100  1.757534100 15.977710000    -0.000004984 -0.000449810  0.062637511

 POSITION                                       TOTAL-FORCE (eV/Angst)
 -----------------------------------------------------------------------------------
      3.92677      7.69477      8.67786         0.001518     -0.000269     -0.001743
      7.33650     16.55187     16.07056        -0.003137      0.001674      0.000837
      4.21050     15.09456      8.72981        -0.000247     -0.000162     -0.000519
      7.05158      9.15345     16.01853         0.002498     -0.001801     -0.004072
      4.09799      2.41815      6.14331         0.000035      0.000018      0.000059
      7.14456      6.86929      9.80325        -0.000003      0.000032      0.000136
      4.38136      9.81815      6.19718        -0.000026      0.000011      0.000193
      7.42751     14.26905      9.85618         0.000051      0.000115      0.000073
      3.45084      2.81320     14.24007        -0.000131      0.000134      0.000338
      0.88238      6.37574      1.73355        -0.000272     -0.000037      0.000010
      3.73343     10.21351     14.29413        -0.000104     -0.000180     -0.000565
      1.16620     13.77529      1.78605        -0.000642      0.000038      0.000557
      2.83525      2.83190      4.25257        -0.000093     -0.000009      0.000198
      2.65596      2.42657     11.79228        -0.000061     -0.000042      0.000218
      1.67707      6.75801      4.15551        -0.000002     -0.000032      0.000097
      6.17033     16.14824     13.72091        -0.000085      0.000137      0.000501
      1.75687      1.26674      0.75943        -0.000292      0.000136      0.000294
      2.79027      2.69315      8.02480         0.000191     -0.000330      0.000069
      5.09605      7.59569      6.28966        -0.000121     -0.000042     -0.000004
      8.01086      4.06862     14.88584        -0.000092      0.000205      0.000142
      5.91292      3.82752      6.13530        -0.000076      0.000128      0.000017
      4.57052      5.07336     13.67198        -0.000022      0.000013      0.000021
      6.56652      4.11924      2.23840        -0.000042      0.000063      0.000138
      5.22895      5.54972      9.71522         0.000120     -0.000051      0.000045
      3.12520      5.13194      1.04226        -0.000054      0.000042      0.000096
      6.37298      9.05074      9.69914        -0.000145      0.000114      0.000194
      1.72156      6.42074      8.03039         0.000003      0.000146      0.000225
      9.39106      7.94251     15.18154         0.000090     -0.000009      0.000157
      5.26586      0.44969      2.28101         0.000146     -0.000005      0.000473
      8.28056      6.39938     11.75648        -0.000061      0.000038      0.000183
      3.11803     10.23217      4.30688        -0.000080     -0.000207     -0.000122
      2.93871      9.82664     11.84632        -0.000079      0.000004      0.000052
      1.96066     14.15802      4.20798         0.000124     -0.000318      0.000093
      5.88651      8.74886     13.66873        -0.000003      0.000025      0.000118
      2.03935      8.66723      0.81355         0.000023     -0.000057      0.000028
      3.07401     10.09303      8.07900        -0.000155      0.000126     -0.000037
      5.37908     14.99532      6.34228         0.000337      0.000025     -0.000122
      8.29349     11.46920     14.93953        -0.000012     -0.000097      0.000005
      6.19616     11.22768      6.18870         0.000042     -0.000104      0.000008
      4.85331     12.47346     13.72555        -0.000039      0.000012     -0.000089
      6.85012     11.51899      2.29152         0.000072     -0.000071      0.000123
      5.51168     12.94975      9.76848         0.000391     -0.000224     -0.000075
      3.40887     12.53104      1.09512        -0.000018      0.000267      0.000195
      6.08950      1.65087      9.64559        -0.000036     -0.000035      0.000034
      2.00436     13.82051      8.08321         0.000412      0.000047      0.000148
      9.67508     15.34169     15.23390        -0.000241      0.000158      0.000418
      5.54870      7.84999      2.33516         0.000010     -0.000018     -0.000002
      8.56362     13.79901     11.80929         0.000147     -0.000042      0.000279
      4.37000      5.45224      3.72936         0.000104      0.000124      0.000356
      6.78082      3.70471     12.24840        -0.000015      0.000118      0.000085
      4.65351     12.85197      3.78220         0.000008     -0.000076      0.000282
      7.06351     11.10468     12.30208         0.000064      0.000266     -0.000146
 -----------------------------------------------------------------------------------
    total drift:                               -0.005941      0.013447     -0.003335
```

Strain 4 reversed is ε₄ = −1.5%.

```
point 1
DAV:  12    -0.867890975041E+03    0.48732E-06   -0.10719E-06   750   0.686E-03
   1 F= -.86789098E+03 E0= -.86789098E+03  d E =-.142443E-51
  in kB      -0.48714    -1.35241    -0.69552    -0.46943     2.20254    -0.31594
  largest force 93.9 meV/Å
point 2
DAV:   8    -0.867899279770E+03    0.25910E-05   -0.18924E-05  1185   0.133E-02
   1 F= -.86789928E+03 E0= -.86789928E+03  d E =-.522078E-45
  in kB      -0.88725    -0.86674    -1.21457     0.10218     0.96612     0.04776
  largest force 11.0 meV/Å
point 3
DAV:   7    -0.867899256228E+03   -0.71593E-06   -0.54748E-06   870   0.134E-02
   1 F= -.86789926E+03 E0= -.86789926E+03  d E =-.383485E-40
  in kB      -0.89283    -0.94442    -1.25474     0.09317     1.09706     0.03069
  largest force 16.7 meV/Å
point 4
DAV:   7    -0.867899534971E+03   -0.12986E-06   -0.14998E-06   645   0.759E-03
   1 F= -.86789953E+03 E0= -.86789953E+03  d E =-.281579E-36
  in kB      -0.88337    -0.95821    -1.19574     0.07591     1.10523     0.04046
  largest force 11.2 meV/Å
point 5
DAV:  14    -0.867899520881E+03   -0.20620E-07   -0.34218E-07   570   0.446E-03
   1 F= -.86789952E+03 E0= -.86789952E+03  d E =-.910716E-31
  in kB      -0.88764    -0.93877    -1.16943     0.08317     1.04895     0.04635
  largest force 17.7 meV/Å
point 6
DAV:  14    -0.867899620276E+03   -0.17455E-07   -0.14598E-07   570   0.299E-03
   1 F= -.86789962E+03 E0= -.86789962E+03  d E =-.400409E-29
  in kB      -0.89348    -0.92253    -1.17386     0.09429     1.02235     0.04913
  largest force 13.5 meV/Å
point 7
DAV:  14    -0.867899477998E+03   -0.78788E-07   -0.24978E-07   570   0.448E-03
   1 F= -.86789948E+03 E0= -.86789948E+03  d E =-.227460E-28
  in kB      -0.89280    -0.92786    -1.19253     0.09167     1.05139     0.05203
  largest force 17.5 meV/Å
point 8
DAV:  14    -0.867899657532E+03    0.27013E-06   -0.18695E-07   570   0.387E-03
   1 F= -.86789966E+03 E0= -.86789966E+03  d E =-.224375E-28
  in kB      -0.88253    -0.93721    -1.17026     0.09380     1.05839     0.05585
  largest force 11.4 meV/Å
point 9
DAV:  14    -0.867899478593E+03   -0.64985E-07   -0.41307E-07   570   0.541E-03
   1 F= -.86789948E+03 E0= -.86789948E+03  d E =-.269760E-28
  in kB      -0.88932    -0.91819    -1.15208     0.09346     1.02433     0.04823
  largest force 14.2 meV/Å
point 10
DAV:  14    -0.867899696833E+03   -0.84303E-07   -0.31569E-07   570   0.488E-03
   1 F= -.86789970E+03 E0= -.86789970E+03  d E =-.272633E-28
  in kB      -0.89358    -0.92754    -1.17066     0.09056     1.04526     0.05395
  largest force 5.0 meV/Å
point 11
DAV:  14    -0.867899696847E+03   -0.24083E-08   -0.41968E-09   570   0.636E-04
   1 F= -.86789970E+03 E0= -.86789970E+03  d E =-.275782E-28
  in kB      -0.89341    -0.92743    -1.17053     0.09058     1.04517     0.05383
  largest force 5.1 meV/Å
```

The last point's cell, positions and forces are:

```
  volume of cell :     1610.54
      direct lattice vectors                 reciprocal lattice vectors
     6.816486800  0.003172400  0.000517600     0.146707679 -0.005804848 -0.024236646
     0.566479200 14.799758600 -0.115671800    -0.000030936  0.067519678 -0.006419741
     2.695583100  1.518052700 15.953143000    -0.000004984  0.000489755  0.062637811

 POSITION                                       TOTAL-FORCE (eV/Angst)
 -----------------------------------------------------------------------------------
      3.93626      7.57766      8.55545        -0.000335     -0.004081      0.002995
      7.33697     16.31126     15.82423         0.001126      0.001432      0.000114
      4.23871     14.97642      8.47995        -0.002261     -0.000430     -0.000216
      7.05397      8.91195     15.88591         0.000673     -0.000531     -0.000891
      4.09349      2.36198      6.10886         0.000064      0.000067     -0.000451
      7.14967      6.68956      9.70122         0.000171     -0.000327     -0.000036
      4.37027      9.75995      6.05623         0.000064      0.000133     -0.000291
      7.44196     14.08950      9.64011         0.000069     -0.000032     -0.000042
      3.44729      2.57646     14.21171        -0.000197     -0.000488      0.000407
      0.88068      6.36912      1.63150         0.000400      0.000397      0.000329
      3.73075      9.97672     14.15541         0.000114     -0.000351      0.000049
      1.16407     13.76836      1.57211         0.000360      0.000109      0.000406
      2.80665      2.80871      4.24000        -0.000350      0.000569      0.000112
      2.64383      2.19004     11.76616        -0.000285     -0.000283      0.000260
      1.68320      6.74619      4.05086         0.000148      0.000154      0.000037
      6.17200     15.92655     13.46371         0.000097     -0.000033      0.000090
      1.75623      1.25835      0.75597        -0.000124      0.000331     -0.000156
      2.81129      2.59087      8.01398         0.000505     -0.000043      0.000126
      5.09759      7.53633      6.15149        -0.000986      0.000220      0.000866
      8.00778      3.83858     14.85212        -0.000204     -0.000126     -0.000103
      5.90855      3.76842      6.06517         0.000102      0.000324     -0.000289
      4.55467      4.84023     13.62926        -0.000153     -0.000167     -0.000108
      6.57425      4.10944      2.14566         0.000054      0.000242      0.000022
      5.22189      5.39683      9.61911        -0.000409      0.000177      0.000019
      3.12342      5.12065      0.94397         0.000096      0.000102      0.000025
      6.38151      8.87831      9.58560         0.000169      0.000120     -0.000016
      1.72807      6.29333      7.91532        -0.000276      0.000252      0.000032
      9.38639      7.70807     15.05339         0.000138     -0.000208      0.000119
      5.25675      0.42480      2.29588         0.000162      0.000298      0.000075
      8.29079      6.17706     11.64228        -0.000241     -0.000300     -0.000258
      3.08485     10.20822      4.18643        -0.000428      0.000142      0.000264
      2.92635      9.58767     11.71021        -0.000118     -0.000420      0.000135
      1.96840     14.14754      3.99061        -0.000075      0.000150     -0.000005
      5.88941      8.52833     13.52385         0.000092     -0.000248     -0.000101
      2.03921      8.65924      0.69973         0.000213      0.000052     -0.000159
      3.08761      9.99225      7.96108        -0.000159      0.001090      0.000068
      5.39173     14.93888      6.08457         0.000283      0.000410     -0.000850
      8.29148     11.23976     14.79499         0.000041     -0.000213      0.000017
      6.18699     11.16448      6.00956        -0.000054      0.000060     -0.000339
      4.83761     12.24022     13.57071        -0.000023      0.000051     -0.000165
      6.85863     11.50842      2.08799         0.000032      0.000154     -0.000071
      5.51348     12.79739      9.55648         0.000407      0.000147     -0.000251
      3.40653     12.51857      0.88475        -0.000035      0.000410     -0.000225
      6.10537      1.47814      9.63934         0.000465      0.000007     -0.000264
      2.02047     13.69472      7.85406         0.000633      0.000220     -0.000187
      9.67007     15.10698     14.99377        -0.000157      0.000086      0.000005
      5.54070      7.82738      2.24051         0.000110      0.000213     -0.000308
      8.57952     13.57594     11.58261         0.000251     -0.000239     -0.000009
      4.36208      5.41333      3.63695         0.000242      0.000161     -0.000294
      6.77973      3.49667     12.21213        -0.000123      0.000066     -0.000018
      4.64466     12.80975      3.57741        -0.000365      0.000012     -0.000295
      7.06363     10.89783     12.15504         0.000079      0.000162     -0.000170
 -----------------------------------------------------------------------------------
    total drift:                               -0.004035     -0.000770     -0.000128
```

Strain 5 is ε₅ = 1.5%.

```
point 1
DAV:  10    -0.867879495831E+03    0.24134E-05   -0.76072E-06   990   0.113E-02
   1 F= -.86787950E+03 E0= -.86787950E+03  d E =-.764105E-38
  in kB      -0.28692    -0.20205    -1.32401    -0.20888     0.31084    -3.75417
  largest force 203.1 meV/Å
point 2
DAV:   9    -0.867900787913E+03   -0.10644E-05   -0.11768E-05  1125   0.131E-02
   1 F= -.86790079E+03 E0= -.86790079E+03  d E =-.538670E-32
  in kB      -0.78315    -0.85454    -0.68538     0.25994    -0.02699    -0.83657
  largest force 14.0 meV/Å
point 3
DAV:   9    -0.867900323332E+03    0.47485E-06   -0.43072E-06   720   0.986E-03
   1 F= -.86790032E+03 E0= -.86790032E+03  d E =-.119899E-29
  in kB      -0.87355    -0.82062    -0.77567     0.28021    -0.00438    -0.94092
  largest force 14.1 meV/Å
point 4
DAV:   8    -0.867900996778E+03    0.23666E-05   -0.39885E-06   705   0.117E-02
   1 F= -.86790100E+03 E0= -.86790100E+03  d E =-.205711E-29
  in kB      -0.82990    -0.84176    -0.77275     0.23848    -0.01466    -0.91967
  largest force 4.8 meV/Å
point 5
DAV:  14    -0.867900906967E+03   -0.24324E-07   -0.25581E-07   570   0.431E-03
   1 F= -.86790091E+03 E0= -.86790091E+03  d E =-.818590E-29
  in kB      -0.86780    -0.81905    -0.82808     0.24987    -0.00227    -0.98541
  largest force 11.7 meV/Å
point 6
DAV:  14    -0.867901025436E+03    0.98953E-09   -0.14784E-07   570   0.260E-03
   1 F= -.86790103E+03 E0= -.86790103E+03  d E =-.730439E-29
  in kB      -0.85963    -0.82347    -0.75991     0.25894    -0.02069    -0.93285
  largest force 9.6 meV/Å
point 7
DAV:  14    -0.867900930511E+03    0.44758E-07   -0.15701E-07   570   0.356E-03
   1 F= -.86790093E+03 E0= -.86790093E+03  d E =-.899134E-29
  in kB      -0.83135    -0.85550    -0.73350     0.26073    -0.02869    -0.88629
  largest force 14.3 meV/Å
point 8
DAV:  14    -0.867901063348E+03   -0.21791E-08   -0.13316E-07   570   0.269E-03
   1 F= -.86790106E+03 E0= -.86790106E+03  d E =-.892610E-29
  in kB      -0.84903    -0.85131    -0.76701     0.25157    -0.01802    -0.90004
  largest force 13.8 meV/Å
point 9
DAV:  14    -0.867900959314E+03   -0.16757E-07   -0.18165E-07   570   0.300E-03
   1 F= -.86790096E+03 E0= -.86790096E+03  d E =-.835985E-29
  in kB      -0.84938    -0.82855    -0.76949     0.24942    -0.01923    -0.91130
  largest force 18.1 meV/Å
point 10
DAV:  14    -0.867901098266E+03    0.78981E-08   -0.12330E-07   570   0.277E-03
   1 F= -.86790110E+03 E0= -.86790110E+03  d E =-.106048E-28
  in kB      -0.84999    -0.84821    -0.74650     0.25245    -0.02475    -0.88838
  largest force 6.1 meV/Å
point 11
DAV:  14    -0.867901058107E+03   -0.31047E-07   -0.13537E-07   570   0.248E-03
   1 F= -.86790106E+03 E0= -.86790106E+03  d E =-.135191E-28
  in kB      -0.84541    -0.84442    -0.75457     0.25427    -0.02458    -0.89705
  largest force 11.2 meV/Å
point 12
DAV:  14    -0.867901103774E+03   -0.41800E-08   -0.10434E-07   570   0.221E-03
   1 F= -.86790110E+03 E0= -.86790110E+03  d E =-.166111E-28
  in kB      -0.84630    -0.84791    -0.75402     0.25407    -0.02316    -0.89219
  largest force 4.2 meV/Å
point 13
DAV:  14    -0.867901104041E+03   -0.18590E-08   -0.56403E-09   540   0.761E-04
   1 F= -.86790110E+03 E0= -.86790110E+03  d E =-.241520E-28
  in kB      -0.84611    -0.84778    -0.75384     0.25413    -0.02309    -0.89224
  largest force 3.8 meV/Å
```

The last point's cell, positions and forces are:

```
  volume of cell :     1610.54
      direct lattice vectors                 reciprocal lattice vectors
     6.816490900  0.003176500  0.051665100     0.146897390 -0.005623072 -0.025294840
     0.566444100 14.799723500 -0.000425300     0.000021011  0.067567827 -0.006926296
     2.815323800  1.637793400 15.985643400    -0.000474767  0.000019971  0.062637699

 POSITION                                       TOTAL-FORCE (eV/Angst)
 -----------------------------------------------------------------------------------
      3.99934      7.61676      8.64932         0.001828      0.000341     -0.000351
      7.45501     16.43159     16.00254         0.003121      0.000782     -0.002058
      4.28247     15.01591      8.64900         0.001915      0.001849     -0.000601
      7.17315      9.03136     16.00168        -0.001079      0.000123      0.001647
      4.12885      2.39449      6.17014        -0.000135     -0.000018      0.000060
      7.23035      6.77828      9.79305        -0.000211      0.000054      0.000017
      4.41225      9.79423      6.16961        -0.000135      0.000046      0.000046
      7.51338     14.17839      9.79317        -0.000255      0.000027     -0.000027
      3.56890      2.69475     14.25309         0.000210     -0.000458     -0.000025
      0.88054      6.37498      1.68765        -0.000511     -0.000523      0.000289
      3.85237     10.09458     14.25216         0.000099     -0.000583      0.000345
      1.16338     13.77489      1.68819        -0.000204     -0.000649     -0.000139
      2.82675      2.82293      4.30693        -0.000137     -0.000089      0.000101
      2.77932      2.29468     11.80635        -0.000099      0.000078      0.000047
      1.67018      6.76451      4.10907        -0.000259      0.000006      0.000022
      6.29627     16.03506     13.64058        -0.000120     -0.000097     -0.000251
      1.75212      1.26694      0.76718        -0.000019     -0.000224     -0.000168
      2.86055      2.63204      8.08287        -0.000086      0.000332      0.000071
      5.14703      7.57521      6.24750        -0.000157      0.000131      0.000116
      8.12303      3.95395     14.92285        -0.000214     -0.000178      0.000009
      5.93279      3.81518      6.13158        -0.000207      0.000085      0.000011
      4.68311      4.95514     13.67528        -0.000135     -0.000032      0.000022
      6.56874      4.11666      2.24528        -0.000152     -0.000167      0.000065
      5.30792      5.47454      9.71502        -0.000172      0.000076      0.000265
      3.12848      5.12655      1.01994        -0.000050     -0.000075      0.000006
      6.46857      8.96521      9.68585        -0.000037      0.000051      0.000019
      1.80083      6.34871      7.95805        -0.000067     -0.000067      0.000014
      9.51284      7.82248     15.19024         0.000002     -0.000049      0.000213
      5.25384      0.44162      2.32683        -0.000289     -0.000166     -0.000367
      8.38879      6.28985     11.73170        -0.000235      0.000134      0.000001
      3.11032     10.22244      4.30623        -0.000104      0.000015      0.000160
      3.06262      9.69479     11.80538         0.000034     -0.000122      0.000212
      1.95321     14.16419      4.10960        -0.000388      0.000024     -0.000203
      6.01316      8.63504     13.63992         0.000026     -0.000007      0.000107
      2.03575      8.66658      0.76613        -0.000289      0.000016      0.000043
      3.14374     10.03219      8.08214        -0.000167      0.000162      0.000068
      5.43015     14.97515      6.24750        -0.000117      0.000102      0.000000
      8.40639     11.35354     14.92217        -0.000228     -0.000178      0.000063
      6.21612     11.21502      6.13143        -0.000193      0.000065     -0.000074
      4.96643     12.35510     13.67472        -0.000099     -0.000158      0.000072
      6.85176     11.51642      2.24540        -0.000245     -0.000053      0.000114
      5.59086     12.87470      9.71507        -0.000040     -0.000155      0.000138
      3.41137     12.52659      1.02019         0.000085      0.000029      0.000047
      6.18542      1.56561      9.68643        -0.000070     -0.000036     -0.000088
      2.08364     13.74832      7.95813         0.000103      0.000006      0.000066
      9.79562     15.22260     15.19085         0.000161     -0.000225      0.000018
      5.53729      7.84127      2.32577        -0.000118      0.000012      0.000136
      8.67170     13.68995     11.73187        -0.000185     -0.000054     -0.000095
      4.35714      5.44002      3.71987        -0.000256      0.000036     -0.000167
      6.90870      3.58994     12.27430        -0.000024     -0.000014      0.000058
      4.64020     12.83987      3.72007        -0.000149     -0.000119     -0.000126
      7.19195     10.98983     12.27360         0.000055     -0.000090      0.000053
 -----------------------------------------------------------------------------------
    total drift:                               -0.014499      0.002348      0.010756
```

Strain 5 reversed is ε₅ = −1.5%.

```
point 1
DAV:  10    -0.867879817029E+03   -0.61751E-06   -0.29874E-06   840   0.888E-03
   1 F= -.86787982E+03 E0= -.86787982E+03  d E =-.950758E-44
  in kB      -0.97804    -1.14090     0.09921     0.18651    -0.28612     3.74351
  largest force 199.9 meV/Å
point 2
DAV:   9    -0.867900574909E+03   -0.19937E-05   -0.73012E-06   975   0.117E-02
   1 F= -.86790057E+03 E0= -.86790057E+03  d E =-.255137E-34
  in kB      -0.50724    -0.55636    -0.57887    -0.28884     0.03994     0.82052
  largest force 20.4 meV/Å
point 3
DAV:   9    -0.867900370284E+03    0.14616E-05   -0.30561E-06   675   0.910E-03
   1 F= -.86790037E+03 E0= -.86790037E+03  d E =-.368464E-31
  in kB      -0.46684    -0.62128    -0.65969    -0.27773     0.04939     0.89288
  largest force 16.4 meV/Å
point 4
DAV:   9    -0.867900810716E+03    0.12730E-05   -0.35648E-06   630   0.128E-02
   1 F= -.86790081E+03 E0= -.86790081E+03  d E =-.871747E-29
  in kB      -0.53810    -0.58182    -0.62363    -0.24050     0.02911     0.92026
  largest force 12.2 meV/Å
point 5
DAV:  14    -0.867900454416E+03   -0.15851E-07   -0.22905E-07   570   0.437E-03
   1 F= -.86790045E+03 E0= -.86790045E+03  d E =-.114765E-27
  in kB      -0.52313    -0.67676    -0.68810    -0.22678     0.05356     1.11865
  largest force 19.4 meV/Å
point 6
DAV:  14    -0.867900928731E+03    0.10401E-07   -0.23745E-07   570   0.449E-03
   1 F= -.86790093E+03 E0= -.86790093E+03  d E =-.411554E-27
  in kB      -0.51970    -0.61021    -0.62268    -0.25543     0.04503     0.95521
  largest force 5.7 meV/Å
point 7
DAV:  14    -0.867900886881E+03   -0.65156E-08   -0.10085E-07   570   0.284E-03
   1 F= -.86790089E+03 E0= -.86790089E+03  d E =-.868513E-27
  in kB      -0.50031    -0.62476    -0.63786    -0.26414     0.05931     0.97849
  largest force 13.1 meV/Å
point 8
DAV:  14    -0.867900966226E+03    0.31265E-07   -0.10547E-07   570   0.262E-03
   1 F= -.86790097E+03 E0= -.86790097E+03  d E =-.868181E-27
  in kB      -0.50497    -0.61610    -0.63350    -0.27400     0.06393     0.94395
  largest force 9.2 meV/Å
point 9
DAV:  14    -0.867900928209E+03   -0.99062E-08   -0.12600E-07   570   0.253E-03
   1 F= -.86790093E+03 E0= -.86790093E+03  d E =-.104156E-26
  in kB      -0.51861    -0.60815    -0.63024    -0.26902     0.05384     0.93402
  largest force 15.3 meV/Å
point 10
DAV:  14    -0.867900975148E+03   -0.81891E-08   -0.10093E-07   570   0.220E-03
   1 F= -.86790098E+03 E0= -.86790098E+03  d E =-.120758E-26
  in kB      -0.51424    -0.61306    -0.63323    -0.26634     0.05849     0.94582
  largest force 8.5 meV/Å
point 11
DAV:  14    -0.867900912195E+03   -0.13220E-07   -0.10393E-07   570   0.238E-03
   1 F= -.86790091E+03 E0= -.86790091E+03  d E =-.115813E-26
  in kB      -0.49725    -0.60893    -0.63169    -0.27178     0.06325     0.93577
  largest force 15.6 meV/Å
point 12
DAV:  14    -0.867900983999E+03   -0.13533E-07   -0.99972E-08   570   0.220E-03
   1 F= -.86790098E+03 E0= -.86790098E+03  d E =-.120245E-26
  in kB      -0.50802    -0.61062    -0.63344    -0.27159     0.06343     0.92965
  largest force 4.5 meV/Å
point 13
DAV:  14    -0.867900983967E+03   -0.14115E-08   -0.45492E-09   570   0.625E-04
   1 F= -.86790098E+03 E0= -.86790098E+03  d E =-.120578E-26
  in kB      -0.50806    -0.61056    -0.63345    -0.27162     0.06345     0.92968
  largest force 4.8 meV/Å
```

The last point's cell, positions and forces are:

```
  volume of cell :     1610.54
      direct lattice vectors                 reciprocal lattice vectors
     6.816482700  0.003176500 -0.050582300     0.146534474 -0.005623073 -0.023094101
     0.566514300 14.799723500 -0.008922500    -0.000082887  0.067567827 -0.006926760
     2.575842400  1.637793400 15.945209600     0.000464799  0.000019971  0.062637624

 POSITION                                       TOTAL-FORCE (eV/Angst)
 -----------------------------------------------------------------------------------
      3.86816      7.64530      8.58499        -0.001240     -0.001821     -0.000665
      7.21692     16.43319     15.89378         0.001268      0.003748      0.000262
      4.15051     15.04387      8.57855        -0.000830      0.000666      0.001943
      6.93422      9.03291     15.89823        -0.000222      0.004769      0.000205
      4.05847      2.38350      6.08855         0.000244     -0.000252     -0.000280
      7.06722      6.77923      9.70755        -0.000153     -0.000243      0.000107
      4.34176      9.78321      6.08418         0.000162     -0.000379     -0.000182
      7.34990     14.17945      9.70302        -0.000129     -0.000202      0.000075
      3.32996      2.69808     14.19990         0.000125      0.000198      0.000143
      0.88404      6.37110      1.67419        -0.000301      0.000222      0.000029
      3.61398     10.09808     14.19495        -0.000502      0.000141      0.000083
      1.16623     13.77098      1.67036         0.000596      0.000540     -0.000113
      2.81226      2.81917      4.19189         0.000194     -0.000257      0.000073
      2.52110      2.32188     11.75417         0.000029     -0.000355     -0.000002
      1.69294      6.74197      4.09294        -0.000001     -0.000122      0.000046
      6.04718     16.04276     13.54568        -0.000048     -0.000236      0.000064
      1.76089      1.26097      0.74901        -0.000104      0.000159     -0.000135
      2.73838      2.64878      7.96340        -0.000087     -0.000409      0.000088
      5.04919      7.55639      6.19122         0.000255     -0.000168     -0.000166
      7.89685      3.95769     14.81353        -0.000156     -0.000041     -0.000054
      5.88458      3.77877      6.07295        -0.000036     -0.000229     -0.000183
      4.44428      4.96059     13.62480        -0.000138     -0.000042     -0.000206
      6.57311      4.11327      2.13611         0.000099     -0.000127     -0.000014
      5.14751      5.46814      9.61540         0.000161     -0.000405     -0.000115
      3.12141      5.12560      0.96502         0.000060     -0.000026      0.000023
      6.28740      8.96157      9.59747        -0.000043     -0.000300     -0.000071
      1.65116      6.36454      7.98282         0.000266     -0.000400     -0.000205
      9.26703      7.82977     15.04125        -0.000112     -0.000154      0.000285
      5.26854      0.43569      2.25136         0.000188     -0.000016      0.000125
      8.18610      6.28713     11.66330        -0.000218     -0.000202     -0.000099
      3.09537     10.21862      4.18756         0.000234     -0.000224     -0.000067
      2.80502      9.72177     11.74920        -0.000061     -0.000420      0.000139
      1.97526     14.14190      4.08905         0.000105     -0.000004     -0.000204
      5.76459      8.64289     13.54979        -0.000151     -0.000169      0.000248
      2.04493      8.66100      0.74406        -0.000259      0.000063      0.000009
      3.02175     10.04901      7.95905        -0.000056     -0.000464      0.000011
      5.33237     14.95632      6.18639         0.000369     -0.000254     -0.000215
      8.18080     11.35755     14.80856        -0.000343      0.000062     -0.000013
      6.16765     11.17874      6.06850         0.000050     -0.000212     -0.000251
      4.72814     12.36064     13.61982        -0.000252     -0.000170     -0.000131
      6.85548     11.51303      2.13210         0.000284      0.000031     -0.000165
      5.43013     12.86841      9.61099         0.000170     -0.000487      0.000036
      3.40361     12.52549      0.96103         0.000416      0.000116     -0.000269
      6.00410      1.56215      9.60191        -0.000031     -0.000451     -0.000040
      1.93331     13.76401      7.97798         0.000342     -0.000369     -0.000203
      9.54951     15.22951     15.03726         0.000037     -0.000041      0.000056
      5.55275      7.83545      2.24654        -0.000039      0.000010      0.000273
      8.46910     13.68728     11.65860        -0.000138     -0.000315      0.000003
      4.37655      5.42428      3.64573        -0.000007     -0.000106     -0.000004
      6.65296      3.61252     12.18531        -0.000021     -0.000305     -0.000211
      4.65882     12.82407      3.64147        -0.000045     -0.000175      0.000021
      6.93680     11.01242     12.18052         0.000071     -0.000173     -0.000086
 -----------------------------------------------------------------------------------
    total drift:                                0.000407     -0.001652      0.013452
```

Strain 6 is ε₆ = 1.5%.

```
point 1
DAV:  12    -0.867879482557E+03    0.34643E-06   -0.83826E-07   720   0.592E-03
   1 F= -.86787948E+03 E0= -.86787948E+03  d E =-.542101E-46
  in kB      -0.24945    -1.11079    -0.31672    -3.77958     0.48825    -0.23918
  largest force 169.5 meV/Å
point 2
DAV:  10    -0.867901530354E+03   -0.70058E-06   -0.16146E-06   735   0.104E-02
   1 F= -.86790153E+03 E0= -.86790153E+03  d E =-.153389E-35
  in kB      -0.28087    -0.73141    -0.62776    -0.65416    -0.06311     0.25398
  largest force 15.6 meV/Å
point 3
DAV:   8    -0.867901498641E+03   -0.14310E-05   -0.31576E-06   690   0.888E-03
   1 F= -.86790150E+03 E0= -.86790150E+03  d E =-.392533E-33
  in kB      -0.37517    -0.79779    -0.60601    -0.79295    -0.09617     0.27862
  largest force 20.3 meV/Å
point 4
DAV:   7    -0.867901834879E+03    0.10324E-05   -0.13069E-06   705   0.803E-03
   1 F= -.86790183E+03 E0= -.86790183E+03  d E =-.560879E-32
  in kB      -0.39224    -0.81441    -0.57476    -0.85001    -0.09564     0.26656
  largest force 10.7 meV/Å
point 5
DAV:  14    -0.867901564752E+03   -0.12571E-06   -0.24048E-07   570   0.422E-03
   1 F= -.86790156E+03 E0= -.86790156E+03  d E =-.154381E-30
  in kB      -0.38643    -0.80794    -0.58633    -0.83651    -0.07611     0.25443
  largest force 27.0 meV/Å
point 6
DAV:  14    -0.867901885725E+03    0.29228E-06   -0.31372E-07   570   0.447E-03
   1 F= -.86790189E+03 E0= -.86790189E+03  d E =-.184548E-30
  in kB      -0.37499    -0.79081    -0.58343    -0.80983    -0.08983     0.26487
  largest force 4.6 meV/Å
point 7
DAV:  14    -0.867901879630E+03   -0.20715E-07   -0.13221E-07   570   0.250E-03
   1 F= -.86790188E+03 E0= -.86790188E+03  d E =-.446567E-30
  in kB      -0.36255    -0.78256    -0.58828    -0.77656    -0.08811     0.26278
  largest force 7.4 meV/Å
point 8
DAV:  14    -0.867901894776E+03   -0.83346E-08   -0.64975E-08   570   0.169E-03
   1 F= -.86790189E+03 E0= -.86790189E+03  d E =-.474615E-30
  in kB      -0.37470    -0.80167    -0.59112    -0.80003    -0.08724     0.26018
  largest force 8.5 meV/Å
point 9
DAV:  14    -0.867901906086E+03   -0.10110E-07   -0.85927E-08   570   0.207E-03
   1 F= -.86790191E+03 E0= -.86790191E+03  d E =-.439268E-30
  in kB      -0.38785    -0.79885    -0.58875    -0.80950    -0.09441     0.25947
  largest force 7.2 meV/Å
point 10
DAV:  14    -0.867901913015E+03   -0.80945E-08   -0.67854E-08   570   0.186E-03
   1 F= -.86790191E+03 E0= -.86790191E+03  d E =-.572391E-30
  in kB      -0.38939    -0.79532    -0.59433    -0.80211    -0.09644     0.25891
  largest force 8.0 meV/Å
point 11
DAV:  14    -0.867901873288E+03   -0.67626E-07   -0.22472E-07   570   0.380E-03
   1 F= -.86790187E+03 E0= -.86790187E+03  d E =-.814494E-30
  in kB      -0.37844    -0.79028    -0.59144    -0.79238    -0.09274     0.25951
  largest force 13.2 meV/Å
point 12
DAV:  14    -0.867901899688E+03   -0.75379E-08   -0.10863E-07   570   0.264E-03
   1 F= -.86790190E+03 E0= -.86790190E+03  d E =-.727990E-30
  in kB      -0.36663    -0.79247    -0.59231    -0.79306    -0.08420     0.26566
  largest force 11.2 meV/Å
point 13
DAV:  14    -0.867901875582E+03   -0.24953E-07   -0.12954E-07   570   0.256E-03
   1 F= -.86790188E+03 E0= -.86790188E+03  d E =-.731774E-30
  in kB      -0.39465    -0.79927    -0.59455    -0.81181    -0.09871     0.25899
  largest force 10.9 meV/Å
point 14
DAV:  14    -0.867901886996E+03    0.26397E-07   -0.14122E-07   570   0.256E-03
   1 F= -.86790189E+03 E0= -.86790189E+03  d E =-.635992E-30
  in kB      -0.38641    -0.80363    -0.59649    -0.79986    -0.09230     0.25903
  largest force 10.2 meV/Å
point 15
DAV:  14    -0.867901891851E+03   -0.14792E-07   -0.96737E-08   540   0.245E-03
   1 F= -.86790189E+03 E0= -.86790189E+03  d E =-.817406E-30
  in kB      -0.36893    -0.78619    -0.58779    -0.78712    -0.09074     0.26337
  largest force 13.0 meV/Å
point 16
DAV:  14    -0.867901935058E+03   -0.91313E-08   -0.12054E-07   525   0.224E-03
   1 F= -.86790194E+03 E0= -.86790194E+03  d E =-.731233E-30
  in kB      -0.38231    -0.79359    -0.59052    -0.79740    -0.09282     0.25933
  largest force 5.1 meV/Å
point 17
DAV:  14    -0.867901935120E+03   -0.48058E-08   -0.54214E-09   525   0.724E-04
   1 F= -.86790194E+03 E0= -.86790194E+03  d E =-.734116E-30
  in kB      -0.38223    -0.79350    -0.59056    -0.79736    -0.09279     0.25935
  largest force 5.0 meV/Å
```

The last point's cell, positions and forces are:

```
  volume of cell :     1610.54
      direct lattice vectors                 reciprocal lattice vectors
     6.816510600  0.054300200  0.000541400     0.146758108 -0.006723759 -0.024193110
     0.677477100 14.803972100 -0.004673900    -0.000537726  0.067571860 -0.006926138
     2.707866600  1.658010300 15.965426500    -0.000005134  0.000020010  0.062634138

 POSITION                                       TOTAL-FORCE (eV/Angst)
 -----------------------------------------------------------------------------------
      3.98115      7.66922      8.60437        -0.000083      0.000344     -0.000407
      7.45812     16.47928     15.94963         0.001785      0.001348     -0.001748
      4.32056     15.07120      8.60118        -0.001737      0.000212      0.000116
      7.12075      9.07946     15.95174        -0.003628     -0.002447     -0.002326
      4.11128      2.42588      6.13289         0.000118      0.000036      0.000082
      7.20238      6.83270      9.74715         0.000052      0.000102      0.000066
      4.44958      9.82783      6.13081         0.000144      0.000048      0.000024
      7.54156     14.23456      9.74469         0.000044      0.000118      0.000032
      3.46326      2.71298     14.22393         0.000036     -0.000597      0.000133
      0.93582      6.38381      1.68528         0.000071     -0.000110     -0.000232
      3.80206     10.11436     14.22206        -0.000055      0.000503     -0.000095
      1.27476     13.78620      1.68236        -0.000516     -0.000280      0.000543
      2.84789      2.86635      4.24900         0.000089      0.000111      0.000098
      2.66216      2.29735     11.78245         0.000033     -0.000051      0.000146
      1.73631      6.79222      4.10080         0.000083      0.000073     -0.000051
      6.30813     16.07815     13.59391         0.000169     -0.000034      0.000083
      1.75170      1.27230      0.75514         0.000004     -0.000091      0.000153
      2.80771      2.67556      8.02154         0.000292      0.000096      0.000128
      5.15904      7.60089      6.22038         0.000266      0.000055     -0.000028
      8.02020      4.01518     14.86681         0.000006     -0.000162      0.000178
      5.93459      3.82367      6.11426         0.000121     -0.000019     -0.000061
      4.56572      4.97966     13.64226         0.000013     -0.000133      0.000232
      6.63606      4.17200      2.20284         0.000188      0.000070      0.000085
      5.27997      5.52547      9.65625         0.000191     -0.000049      0.000103
      3.18337      5.14437      0.99761         0.000056      0.000024      0.000040
      6.43604      9.01862      9.64777         0.000194     -0.000087      0.000189
      1.78008      6.38210      7.96206         0.000183      0.000035      0.000053
      9.46331      7.89463     15.12091         0.000083      0.000126      0.000036
      5.24936      0.48141      2.28838         0.000035     -0.000034     -0.000030
      8.33483      6.32261     11.69130         0.000164     -0.000061      0.000231
      3.18635     10.26844      4.24682         0.000048      0.000064      0.000207
      3.00070      9.69880     11.78060         0.000069      0.000192      0.000104
      2.07554     14.19452      4.09782        -0.000014      0.000071      0.000118
      5.96963      8.67610     13.59666        -0.000002      0.000086      0.000095
      2.09023      8.67403      0.75320         0.000045      0.000062      0.000043
      3.14611     10.07775      8.01951         0.000315      0.000086      0.000125
      5.49857     15.00298      6.21750         0.000033      0.000084      0.000154
      8.35895     11.41704     14.86474         0.000059      0.000036      0.000108
      6.27313     11.22536      6.11184         0.000052      0.000031      0.000028
      4.90427     12.38118     13.64018         0.000107      0.000120      0.000064
      6.97518     11.57428      2.20010        -0.000038     -0.000097      0.000191
      5.61912     12.92736      9.65378         0.000112      0.000167      0.000065
      3.52226     12.54618      0.99488        -0.000059     -0.000177      0.000198
      6.09767      1.61647      9.64986         0.000173      0.000047      0.000178
      2.11924     13.78396      7.95955         0.000167      0.000154      0.000147
      9.80223     15.29693     15.11810         0.000044     -0.000091      0.000054
      5.58816      7.88357      2.28650        -0.000032     -0.000012     -0.000149
      8.67387     13.72445     11.68892         0.000155      0.000020      0.000195
      4.41815      5.46973      3.68675         0.000162     -0.000016      0.000062
      6.79741      3.64587     12.22832         0.000008     -0.000003      0.000057
      4.75723     12.87154      3.68422         0.000114      0.000005      0.000075
      7.13605     11.04782     12.22608         0.000081      0.000025      0.000106
 -----------------------------------------------------------------------------------
    total drift:                               -0.006287      0.006657     -0.006424
```

Strain 6 reversed is ε₆ = −1.5%.

```
point 1
DAV:  12    -0.867878754058E+03    0.24714E-06   -0.82041E-07   750   0.571E-03
   1 F= -.86787875E+03 E0= -.86787875E+03  d E =-.207187E-34
  in kB      -0.95221    -0.03481    -1.05204     3.82271    -0.48028     0.15892
  largest force 179.9 meV/Å
point 2
DAV:   9    -0.867900590669E+03   -0.25320E-05   -0.20662E-05  1320   0.160E-02
   1 F= -.86790059E+03 E0= -.86790059E+03  d E =-.909571E-27
  in kB      -0.97428    -0.48727    -0.78441     0.62741     0.11849    -0.24026
  largest force 22.4 meV/Å
point 3
DAV:   9    -0.867900753289E+03    0.16737E-05   -0.31986E-06   750   0.882E-03
   1 F= -.86790075E+03 E0= -.86790075E+03  d E =-.512873E-26
  in kB      -0.99282    -0.50355    -0.66943     0.71378     0.08844    -0.31303
  largest force 21.5 meV/Å
point 4
DAV:   8    -0.867900895842E+03    0.23713E-05   -0.96734E-06   960   0.124E-02
   1 F= -.86790090E+03 E0= -.86790090E+03  d E =-.901984E-26
  in kB      -1.02169    -0.54796    -0.71835     0.86381     0.07428    -0.23562
  largest force 22.6 meV/Å
point 5
DAV:  14    -0.867901132132E+03   -0.53478E-08   -0.39208E-07   570   0.477E-03
   1 F= -.86790113E+03 E0= -.86790113E+03  d E =-.307746E-25
  in kB      -1.01953    -0.51259    -0.74119     0.86779     0.07231    -0.21401
  largest force 17.3 meV/Å
point 6
DAV:  14    -0.867900961478E+03    0.87573E-07   -0.44844E-07   570   0.510E-03
   1 F= -.86790096E+03 E0= -.86790096E+03  d E =-.467157E-25
  in kB      -1.01097    -0.48685    -0.73832     0.82894     0.06646    -0.23143
  largest force 15.2 meV/Å
point 7
DAV:  14    -0.867901408499E+03   -0.23261E-07   -0.49503E-07   570   0.565E-03
   1 F= -.86790141E+03 E0= -.86790141E+03  d E =-.333687E-25
  in kB      -1.01212    -0.51358    -0.71731     0.80552     0.08475    -0.22859
  largest force 16.9 meV/Å
point 8
DAV:  14    -0.867901273360E+03   -0.34697E-06   -0.22473E-07   570   0.378E-03
   1 F= -.86790127E+03 E0= -.86790127E+03  d E =-.372779E-25
  in kB      -1.01288    -0.51190    -0.69534     0.72138     0.09457    -0.25317
  largest force 26.8 meV/Å
point 9
DAV:  14    -0.867901536026E+03    0.30867E-06   -0.11406E-07   570   0.294E-03
   1 F= -.86790154E+03 E0= -.86790154E+03  d E =-.293396E-25
  in kB      -1.01771    -0.51752    -0.71511     0.78685     0.08216    -0.23806
  largest force 11.5 meV/Å
point 10
DAV:  14    -0.867901331293E+03    0.12834E-06   -0.14230E-07   570   0.330E-03
   1 F= -.86790133E+03 E0= -.86790133E+03  d E =-.232410E-25
  in kB      -1.01579    -0.52073    -0.72551     0.83989     0.07500    -0.22087
  largest force 24.9 meV/Å
point 11
DAV:  14    -0.867901564660E+03   -0.15239E-07   -0.19569E-07   570   0.356E-03
   1 F= -.86790156E+03 E0= -.86790156E+03  d E =-.290849E-25
  in kB      -1.01456    -0.51555    -0.71162     0.80311     0.08271    -0.23470
  largest force 4.2 meV/Å
point 12
DAV:  14    -0.867901564677E+03   -0.14770E-08   -0.46148E-09   570   0.674E-04
   1 F= -.86790156E+03 E0= -.86790156E+03  d E =-.290739E-25
  in kB      -1.01454    -0.51541    -0.71150     0.80307     0.08272    -0.23471
  largest force 4.5 meV/Å
```

The last point's cell, positions and forces are:

```
  volume of cell :     1610.54
      direct lattice vectors                 reciprocal lattice vectors
     6.816463000 -0.047947200  0.000541400     0.146673756 -0.004523020 -0.024193109
     0.455481300 14.795474900 -0.004673900     0.000475849  0.067571396 -0.006926138
     2.683299600  1.617576500 15.965426500    -0.000004835  0.000019935  0.062634138

 POSITION                                       TOTAL-FORCE (eV/Angst)
 -----------------------------------------------------------------------------------
      3.90599      7.60440      8.61670         0.000838      0.003065      0.003217
      7.20975     16.38093     15.94545        -0.001176     -0.001574      0.003113
      4.13377     15.00188      8.61745        -0.000291      0.003357      0.000664
      6.98236      8.98243     15.94905         0.000704      0.000291      0.000783
      4.07789      2.35613      6.12355        -0.000087      0.000018     -0.000196
      7.10310      6.72478      9.75519        -0.000234     -0.000233     -0.000011
      4.30630      9.75464      6.11994        -0.000034     -0.000036     -0.000071
      7.33049     14.12179      9.75363         0.000051     -0.000277     -0.000182
      3.43132      2.67567     14.22798         0.000592     -0.000264     -0.000085
      0.82387      6.36088      1.68020        -0.000435      0.000207     -0.000301
      3.65975     10.07234     14.22620         0.000175      0.000502     -0.000257
      1.05118     13.75967      1.67725        -0.000297     -0.000151     -0.000185
      2.78826      2.77670      4.25018         0.000041     -0.000094     -0.000348
      2.63362      2.31564     11.77721         0.000317     -0.000181     -0.000311
      1.62134      6.71562      4.10480        -0.000201     -0.000264     -0.000054
      6.03088     15.99647     13.59070         0.000341      0.000120      0.000346
      1.75763      1.25373      0.76007        -0.000255     -0.000216      0.000047
      2.79527      2.60936      8.02437         0.000031     -0.000232     -0.000373
      5.04378      7.53651      6.21258         0.000390     -0.000455     -0.000424
      7.99533      3.89204     14.86977        -0.000410      0.000011     -0.000144
      5.88410      3.77477      6.08763        -0.000259     -0.000339     -0.000323
      4.55705      4.93211     13.65744        -0.000155     -0.000318      0.000066
      6.50038      4.05735      2.18326         0.000265     -0.000095     -0.000412
      5.18229      5.41923      9.67140         0.000282     -0.000589      0.000019
      3.06115      5.10586      0.99057         0.000271      0.000337     -0.000479
      6.32615      8.90830      9.63432        -0.000109     -0.000245     -0.000440
      1.68371      6.33524      7.98300         0.000052     -0.000570     -0.000465
      9.31200      7.75302     15.11418        -0.000139      0.000690     -0.000200
      5.26894      0.39593      2.28823        -0.000194      0.000132      0.000529
      8.24078      6.25057     11.70828        -0.000138     -0.000284      0.000167
      3.01662     10.17476      4.24653        -0.000051     -0.000160     -0.000102
      2.86219      9.71283     11.77530         0.000354      0.000147     -0.000344
      1.84853     14.11368      4.10198        -0.000287     -0.000211     -0.000040
      5.80388      8.59778     13.59380         0.000333      0.000077      0.000161
      1.98585      8.65042      0.75840        -0.000264      0.000208      0.000039
      3.02358     10.00765      8.02074         0.000022     -0.000547     -0.000191
      5.27038     14.93343      6.21125         0.000391     -0.000323     -0.000454
      8.22375     11.28869     14.86816        -0.000280      0.000423     -0.000088
      6.11237     11.17333      6.08408        -0.000265     -0.000234     -0.000176
      4.78538     12.32894     13.65607        -0.000217      0.000147     -0.000103
      6.72784     11.45595      2.17984         0.000086     -0.000341     -0.000272
      5.40986     12.81603      9.66997         0.000316     -0.000565     -0.000151
      3.28858     12.50487      0.98740         0.000062     -0.000044     -0.000345
      6.09760      1.50975      9.63722        -0.000278     -0.000324     -0.000364
      1.91121     13.73267      7.98149         0.000544     -0.000303     -0.000180
      9.53915     15.15182     15.11123         0.000110      0.000202     -0.000220
      5.49712      7.79266      2.28657        -0.000139      0.000221      0.000285
      8.46834     13.64800     11.70671        -0.000133     -0.000038      0.000159
      4.31001      5.39640      3.68057        -0.000154     -0.000260     -0.000503
      6.76029      3.55569     12.23097         0.000081     -0.000203      0.000015
      4.53757     12.79511      3.67727        -0.000214     -0.000250     -0.000034
      6.98867     10.95248     12.22953         0.000048      0.000068     -0.000778
 -----------------------------------------------------------------------------------
    total drift:                                0.005290      0.015496      0.003441
```

### From the stresses to their changes

With a finite basis, VASP's normal stresses carry an offset, which its energies don't, and which falls as one over the volume. It can be read from any strain that changes the volume, provided that both its cells settled and stayed in the same state. Between the two signs, Simpson's rule gives the work per volume as (σ₊ + 4σ₀ + σ₋)·ε/3, and the excess of that over the rise in energy per volume, divided by the change in relative volume, is the offset.

| strain | work (MPa) | rise in energy (MPa) | change in relative volume | offset (GPa) |
| --- | --- | --- | --- | --- |
| 1 | 1.36 | -0.17 | 0.020 | 0.076 |
| 2 | 1.31 | -0.22 | 0.020 | 0.076 |
| 3 | 1.31 | -0.25 | 0.020 | 0.078 |

Their median, 0.076 GPa, times the unstrained volume over the cell's own, is taken off every normal stress from here on. The values span 0.002 GPa. That leaves the unstrained cell with a stress of -0.004 -0.006 -0.004 -0.001 0.002 -0.001 GPa.

Strain 1. Less the offset, the relaxed stress is 0.255 0.061 0.062 -0.013 0.009 -0.021 GPa, and the opposite strain's -0.291 -0.075 -0.082 0.012 -0.011 0.024. Half their difference is 0.273 0.068 0.072 -0.013 0.010 -0.022 GPa. From the first points, with the atoms clamped, it is 0.639 0.268 0.267 0.014 -0.023 -0.023 GPa. The atoms relaxed away from where the strain put them. Taking half the difference between the two signs, the root mean square and the largest shift of each element are, in mÅ: Li 17.4 and 28.5; Al 9.4 and 13.1; Sc 2.1 and 2.4; Br 15.5 and 26.0; Pb 17.2 and 18.6.

Strain 2. Less the offset, the relaxed stress is 0.059 0.182 0.076 -0.014 0.009 0.006 GPa, and the opposite strain's -0.075 -0.226 -0.096 0.014 -0.008 -0.010. Half their difference is 0.067 0.204 0.086 -0.014 0.008 0.008 GPa. From the first points, with the atoms clamped, it is 0.268 0.708 0.168 -0.045 -0.032 0.036 GPa. The atoms relaxed away from where the strain put them. Taking half the difference between the two signs, the root mean square and the largest shift of each element are, in mÅ: Li 16.8 and 23.8; Al 12.8 and 14.2; Sc 4.7 and 6.8; Br 19.7 and 30.0; Pb 5.7 and 6.7.

Strain 3. Less the offset, the relaxed stress is 0.066 0.076 0.221 -0.031 0.003 -0.005 GPa, and the opposite strain's -0.082 -0.097 -0.270 0.032 -0.003 0.006. Half their difference is 0.074 0.086 0.246 -0.032 0.003 -0.006 GPa. From the first points, with the atoms clamped, it is 0.267 0.167 0.711 -0.001 0.047 -0.024 GPa. The atoms relaxed away from where the strain put them. Taking half the difference between the two signs, the root mean square and the largest shift of each element are, in mÅ: Li 21.2 and 30.6; Al 11.4 and 13.3; Sc 9.5 and 10.7; Br 18.5 and 31.0; Pb 16.0 and 18.6.

Strain 4. Less the offset, the relaxed stress is -0.023 -0.030 -0.057 0.107 0.004 0.010 GPa, and the opposite strain's 0.013 0.016 0.041 -0.105 -0.005 -0.009. Half their difference is -0.018 -0.023 -0.049 0.106 0.005 0.009 GPa. From the first points, with the atoms clamped, it is 0.021 -0.068 -0.002 0.221 -0.030 -0.048 GPa. The atoms relaxed away from where the strain put them. Taking half the difference between the two signs, the root mean square and the largest shift of each element are, in mÅ: Li 10.7 and 19.4; Al 17.8 and 18.2; Sc 11.7 and 13.4; Br 19.3 and 32.1; Pb 12.8 and 15.2.

Strain 5. Less the offset, the relaxed stress is 0.008 0.008 -0.001 0.002 0.089 -0.025 GPa, and the opposite strain's -0.026 -0.015 -0.013 -0.006 -0.093 0.027. Half their difference is 0.017 0.012 0.006 0.004 0.091 -0.026 GPa. From the first points, with the atoms clamped, it is -0.035 -0.047 0.071 -0.030 0.375 0.020 GPa. The atoms relaxed away from where the strain put them. Taking half the difference between the two signs, the root mean square and the largest shift of each element are, in mÅ: Li 10.3 and 14.5; Al 14.7 and 15.7; Sc 13.6 and 14.5; Br 27.0 and 44.0; Pb 38.2 and 38.4.

Strain 6. Less the offset, the relaxed stress is -0.038 0.003 -0.017 0.009 -0.026 0.080 GPa, and the opposite strain's 0.025 -0.025 -0.005 -0.008 0.023 -0.080. Half their difference is -0.032 0.014 -0.006 0.009 -0.025 0.080 GPa. From the first points, with the atoms clamped, it is -0.035 0.054 -0.037 -0.048 0.020 0.380 GPa. The atoms relaxed away from where the strain put them. Taking half the difference between the two signs, the root mean square and the largest shift of each element are, in mÅ: Li 15.4 and 21.3; Al 5.6 and 6.8; Sc 9.3 and 10.0; Br 22.9 and 39.4; Pb 12.5 and 14.4.

### Checks

The energies give a second estimate of each strain's stiffness, ε·Cε/|ε|², which owes nothing to the stresses. It can be much noisier, since the number of plane waves changes in steps with the cell, and so is only a check against gross errors. The sag is the work done on a cell, by the trapezoid rule, less its rise in energy, as a mean over the two signs. It is near zero if the response is linear, and large if the atoms or electrons fell into another state.

| strain | stiffness from the stresses (GPa) | from the energies (GPa) | mean sag (meV/atom) | largest shift of an atom (mÅ) | largest stress that the fit misses (GPa) |
| --- | --- | --- | --- | --- | --- |
| 1 | 27.3 | 27.8 | -0.004 | 52.9 | 0.001 |
| 2 | 20.4 | 21.3 | -0.009 | 32.3 | 0.001 |
| 3 | 24.6 | 25.3 | -0.007 | 42.4 | 0.001 |
| 4 | 7.1 | 7.4 | -0.007 | 33.9 | 0.001 |
| 5 | 6.1 | 6.2 | -0.003 | 46.7 | 0.001 |
| 6 | 5.3 | 5.6 | -0.005 | 41.7 | 0.001 |

To test the k-mesh, strain 1's relaxed cells were calculated again on a 4×2×2 mesh, without relaxing further. Less the offset, the stress came out, in GPa, as:

```
strain 1          0.2619 0.0693 0.0668 -0.0107 0.0073 -0.0192
strain 1 reversed -0.2847 -0.0647 -0.0781 0.0146 -0.0129 0.0254
```

Divided by the strain's smallest component, 1%, the change in half their difference moves a constant by at most 0.10 GPa.

To test the strain's size, strain 6 was repeated at half of it.

For ε₆ = 0.75%, the points were:

```
point 1
DAV:  12    -0.867900972605E+03    0.27132E-07   -0.66766E-07   765   0.622E-03
   1 F= -.86790097E+03 E0= -.86790097E+03  d E =-.117952E-43
  in kB      -0.52198    -0.94358    -0.53090    -1.89026     0.24733    -0.12130
  largest force 86.6 meV/Å
point 2
DAV:   8    -0.867906390709E+03    0.12306E-06   -0.14930E-05  1110   0.104E-02
   1 F= -.86790639E+03 E0= -.86790639E+03  d E =-.402703E-41
  in kB      -0.52714    -0.74417    -0.67568    -0.32660    -0.03190     0.12359
  largest force 11.6 meV/Å
point 3
DAV:   7    -0.867906280977E+03    0.16936E-05   -0.11235E-05  1095   0.155E-02
   1 F= -.86790628E+03 E0= -.86790628E+03  d E =-.150986E-38
  in kB      -0.56346    -0.76503    -0.70679    -0.45389    -0.02915     0.14629
  largest force 13.3 meV/Å
point 4
DAV:   7    -0.867906448397E+03    0.78976E-06   -0.24061E-06   765   0.874E-03
   1 F= -.86790645E+03 E0= -.86790645E+03  d E =-.203200E-36
  in kB      -0.55182    -0.79016    -0.69965    -0.48375    -0.02408     0.12621
  largest force 10.0 meV/Å
point 5
DAV:  14    -0.867906502800E+03    0.22097E-07   -0.10309E-07   570   0.304E-03
   1 F= -.86790650E+03 E0= -.86790650E+03  d E =-.675383E-32
  in kB      -0.55245    -0.76152    -0.67005    -0.42287    -0.03334     0.11855
  largest force 14.9 meV/Å
point 6
DAV:  14    -0.867906502324E+03    0.15752E-07   -0.11517E-07   570   0.233E-03
   1 F= -.86790650E+03 E0= -.86790650E+03  d E =-.102007E-29
  in kB      -0.57348    -0.76413    -0.68017    -0.40849    -0.03856     0.12585
  largest force 17.8 meV/Å
point 7
DAV:  14    -0.867906440839E+03    0.38205E-06   -0.21212E-07   570   0.460E-03
   1 F= -.86790644E+03 E0= -.86790644E+03  d E =-.601602E-29
  in kB      -0.55146    -0.78250    -0.68862    -0.40922    -0.03388     0.13223
  largest force 12.5 meV/Å
point 8
DAV:  14    -0.867906483077E+03    0.67230E-08   -0.97173E-08   570   0.314E-03
   1 F= -.86790648E+03 E0= -.86790648E+03  d E =-.127253E-28
  in kB      -0.55793    -0.76741    -0.67595    -0.41336    -0.04158     0.11357
  largest force 12.6 meV/Å
point 9
DAV:  14    -0.867906479956E+03   -0.14450E-07   -0.16239E-07   540   0.352E-03
   1 F= -.86790648E+03 E0= -.86790648E+03  d E =-.122097E-28
  in kB      -0.54900    -0.76105    -0.65999    -0.40633    -0.03998     0.11826
  largest force 9.7 meV/Å
point 10
DAV:  14    -0.867906522829E+03   -0.14232E-07   -0.14024E-07   570   0.265E-03
   1 F= -.86790652E+03 E0= -.86790652E+03  d E =-.147006E-28
  in kB      -0.55362    -0.77183    -0.67367    -0.40207    -0.03647     0.12794
  largest force 7.8 meV/Å
point 11
DAV:  14    -0.867906536709E+03   -0.94587E-08   -0.90295E-08   570   0.216E-03
   1 F= -.86790654E+03 E0= -.86790654E+03  d E =-.143061E-28
  in kB      -0.55807    -0.77066    -0.67712    -0.40579    -0.03983     0.12450
  largest force 8.7 meV/Å
point 12
DAV:  14    -0.867906544036E+03    0.45002E-08   -0.92524E-08   570   0.213E-03
   1 F= -.86790654E+03 E0= -.86790654E+03  d E =-.171472E-28
  in kB      -0.56364    -0.77187    -0.67920    -0.41483    -0.04335     0.12380
  largest force 9.5 meV/Å
point 13
DAV:  14    -0.867906551591E+03   -0.30668E-08   -0.87915E-08   570   0.210E-03
   1 F= -.86790655E+03 E0= -.86790655E+03  d E =-.186099E-28
  in kB      -0.56521    -0.76718    -0.66896    -0.40931    -0.04442     0.12615
  largest force 12.9 meV/Å
point 14
DAV:  14    -0.867906524147E+03    0.11274E-07   -0.92299E-08   570   0.211E-03
   1 F= -.86790652E+03 E0= -.86790652E+03  d E =-.176656E-28
  in kB      -0.55795    -0.76788    -0.66979    -0.40360    -0.03691     0.12480
  largest force 9.1 meV/Å
point 15
DAV:  14    -0.867906557103E+03   -0.32240E-07   -0.98644E-08   570   0.200E-03
   1 F= -.86790656E+03 E0= -.86790656E+03  d E =-.181962E-28
  in kB      -0.55698    -0.76900    -0.67697    -0.40738    -0.03809     0.12505
  largest force 6.8 meV/Å
point 16
DAV:  14    -0.867906559237E+03   -0.13875E-07   -0.80358E-08   570   0.179E-03
   1 F= -.86790656E+03 E0= -.86790656E+03  d E =-.191546E-28
  in kB      -0.56421    -0.77197    -0.67671    -0.41537    -0.04344     0.12719
  largest force 7.3 meV/Å
point 17
DAV:  14    -0.867906564846E+03    0.72985E-07   -0.70990E-08   570   0.203E-03
   1 F= -.86790656E+03 E0= -.86790656E+03  d E =-.178821E-28
  in kB      -0.56243    -0.76648    -0.66847    -0.41099    -0.04175     0.12424
  largest force 7.3 meV/Å
point 18
DAV:  14    -0.867906548416E+03   -0.40163E-08   -0.75836E-08   540   0.201E-03
   1 F= -.86790655E+03 E0= -.86790655E+03  d E =-.196923E-28
  in kB      -0.55791    -0.76823    -0.67570    -0.40566    -0.03749     0.12561
  largest force 7.2 meV/Å
point 19
DAV:  14    -0.867906557117E+03   -0.86548E-08   -0.77907E-08   525   0.202E-03
   1 F= -.86790656E+03 E0= -.86790656E+03  d E =-.181887E-28
  in kB      -0.55693    -0.76896    -0.67689    -0.40738    -0.03813     0.12502
  largest force 7.1 meV/Å
point 20
DAV:  14    -0.867906557147E+03    0.38890E-08   -0.57071E-09   525   0.750E-04
   1 F= -.86790656E+03 E0= -.86790656E+03  d E =-.181599E-28
  in kB      -0.55683    -0.76900    -0.67688    -0.40733    -0.03812     0.12511
  largest force 6.9 meV/Å
```

For ε₆ = −0.75%, the points were:

```
point 1
DAV:  12    -0.867900514634E+03    0.88030E-06   -0.90812E-07   765   0.579E-03
   1 F= -.86790051E+03 E0= -.86790051E+03  d E =-.727740E-49
  in kB      -0.86991    -0.40397    -0.89618     1.91161    -0.23737     0.07736
  largest force 87.8 meV/Å
point 2
DAV:   8    -0.867905735064E+03    0.68724E-06   -0.39531E-06   795   0.102E-02
   1 F= -.86790574E+03 E0= -.86790574E+03  d E =-.121566E-35
  in kB      -0.86326    -0.61580    -0.75326     0.33463     0.04527    -0.14181
  largest force 23.7 meV/Å
point 3
DAV:  11    -0.867905371735E+03    0.15580E-06   -0.22564E-06   570   0.102E-02
   1 F= -.86790537E+03 E0= -.86790537E+03  d E =-.537014E-29
  in kB      -0.85402    -0.67295    -0.69984     0.26285     0.07689    -0.20723
  largest force 19.7 meV/Å
point 4
DAV:   9    -0.867906020850E+03    0.15953E-05   -0.28259E-06   645   0.848E-03
   1 F= -.86790602E+03 E0= -.86790602E+03  d E =-.412335E-27
  in kB      -0.89242    -0.63879    -0.76269     0.44062     0.03761    -0.12620
  largest force 10.3 meV/Å
point 5
DAV:  14    -0.867905842519E+03    0.21915E-06   -0.20493E-07   570   0.386E-03
   1 F= -.86790584E+03 E0= -.86790584E+03  d E =-.860507E-27
  in kB      -0.89991    -0.65482    -0.76315     0.50761     0.03462    -0.13417
  largest force 21.9 meV/Å
point 6
DAV:  14    -0.867906088930E+03   -0.96388E-07   -0.47030E-07   570   0.514E-03
   1 F= -.86790609E+03 E0= -.86790609E+03  d E =-.209037E-26
  in kB      -0.88183    -0.63572    -0.75215     0.42959     0.04467    -0.13785
  largest force 7.3 meV/Å
point 7
DAV:  14    -0.867905970776E+03    0.13326E-07   -0.11277E-07   570   0.284E-03
   1 F= -.86790597E+03 E0= -.86790597E+03  d E =-.127091E-26
  in kB      -0.88858    -0.64905    -0.75406     0.41702     0.04810    -0.16674
  largest force 21.2 meV/Å
point 8
DAV:  14    -0.867906090736E+03   -0.91386E-08   -0.10148E-07   570   0.222E-03
   1 F= -.86790609E+03 E0= -.86790609E+03  d E =-.132575E-26
  in kB      -0.88526    -0.64185    -0.75753     0.41690     0.04930    -0.15282
  largest force 9.9 meV/Å
point 9
DAV:  14    -0.867906034179E+03   -0.92696E-08   -0.15926E-07   570   0.288E-03
   1 F= -.86790603E+03 E0= -.86790603E+03  d E =-.237336E-26
  in kB      -0.88009    -0.63722    -0.74945     0.42202     0.04597    -0.14237
  largest force 17.9 meV/Å
point 10
DAV:  14    -0.867906087934E+03   -0.11361E-07   -0.12280E-07   570   0.250E-03
   1 F= -.86790609E+03 E0= -.86790609E+03  d E =-.221341E-26
  in kB      -0.88700    -0.63885    -0.75925     0.42687     0.04607    -0.14970
  largest force 11.9 meV/Å
point 11
DAV:  14    -0.867905832817E+03   -0.16455E-07   -0.14508E-07   570   0.320E-03
   1 F= -.86790583E+03 E0= -.86790583E+03  d E =-.133770E-26
  in kB      -0.88648    -0.63664    -0.76418     0.43963     0.04518    -0.15679
  largest force 22.3 meV/Å
point 12
DAV:  14    -0.867906115652E+03   -0.11856E-07   -0.12381E-07   570   0.303E-03
   1 F= -.86790612E+03 E0= -.86790612E+03  d E =-.200301E-26
  in kB      -0.88487    -0.63776    -0.75689     0.42546     0.04759    -0.14864
  largest force 4.3 meV/Å
point 13
DAV:  14    -0.867906115580E+03   -0.43656E-10   -0.62854E-09   570   0.879E-04
   1 F= -.86790612E+03 E0= -.86790612E+03  d E =-.199813E-26
  in kB      -0.88501    -0.63775    -0.75680     0.42538     0.04758    -0.14873
  largest force 4.7 meV/Å
```

Less the offset, the relaxed stress is -0.021 0.000 -0.009 0.004 -0.013 0.041 GPa, and the opposite strain's 0.012 -0.013 -0.001 -0.005 0.015 -0.043. Half their difference is -0.016 0.007 -0.004 0.004 -0.014 0.042 GPa. Doubled, that is -0.033 0.013 -0.008 0.009 -0.027 0.083 GPa, against the whole strain's -0.032 0.014 -0.006 0.009 -0.025 0.080. The difference has a part of 0.0013 GPa that is common to the three normal stresses, and at most 0.0032 GPa besides. The first is read as noise in the pressure, which any strain would have, and over a normal strain of 1% it is 0.13 GPa in a constant. The second holds noise as well as any curvature, and over the whole strain's smallest component, 1.5%, it is 0.22 GPa.

### The tensor

A least-squares fit of a tensor with the crystal's symmetry to all these stresses has 15 to spare. It leaves at most 0.10 GPa unexplained in a constant, and a standard deviation of 0.08 GPa. With the atoms relaxed it is, in GPa:

```
    27.3      6.7      7.3     -1.2      1.1     -2.1
     6.7     20.4      8.6     -1.5      0.8      0.9
     7.3      8.6     24.6     -3.2      0.4     -0.4
    -1.2     -1.5     -3.2      7.1      0.3      0.6
     1.1      0.8      0.4      0.3      6.1     -1.7
    -2.1      0.9     -0.4      0.6     -1.7      5.3
```

With the atoms clamped it is:

```
    63.9     26.8     26.7      1.4     -2.3     -2.3
    26.8     70.8     16.7     -4.5     -3.1      3.6
    26.7     16.7     71.1     -0.1      4.7     -2.4
     1.4     -4.5     -0.1     14.8     -2.0     -3.2
    -2.3     -3.1      4.7     -2.0     25.0      1.3
    -2.3      3.6     -2.4     -3.2      1.3     25.3
```

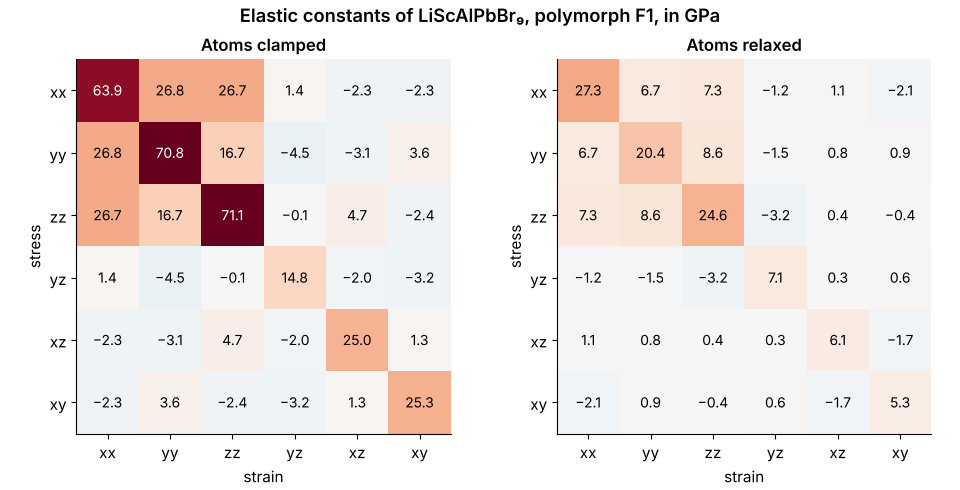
The elastic constants of polymorph F1 in GPa, with the atoms carried along by the strain (left) and after they relax (right). The atoms' own relaxation lowers the six diagonal constants by 52 to 79%.

The error bar of a constant is taken as the root of the summed squares of the fit's scatter, the change with the mesh and the change with the size of the strain, which is √(0.08² + 0.10² + 0.22²) = 0.25 GPa. A constant with an index of 1, 2 or 3 also has the noise in the pressure, which makes √(0.25² + 0.13²) = 0.28 GPa. It covers those alone, as far as the runs here test them. It leaves out the cutoff, the Fourier grids, the limit on forces, the stress left in the unstrained cell, the functional's error and the effect of temperature.

A crystal is mechanically stable if every strain costs energy, which needs all six eigenvalues to be positive in Kelvin's form, where each shear's row and column is multiplied by √2. They are 7.1, 12.1, 13.7, 15.2, 20.5 and 40.6 GPa. It is mechanically stable, since the tensor's least eigenvalue is 7.1 GPa, for a strain in the proportions ε₁ = 0.12, ε₂ = −0.21, ε₄ = −0.27, ε₅ = 0.71, ε₆ = 1. This tests uniform strains only. The atoms relax within each strained cell's own size and symmetry, so an unstable vibration need not show.

In 1 of the 15 cells the relaxation stopped above the limit on forces, at up to 7 meV/Å.

### A polycrystal's moduli

The compliance is the tensor's inverse. In 1/TPa it is:

```
   43.19   -11.51    -8.55    -0.48    -0.51    18.46
  -11.51    62.10   -17.80     5.29   -10.99   -20.56
   -8.55   -17.80    51.86    18.20     0.32     1.93
   -0.48     5.29    18.20   153.65   -15.36   -21.84
   -0.51   -10.99     0.32   -15.36   184.31    62.11
   18.46   -20.56     1.93   -21.84    62.11   220.72
```

Voigt's bound gives every grain the same strain. With A = C₁₁ + C₂₂ + C₃₃ = 72.3, B = C₁₂ + C₁₃ + C₂₃ = 22.7 and D = C₄₄ + C₅₅ + C₆₆ = 18.5 GPa, the bulk modulus is (A + 2B)/9 = 13.1 GPa and the shear modulus (A − B + 3D)/15 = 7.0 GPa. Reuss's bound gives every grain the same stress. The same sums of the compliance are A′ = 157.15, B′ = -37.86 and D′ = 558.67 per TPa, so the bulk modulus is 1/(A′ + 2B′) = 12.3 GPa and the shear modulus 15/(4A′ − 4B′ + 3D′) = 6.1 GPa.

Hill's means of the two bounds are K = 12.7 GPa and G = 6.6 GPa. Young's modulus is then 9KG/(3K + G) = 16.8 GPa, and Poisson's ratio (3K − 2G)/(6K + 2G) = 0.279. The universal index of anisotropy comes from the ratios of the bounds, as 5 × 7.000/6.107 + 13.064/12.280 − 6 = 0.79, where an isotropic solid has 0.

Pugh's ratio K/G is 1.93. The larger it is, the more easily the crystal shears for its resistance to compression.

### How it depends on direction

Written with four indices, C_ijkl is the entry of Voigt's matrix, and S_ijkl is that of the compliance above, halved for each of its two pairs of indices that is a shear. Along a unit vector n, Young's modulus is 1/(S_ijkl n_i n_j n_k n_l), and the linear compressibility, by which a pressure shortens that direction, is S_ijkk n_i n_j. The shear modulus and Poisson's ratio also depend on a second direction at right angles, so the table has their ranges. The squares of the three sound speeds are the eigenvalues of C_ijkl n_j n_l over the density. The directions are those of the conventional cell.

| direction | Young's modulus (GPa) | linear compressibility (1/TPa) | shear modulus (GPa) | Poisson's ratio | sound speeds (km/s) |
| --- | --- | --- | --- | --- | --- |
| [1 0 0] | 23.1 | 23.13 | 3.7 to 7.3 | 0.20 to 0.27 | 0.97, 1.32, 2.58 |
| [0 1 0] | 16.5 | 32.77 | 4.3 to 6.8 | 0.13 to 0.33 | 1.09, 1.31, 2.23 |
| [0 0 1] | 17.5 | 25.97 | 5.2 to 7.2 | 0.16 to 0.39 | 1.21, 1.30, 2.40 |
| [1 1 0] | 13.5 | 28.08 | 6.5 to 7.6 | 0.10 to 0.53 | 1.28, 1.43, 2.17 |
| [1 −1 0] | 12.5 | 28.64 | 5.5 to 8.3 | 0.14 to 0.50 | 1.16, 1.42, 2.32 |
| [1 0 1] | 14.8 | 21.79 | 7.0 to 7.3 | 0.15 to 0.53 | 1.29, 1.43, 2.37 |
| [1 0 −1] | 16.6 | 30.31 | 5.3 to 6.7 | 0.17 to 0.32 | 1.19, 1.27, 2.36 |
| [0 1 1] | 15.2 | 35.23 | 4.0 to 7.7 | 0.14 to 0.33 | 1.04, 1.37, 2.16 |
| [0 1 −1] | 22.7 | 17.63 | 6.0 to 7.1 | 0.16 to 0.44 | 1.21, 1.36, 2.60 |
| [1 1 1] | 13.3 | 29.96 | 5.3 to 7.8 | 0.17 to 0.43 | 1.28, 1.38, 2.15 |
| [1 1 −1] | 22.2 | 21.80 | 5.7 to 7.0 | 0.21 to 0.30 | 1.19, 1.30, 2.55 |
| [1 −1 1] | 19.8 | 15.56 | 5.5 to 9.2 | 0.15 to 0.55 | 1.17, 1.52, 2.57 |
| [1 −1 −1] | 13.0 | 38.52 | 4.5 to 7.4 | 0.17 to 0.33 | 1.10, 1.34, 2.11 |

Over all directions, given as Cartesian unit vectors, Young's modulus runs from 9.7 GPa along (-0.55, 0.68, 0.48) to 25.8 GPa along (0.96, -0.22, 0.16), and the linear compressibility runs from 14.62 per TPa along (0.48, -0.47, 0.74) to 41.86 per TPa along (-0.18, 0.77, 0.61). The shear modulus runs from 3.6 to 10.0 GPa, and Poisson's ratio from 0.09 to 0.59.

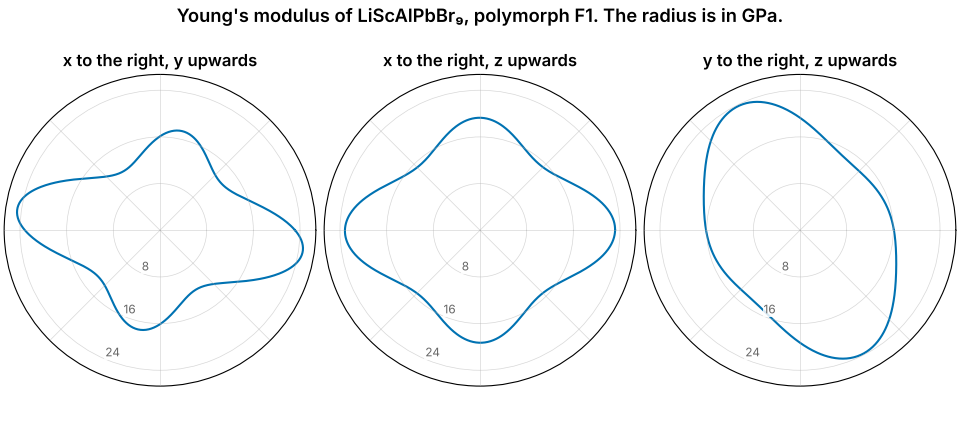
Young's modulus of polymorph F1 along each direction in the three Cartesian planes. An isotropic solid would give three equal circles. Over all directions, in these planes or not, it runs from 9.7 to 25.8 GPa.

### Sound and the Debye temperature

With the standard atomic masses, the cell's 4020.85 u in 1610.63 Å³ make a density ρ of 4.145 g/cm³. In a polycrystal the longitudinal speed is √((K + 4G/3)/ρ) = 2.273 km/s and the transverse √(G/ρ) = 1.257 km/s. With these as v_l and v_t, Debye's mean speed is v = [(2/v_t³ + 1/v_l³)/3]^(−1/3) = 1.401 km/s. Averaging the single crystal's own 1/v³ over directions gives 1.381 km/s instead. With 52 atoms in the cell, Debye's wave number is k_D = (6π² N/V)^(1/3) = 1.2411 per Å, and the Debye temperature is ħ k_D v/k_B = 133 K. It governs the lattice's heat capacity at low temperatures, and ignores the optical branches.

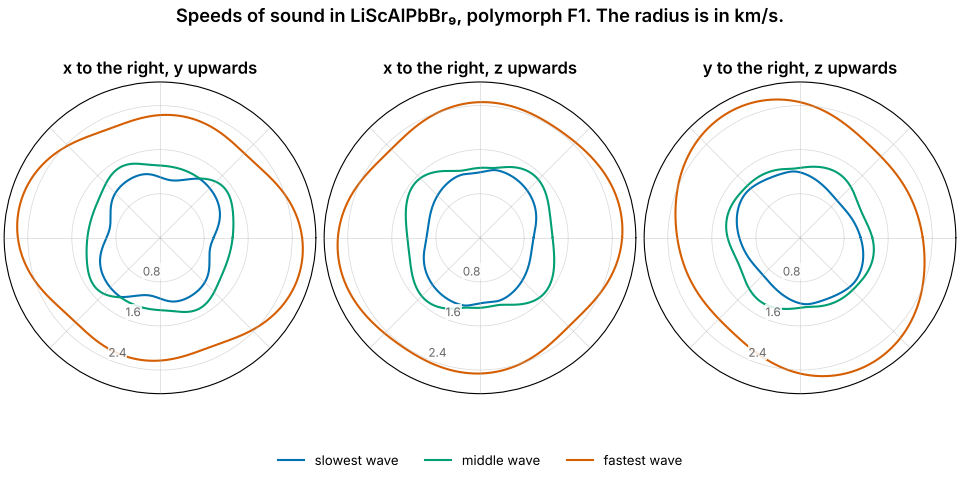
The phase speeds of the three sound waves of polymorph F1 along each direction in the three Cartesian planes. In these planes the slowest falls to 0.93 km/s, and the fastest reaches 2.62 km/s.

For error bars, the working above was repeated on 1,000 tensors. In each, every independent constant was shifted by a Gaussian draw with a standard deviation of 0.25 GPa. The noise in the pressure, 0.13 GPa, was drawn once for all the constants whose indices are both at most 3, and separately for each that has one such index. Half the range that holds the middle 68% of the results gives K = 12.7 ± 0.2 GPa, G = 6.6 ± 0.1 GPa, a Young's modulus of 16.8 ± 0.3 GPa, a Poisson's ratio of 0.279 ± 0.005, a longitudinal speed of 2.27 ± 0.01 km/s, a transverse speed of 1.26 ± 0.01 km/s and a Debye temperature of 133 ± 1 K. These leave out the uncertainty of Hill's mean itself, which the bounds put within ±0.4 GPa for K and ±0.4 GPa for G.

### Films

A film that is held to a substrate has an equal strain e in its plane and no stress on its faces. Its energy per volume is M e², where M is the plane's biaxial modulus, and its strain along the normal is proportional to e. The tensor gives these for the low-index planes:

| plane | biaxial modulus (GPa) | normal strain over e | energy at a misfit of 2% (meV/atom) |
| --- | --- | --- | --- |
| (1 0 0) | 27.3 | -0.56 | 2.1 |
| (0 1 0) | 24.9 | -0.74 | 1.9 |
| (0 0 1) | 25.2 | -0.63 | 1.9 |
| (1 1 0) | 23.1 | -0.87 | 1.8 |
| (1 0 1) | 24.9 | -0.59 | 1.9 |
| (1 0 −1) | 24.4 | -0.78 | 1.9 |
| (1 −1 0) | 21.3 | -0.93 | 1.6 |
| (0 1 1) | 29.3 | -0.78 | 2.3 |
| (0 1 −1) | 22.8 | -0.68 | 1.8 |
| (1 1 1) | 23.1 | -0.92 | 1.8 |
| (1 1 −1) | 23.2 | -0.80 | 1.8 |
| (1 −1 1) | 21.1 | -0.76 | 1.6 |
| (1 −1 −1) | 20.8 | -1.10 | 1.6 |

### How far to trust it

These are the constants of a perfect crystal at 0 K without vibrations. Warming usually softens a crystal, and pores soften a polycrystal much more. No error bar here covers the functional's own error. The cell has no centre of inversion, so a strain may polarise it. These constants are at zero electric field, and the sound speeds leave out the stiffening that such a polarisation would bring.

## Compression and biaxial strain of LiScAlPbBr9, polymorph F1

The elastic constants hold for small strains. These calculations go further, to see how the crystal stiffens under pressure, which of its bonds give way, and what it would cost to hold it to a substrate. They also follow its gap.

The values are for this polymorph's structure F1-1.

### The set-up

The settings and the unstrained structure are those of the elastic constants: VASP with plane waves up to 600 eV and r²SCAN+rVV10, in a cell of 52 atoms with a 3×1×1 k-mesh. There is no spin polarisation or spin–orbit coupling. Normal stresses first have the finite basis's offset taken off, which the strained cells put at 0.076 GPa, with tension positive, times the unstrained volume over the cell's own. The unstrained cell keeps a stress of -0.004 -0.006 -0.004 -0.001 0.002 -0.001 GPa, with tension positive and in the order xx, yy, zz, yz, xz, xy. All pressures, stresses and energies here are counted from the unstrained cell's. A gap is the least over the k-mesh and the two k-points at which an earlier k-mesh had its band edges, so an edge that moved elsewhere, or to another k-point that was equivalent before the strain, would be missed. The k-points are in the calculated cell's reciprocal vectors. A relaxation starts from a guess in the open learned potential PET-OMat, as far as that stays near the start, and DFT takes it to forces under 10 meV/Å, or 20 after eight points. One that doesn't get there may end by repeating its best geometry. For each point the listings have VASP's last cycle, its energy in eV and its stress, and then the largest force. The stress is in kbar, in the order xx, yy, zz, xy, yz, zx, and is positive in compression, so a tenth of the mean of the first three is a pressure in GPa. The unstrained cell's last point was:

```
DAV:  14    -0.867908068486E+03    0.54752E-08   -0.53503E-09   525   0.750E-04
   1 F= -.86790807E+03 E0= -.86790807E+03  d E =-.222700E-27
  in kB      -0.72572    -0.70679    -0.72322     0.00695     0.00592    -0.01606
```

The levels, in eV, are:

```
on the mesh  k = 0.0000 0.0000 0.0000  highest filled -0.4082  lowest empty 3.0957
on the mesh  k = 0.3333 0.0000 0.0000  highest filled -0.4770  lowest empty 3.0729
at an edge   k = 0.0000 0.0000 0.0000  highest filled -0.4082  lowest empty 3.0957
at an edge   k = 0.5000 0.0000 0.5000  highest filled -0.4828  lowest empty 3.0463
```

The gap is 3.0463 − (-0.4082) = 3.4545 eV.

### Under pressure

At each pressure the cell and the atoms relax to the least enthalpy, E + PV. The cell keeps its atoms and whatever symmetry it has, so a transition that needs a larger or less symmetric one would not show. Space groups are those found within 0.01 Å.

At a target of 0.50 GPa the points were:

```
point 1
DAV:  12    -0.867835482171E+03    0.81100E-06   -0.63562E-07   810   0.745E-03
   1 F= -.86783548E+03 E0= -.86783548E+03  d E =-.783980E-48
  in kB       3.80865     3.85792     3.81725     0.01915     0.00963     0.01902
  largest force 10.4 meV/Å
point 2
DAV:   8    -0.867823534681E+03    0.41087E-06   -0.20926E-06   690   0.126E-02
   1 F= -.86782353E+03 E0= -.86782353E+03  d E =-.313518E-41
  in kB       4.24399     4.22396     4.24745     0.01379    -0.01110     0.00414
  largest force 15.6 meV/Å
point 3
DAV:   8    -0.867817500686E+03    0.10819E-05   -0.22542E-06   660   0.113E-02
   1 F= -.86781750E+03 E0= -.86781750E+03  d E =-.948333E-34
  in kB       4.38269     4.40261     4.38291     0.01541     0.00088    -0.01327
  largest force 16.6 meV/Å
point 4
DAV:   8    -0.867823121996E+03   -0.45022E-06   -0.11198E-06   585   0.941E-03
   1 F= -.86782312E+03 E0= -.86782312E+03  d E =-.637792E-28
  in kB       4.25454     4.24919     4.25127     0.01198    -0.00141    -0.00572
  largest force 8.8 meV/Å
point 5
DAV:   7    -0.867822851440E+03   -0.86653E-06   -0.12332E-06   570   0.852E-03
   1 F= -.86782285E+03 E0= -.86782285E+03  d E =-.249928E-25
  in kB       4.22272     4.25363     4.22954     0.01032     0.00311     0.00060
  largest force 6.7 meV/Å
```

The last point's cell, positions and forces are:

```
  volume of cell :     1555.01
      direct lattice vectors                 reciprocal lattice vectors
     6.745955033  0.002179645  0.014874343     0.148293535 -0.005790886 -0.024800666
     0.558498255 14.597385000 -0.068954203    -0.000007360  0.068474072 -0.006696065
     2.701026632  1.544386832 15.789955613    -0.000139727  0.000304479  0.063325521

 POSITION                                       TOTAL-FORCE (eV/Angst)
 -----------------------------------------------------------------------------------
      3.87909      7.50009      8.54561        -0.004222     -0.001045     -0.002065
      7.29694     16.13451     15.71559        -0.004548     -0.004324      0.002277
      4.15877     14.79858      8.51094        -0.004689     -0.000817     -0.002174
      7.01774      8.83562     15.74992        -0.004481     -0.004185      0.002439
      4.05501      2.32721      6.07437        -0.000086      0.000114      0.000223
      7.09136      6.63433      9.60297         0.000527     -0.000791     -0.000690
      4.33412      9.62580      6.04005        -0.000042      0.000254      0.000098
      7.37079     13.93311      9.56833         0.000682     -0.000883     -0.000689
      3.45259      2.60049     14.06549         0.000306      0.001499      0.000977
      0.87585      6.27544      1.63993         0.000185      0.000411      0.000387
      3.73182      9.89919     14.03104         0.000507      0.001216      0.000537
      1.15517     13.57416      1.60540        -0.000184      0.000085      0.000925
      2.76696      2.75832      4.20777         0.000712      0.000034      0.000837
      2.68555      2.22125     11.60968         0.000431     -0.000210     -0.000535
      1.64309      6.65033      4.06699        -0.000292      0.000464      0.000345
      6.15321     15.72920     13.36610         0.000248      0.000029     -0.000734
      1.76136      1.26170      0.76061        -0.000212      0.000529      0.000383
      2.75257      2.59129      7.95763         0.000261      0.000359     -0.000410
      5.05954      7.40821      6.15357         0.000670      0.000777     -0.000193
      7.95374      3.85861     14.71882         0.000605      0.000152     -0.000044
      5.88788      3.70813      6.03944        -0.000447     -0.000815      0.000064
      4.55040      4.86535     13.49189         0.000831      0.000240     -0.000213
      6.50922      4.01493      2.16166         0.000420     -0.000418      0.000147
      5.16413      5.33796      9.56420         0.000720      0.001236      0.000194
      3.10786      5.02902      0.95293         0.000254      0.000409     -0.000367
      6.32402      8.81878      9.48448         0.000908     -0.000189      0.000097
      1.71688      6.21946      7.79636         0.000174      0.000655      0.001101
      9.31236      7.63316     14.92264         0.000979     -0.000030     -0.000100
      5.20206      0.45333      2.29106         0.001418      0.000804      0.000212
      8.27537      6.15307     11.52281        -0.000256      0.000609     -0.000340
      3.04615     10.05684      4.17339         0.000635      0.000112      0.000798
      2.96475      9.51988     11.57523         0.000400     -0.000190     -0.000532
      1.92249     13.94904      4.03244        -0.000358      0.000547      0.000427
      5.87395      8.43056     13.40050         0.000235     -0.000023     -0.000671
      2.04062      8.56037      0.72611        -0.000184      0.000488      0.000376
      3.03166      9.89012      7.92326         0.000232      0.000381     -0.000368
      5.33914     14.70707      6.11874         0.000513      0.000751      0.000093
      8.23296     11.15733     14.68427         0.000641      0.000154     -0.000041
      6.16712     11.00655      6.00497        -0.000461     -0.000673      0.000148
      4.82961     12.16404     13.45731         0.000806      0.000230     -0.000193
      6.78856     11.31360      2.12716         0.000505     -0.000395      0.000155
      5.44352     12.63675      9.52958         0.000739      0.001243      0.000180
      3.38714     12.32766      0.91841         0.000228      0.000425     -0.000367
      6.04500      1.52017      9.51882         0.000818     -0.000232      0.000147
      1.99623     13.51818      7.76168         0.000232      0.000721      0.001232
      9.59162     14.93186     14.88816         0.000924      0.000019     -0.000119
      5.48131      7.75214      2.25653         0.001362      0.000713      0.000106
      8.55476     13.45177     11.48818        -0.000341      0.000648     -0.000392
      4.32758      5.34595      3.65411        -0.000122      0.000402     -0.000384
      6.74459      3.49905     12.07046         0.000754     -0.001119     -0.001473
      4.60684     12.64441      3.61960         0.000027      0.000613     -0.000365
      7.02385     10.79781     12.03590         0.001036     -0.000982     -0.001450
 -----------------------------------------------------------------------------------
    total drift:                               -0.037187     -0.017158      0.013766
```

The levels, in eV, are:

```
on the mesh  k = 0.0000 0.0000 0.0000  highest filled -0.1066  lowest empty 3.3530
on the mesh  k = 0.3333 0.0000 0.0000  highest filled -0.1853  lowest empty 3.3411
at an edge   k = 0.0000 0.0000 0.0000  highest filled -0.1066  lowest empty 3.3530
at an edge   k = 0.5000 0.0000 0.5000  highest filled -0.1852  lowest empty 3.3121
```

The gap is 3.3121 − (-0.1066) = 3.4187 eV.

At a target of 1.00 GPa the points were:

```
point 1
DAV:  12    -0.867659334382E+03    0.68633E-06   -0.66959E-07   840   0.786E-03
   1 F= -.86765933E+03 E0= -.86765933E+03  d E =-.154467E-41
  in kB       8.45172     8.53354     8.49232     0.04231     0.00596     0.04529
  largest force 9.8 meV/Å
point 2
DAV:   8    -0.867622705870E+03   -0.21058E-05   -0.21851E-06   735   0.115E-02
   1 F= -.86762271E+03 E0= -.86762271E+03  d E =-.282847E-36
  in kB       9.24340     9.23886     9.25414     0.02711    -0.01758    -0.00179
  largest force 11.1 meV/Å
point 3
DAV:   8    -0.867615378848E+03    0.21033E-05   -0.20861E-06   645   0.129E-02
   1 F= -.86761538E+03 E0= -.86761538E+03  d E =-.887760E-30
  in kB       9.35641     9.38190     9.33534     0.02501     0.00582    -0.02358
  largest force 20.3 meV/Å
point 4
DAV:   8    -0.867622779713E+03   -0.90483E-06   -0.13897E-06   585   0.110E-02
   1 F= -.86762278E+03 E0= -.86762278E+03  d E =-.193635E-24
  in kB       9.23452     9.24011     9.24141     0.00775    -0.00260    -0.00874
  largest force 5.3 meV/Å
point 5
DAV:   7    -0.867623219652E+03    0.67777E-06   -0.21457E-06   690   0.681E-03
   1 F= -.86762322E+03 E0= -.86762322E+03  d E =-.129509E-20
  in kB       9.20289     9.22441     9.19450     0.00591     0.01106    -0.01356
  largest force 18.5 meV/Å
point 6
DAV:   6    -0.867623130314E+03   -0.11163E-05   -0.17755E-05  1305   0.172E-02
   1 F= -.86762313E+03 E0= -.86762313E+03  d E =-.231950E-20
  in kB       9.22101     9.23071     9.22291     0.01520     0.00223    -0.00826
  largest force 6.7 meV/Å
point 7
DAV:   6    -0.867623281051E+03    0.19865E-06   -0.30682E-06   675   0.954E-03
   1 F= -.86762328E+03 E0= -.86762328E+03  d E =-.287271E-20
  in kB       9.20179     9.21868     9.20590     0.02731     0.00436    -0.00516
  largest force 8.2 meV/Å
```

The last point's cell, positions and forces are:

```
  volume of cell :     1512.11
      direct lattice vectors                 reciprocal lattice vectors
     6.684588441  0.000772070  0.025109408     0.149693423 -0.005905532 -0.025264021
     0.550355852 14.447866258 -0.116279369     0.000016505  0.069161265 -0.006520570
     2.700329374  1.475322126 15.655029385    -0.000239974  0.000523175  0.063869325

 POSITION                                       TOTAL-FORCE (eV/Angst)
 -----------------------------------------------------------------------------------
      3.84591      7.41749      8.49417        -0.000550      0.002183      0.001157
      7.25170     15.90498     15.53431         0.000068      0.007415      0.003608
      4.12099     14.64120      8.43610        -0.000054      0.002822      0.000830
      6.97651      8.68252     15.59255         0.000051      0.002091      0.002735
      4.01911      2.28569      6.02955        -0.000222      0.000665      0.000390
      7.04219      6.52534      9.49482         0.000886     -0.000437     -0.000421
      4.29421      9.50962      5.97150        -0.000220      0.000684      0.000321
      7.31741     13.74931      9.43662         0.000815     -0.000363     -0.000492
      3.44757      2.52474     13.94222         0.000615      0.000901     -0.001299
      0.86722      6.20321      1.60838         0.001718     -0.001299     -0.000359
      3.72282      9.74855     13.88391         0.000529      0.000933     -0.000195
      1.14223     13.42725      1.55023         0.002099     -0.001263     -0.000224
      2.72107      2.71421      4.17322         0.000375     -0.001099     -0.000344
      2.70634      2.15172     11.47952        -0.000650      0.000278     -0.000098
      1.60849      6.57638      4.03945         0.000813     -0.001659     -0.000528
      6.12823     15.49590     13.19119        -0.001108      0.000546      0.000762
      1.76193      1.25766      0.76095        -0.000198     -0.000411     -0.000160
      2.70997      2.56095      7.90288        -0.000078     -0.001612     -0.001223
      5.02557      7.29818      6.10340         0.000031     -0.000191     -0.001269
      7.89734      3.78111     14.60345         0.000501     -0.000322     -0.000225
      5.86472      3.64595      5.98994        -0.000407     -0.001179     -0.000369
      4.53091      4.79207     13.36946         0.000046     -0.000249     -0.000167
      6.45277      3.94047      2.14027         0.000576     -0.000637     -0.000413
      5.11264      5.23743      9.48243        -0.000855      0.000091     -0.000093
      3.08988      4.95615      0.92288         0.000148      0.000513     -0.000588
      6.27265      8.70816      9.36599         0.000020     -0.000406      0.000096
      1.72029      6.12704      7.67407        -0.003281     -0.001595     -0.000653
      9.23941      7.48575     14.77409         0.000218      0.000703      0.000494
      5.14709      0.46366      2.28906         0.001853     -0.000662      0.000977
      8.25298      6.04894     11.39665        -0.001052      0.000099     -0.000618
      2.99618      9.93810      4.11516         0.000361     -0.000980     -0.000443
      2.98151      9.37554     11.42132        -0.000593      0.000472     -0.000062
      1.88366     13.80040      3.98125         0.000688     -0.001765     -0.000533
      5.85314      8.27193     13.24938        -0.001024      0.000935      0.000991
      2.03705      8.48164      0.70278        -0.000269      0.000035     -0.000036
      2.98507      9.78500      7.84481         0.000009     -0.001792     -0.001235
      5.30088     14.52214      6.04507        -0.000180     -0.000258     -0.000907
      8.17259     11.00508     14.54527         0.000475      0.000063     -0.000070
      6.13984     10.86986      5.93182        -0.000367     -0.001112     -0.000414
      4.80608     12.01596     13.31126         0.000112     -0.000161     -0.000197
      6.72791     11.16445      2.08213         0.000475     -0.000675     -0.000279
      5.38787     12.46138      9.42422        -0.000921      0.000027     -0.000024
      3.36494     12.18001      0.86473         0.000043      0.000021     -0.000479
      5.99755      1.48425      9.42405        -0.000090     -0.000468      0.000163
      1.99547     13.35095      7.61585        -0.003217     -0.001544     -0.000570
      9.51459     14.70963     14.71590         0.000419      0.000241      0.000357
      5.42240      7.68760      2.23102         0.002000     -0.000313      0.001172
      8.52821     13.27287     11.33843        -0.001066      0.000150     -0.000471
      4.29059      5.28302      3.63215        -0.001089      0.000947      0.000076
      6.70619      3.42179     11.94722         0.001308     -0.000712      0.000543
      4.56570     12.50695      3.57404        -0.001086      0.000872      0.000116
      6.98138     10.64568     11.88910         0.001325     -0.000523      0.000670
 -----------------------------------------------------------------------------------
    total drift:                               -0.011568     -0.004043     -0.006109
```

The levels, in eV, are:

```
on the mesh  k = 0.0000 0.0000 0.0000  highest filled 0.1425  lowest empty 3.5624
on the mesh  k = 0.3333 0.0000 0.0000  highest filled 0.0563  lowest empty 3.5601
at an edge   k = 0.0000 0.0000 0.0000  highest filled 0.1425  lowest empty 3.5623
at an edge   k = 0.5000 0.0000 0.5000  highest filled 0.0624  lowest empty 3.5295
```

The gap is 3.5295 − 0.1425 = 3.3870 eV.

At a target of 2.00 GPa the points were:

```
point 1
DAV:  12    -0.867099355392E+03    0.56379E-06   -0.14303E-06   750   0.720E-03
   1 F= -.86709936E+03 E0= -.86709936E+03  d E =-.139051E-29
  in kB      17.93232    18.11685    17.97190     0.08480    -0.00609     0.12968
  largest force 17.3 meV/Å
point 2
DAV:   8    -0.867021156888E+03    0.12963E-05   -0.26958E-06   810   0.111E-02
   1 F= -.86702116E+03 E0= -.86702116E+03  d E =-.908017E-25
  in kB      19.21747    19.26172    19.19304     0.03316    -0.02506     0.03204
  largest force 13.7 meV/Å
point 3
DAV:   8    -0.867011892690E+03   -0.34623E-06   -0.26927E-06   750   0.928E-03
   1 F= -.86701189E+03 E0= -.86701189E+03  d E =-.318386E-22
  in kB      19.36419    19.37072    19.33919     0.01531    -0.01476     0.00847
  largest force 23.0 meV/Å
point 4
DAV:   7    -0.867017027480E+03    0.20233E-05   -0.69716E-06  1050   0.152E-02
   1 F= -.86701703E+03 E0= -.86701703E+03  d E =-.514435E-20
  in kB      19.23673    19.24990    19.22406     0.01188    -0.00130    -0.01359
  largest force 24.6 meV/Å
point 5
DAV:   9    -0.867027728052E+03    0.28675E-07   -0.99428E-07   570   0.811E-03
   1 F= -.86702773E+03 E0= -.86702773E+03  d E =-.698404E-19
  in kB      19.11356    19.13556    19.12835     0.00485     0.00769    -0.00639
  largest force 18.2 meV/Å
point 6
DAV:   7    -0.867024106600E+03    0.61252E-06   -0.24854E-06   735   0.979E-03
   1 F= -.86702411E+03 E0= -.86702411E+03  d E =-.247028E-18
  in kB      19.15639    19.17803    19.15270     0.01648    -0.00139    -0.01005
  largest force 22.8 meV/Å
point 7
DAV:   7    -0.867018722601E+03    0.25889E-06   -0.21765E-06   735   0.968E-03
   1 F= -.86701872E+03 E0= -.86701872E+03  d E =-.151132E-50
  in kB      19.23022    19.24626    19.21124     0.01069     0.00171    -0.01657
  largest force 13.8 meV/Å
point 8
DAV:   7    -0.867023136365E+03   -0.10458E-05   -0.18339E-06   660   0.887E-03
   1 F= -.86702314E+03 E0= -.86702314E+03  d E =-.325183E-50
  in kB      19.17038    19.18962    19.16741     0.00483    -0.00002    -0.01176
  largest force 9.0 meV/Å
point 9
DAV:   6    -0.867021609240E+03   -0.75348E-06   -0.52187E-06   780   0.102E-02
   1 F= -.86702161E+03 E0= -.86702161E+03  d E =-.471857E-50
  in kB      19.19926    19.22067    19.19917     0.00765    -0.00077    -0.00717
  largest force 13.2 meV/Å
```

The last point's cell, positions and forces are:

```
  volume of cell :     1446.84
      direct lattice vectors                 reciprocal lattice vectors
     6.588265712  0.000971367  0.038879926     0.151939154 -0.006125821 -0.025966381
     0.542696465 14.221581950 -0.179540596     0.000026739  0.070235291 -0.006285705
     2.694387752  1.380788986 15.440138814    -0.000382288  0.000832134  0.064758552

 POSITION                                       TOTAL-FORCE (eV/Angst)
 -----------------------------------------------------------------------------------
      3.78652      7.30474      8.43731         0.001072     -0.003774      0.000108
      7.18714     15.58611     15.25575        -0.000465     -0.000902      0.000078
      4.05945     14.41299      8.34951        -0.009268      0.007541     -0.005684
      6.91542      8.47514     15.34522         0.001000     -0.000557      0.002045
      3.96283      2.22484      5.95617        -0.000103      0.000187      0.000534
      6.96333      6.36613      9.32618        -0.000839     -0.000557     -0.000488
      4.23511      9.33600      5.86628        -0.000568      0.000246     -0.000658
      7.23263     13.47675      9.23599         0.003815     -0.001034     -0.000346
      3.43594      2.41533     13.74566        -0.000140     -0.001646     -0.001614
      0.85582      6.09716      1.56100         0.003015     -0.001371      0.000586
      3.70721      9.52593     13.65560         0.000036     -0.001875      0.000579
      1.12768     13.20787      1.47117         0.000614     -0.000999     -0.000891
      2.65076      2.65447      4.11623        -0.000396      0.000136      0.000125
      2.73172      2.04578     11.27578         0.000104     -0.000248      0.000123
      1.55944      6.47298      3.99330        -0.000063      0.000520      0.000566
      6.09066     15.15126     12.92665         0.000146     -0.000099     -0.000044
      1.76071      1.25402      0.75818         0.000364      0.000212      0.000416
      2.64022      2.51670      7.81073         0.000495     -0.000263      0.000896
      4.97263      7.13579      6.03010         0.000509      0.000167     -0.000024
      7.80513      3.67303     14.41732        -0.000051     -0.000098     -0.000081
      5.82652      3.55391      5.91086        -0.000302     -0.000008      0.000289
      4.49351      4.68488     13.16985        -0.000041      0.000653      0.000026
      6.36720      3.83551      2.10955         0.000313     -0.000144      0.000145
      5.03133      5.09268      9.34938        -0.000283      0.000302     -0.000030
      3.06402      4.85221      0.87742         0.000079     -0.000002     -0.000156
      6.19570      8.54709      9.18239         0.000649      0.000435      0.000206
      1.72992      5.99416      7.49167        -0.000396      0.000239     -0.000009
      9.12200      7.27473     14.54118         0.000311     -0.000321     -0.000504
      5.06098      0.48255      2.28326        -0.000161      0.000539      0.000291
      8.21072      5.89396     11.20140         0.000381     -0.000040     -0.000111
      2.92222      9.76511      4.02680        -0.000105      0.000357      0.000271
      3.00299      9.15650     11.18592         0.000046      0.000017     -0.000067
      1.83088     13.58388      3.90336         0.000036      0.000459      0.000728
      5.81931      8.04033     13.01647        -0.000047     -0.000174     -0.000080
      2.03186      8.36472      0.66833         0.000511      0.000168      0.000256
      2.91264      9.62848      7.72095         0.000002      0.000315      0.000542
      5.24269     14.24599      5.94019         0.000588      0.000349      0.000309
      8.07648     10.78374     14.32771        -0.000174     -0.000054      0.000137
      6.09845     10.66531      5.82077         0.000263      0.000406      0.000268
      4.76441     11.79569     13.08004         0.000232      0.000754      0.000334
      6.63886     10.94631      2.01952        -0.000034     -0.000107      0.000418
      5.30077     12.20305      9.26016         0.000645      0.000311     -0.000088
      3.33562     11.96290      0.78710        -0.000164     -0.000056      0.000342
      5.92296      1.43625      9.27191        -0.000165     -0.000198      0.000192
      1.99902     13.10460      7.40149         0.001319      0.000736      0.000166
      9.39350     14.38559     14.45126         0.000022     -0.000296      0.000039
      5.33210      7.59345      2.19366        -0.000178      0.000668      0.000070
      8.48102     13.00502     11.11077         0.000088     -0.000025      0.000809
      4.23332      5.19188      3.59794        -0.002759      0.000516     -0.000485
      6.64165      3.31110     11.75225         0.000524     -0.000332      0.000573
      4.50458     12.30267      3.50768        -0.001250      0.000141      0.000090
      6.91285     10.42204     11.66309         0.000773     -0.001195     -0.001194
 -----------------------------------------------------------------------------------
    total drift:                               -0.001455     -0.010223     -0.040113
```

The levels, in eV, are:

```
on the mesh  k = 0.0000 0.0000 0.0000  highest filled 0.5554  lowest empty 3.9022
at an edge   k = 0.0000 0.0000 0.0000  highest filled 0.5554  lowest empty 3.9022
at an edge   k = 0.5000 0.0000 0.5000  highest filled 0.4763  lowest empty 3.8809
```

The gap is 3.8809 − 0.5554 = 3.3255 eV.

Together, the points are:

| pressure (GPa) | volume (Å³/atom) | energy (meV/atom) | a, b, c (Å) | space group | gap (eV) | Al–Br (Å) | Li–Br (Å) | Pb–Br (Å) | Sc–Br (Å) |
| --- | --- | --- | --- | --- | --- | --- | --- | --- | --- |
| 0.000 | 30.974 | 0.00 | 6.8165, 7.4053, 16.2740 | P1 | 3.454 | 2.3135 | 2.7297 | 3.0880 | 2.6559 |
| 0.498 | 29.904 | 1.64 | 6.7460, 7.3041, 16.0936 | P1 | 3.419 | 2.3108 | 2.7112 | 3.0707 | 2.6498 |
| 0.998 | 29.079 | 5.48 | 6.6846, 7.2294, 15.9546 | P1 | 3.387 | 2.3081 | 2.6944 | 3.0566 | 2.6442 |
| 2.001 | 27.824 | 17.05 | 6.5884, 7.1165, 15.7342 | P1 | 3.325 | 2.3030 | 2.6693 | 3.0337 | 2.6335 |

By 2.00 GPa the crystal's lengths have changed by -3.51% on average, and its mean bond lengths by -0.45% for Al–Br, -2.21% for Li–Br, -1.76% for Pb–Br and -0.84% for Sc–Br. The columns of bonds follow the same pairs of atoms at every pressure, those that at rest are within 1.2 times an atom's nearest distance and under 1 Å longer than the sum of the covalent radii, or else under 1.1 times that sum, counting only a cation's distances to anions. No kind of bond shortens nearly as much as the cell, so the volume is lost largely by bending or from the spaces between the polyhedra.

The Birch–Murnaghan equation of third order is P = (3K/2)(x⁷ − x⁵)[1 + (3/4)(K′ − 4)(x² − 1)], with x = (V₀/V)^(1/3). With V₀ held at 30.974 Å³/atom, a fit to 4 points gives K = 12.37 ± 0.02 GPa and K′ = 7.91 ± 0.03, where the error bars are the standard errors of the fit. It returns the pressures 0.000 0.499 0.997 2.001 GPa, and misses none by more than 0.001. A single crystal under pressure has the same stress everywhere, so K should equal Reuss's bound from the elastic tensor, which is 12.3 GPa.

The parabola through the three points nearest to zero pressure gives the gap a slope of -76.1 ± 4.5 meV/GPa. Against the logarithm of the volume the slope, which is the gap's deformation potential, is +0.96 ± 0.06 eV. The error bar is the largest change as further points join the fit.

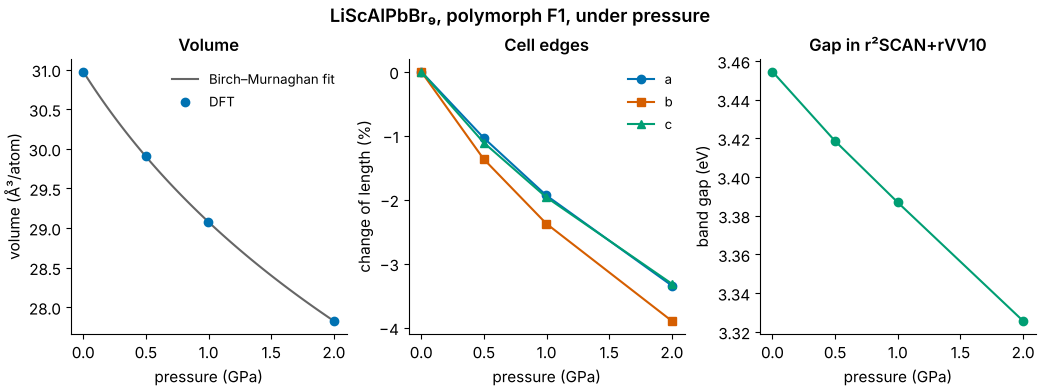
The volume of polymorph F1 against pressure (left), and the change in its cell's edges (middle) and its gap in DFT (right). That is the conventional P1 cell of these runs, whose a, b and c at rest are 6.82, 7.41 and 16.27 Å. At 2.00 GPa the volume is 10.2% smaller than at rest.

### As a strained film

The (0 0 1) planes are the calculated supercell's most widely spaced, with the normal (0.00, 0.00, 1.00), and are the one orientation tried for a film. That plane is stretched or squeezed equally in all directions, as a substrate would hold it, with a positive misfit for a stretch, while the atoms, the thickness and the tilt of the cell's third axis relax. The cell is bulk crystal, with no surface or interface.

At a misfit of -2.0% the points were:

```
point 1
DAV:  12    -0.867794294121E+03    0.11957E-05   -0.85156E-07   735   0.562E-03
   1 F= -.86779429E+03 E0= -.86779429E+03  d E =-.867311E-44
  in kB       5.37146     3.71651    -1.53008     0.14420    -0.01671     0.07043
  largest force 18.0 meV/Å
point 2
DAV:   8    -0.867795917120E+03    0.22021E-05   -0.27998E-06   765   0.116E-02
   1 F= -.86779592E+03 E0= -.86779592E+03  d E =-.108340E-40
  in kB       5.58313     4.29503    -0.76651     0.09560    -0.01710    -0.01571
  largest force 19.1 meV/Å
point 3
DAV:   8    -0.867796066503E+03    0.13709E-05   -0.21737E-06   705   0.143E-02
   1 F= -.86779607E+03 E0= -.86779607E+03  d E =-.109076E-39
  in kB       5.64333     4.34744    -0.56686     0.09372     0.01163    -0.03908
  largest force 19.0 meV/Å
point 4
DAV:   7    -0.867796263236E+03    0.17318E-05   -0.48910E-06   780   0.118E-02
   1 F= -.86779626E+03 E0= -.86779626E+03  d E =-.430731E-39
  in kB       5.62676     4.25833    -0.70200     0.09374     0.00623    -0.01307
  largest force 9.9 meV/Å
```

The last point's cell, positions and forces are:

```
  volume of cell :     1568.82
      direct lattice vectors                 reciprocal lattice vectors
     6.680159225  0.003093966  0.021363753     0.149777463 -0.005744251 -0.024318194
     0.555153067 14.503706499 -0.006724055    -0.000010153  0.068945124 -0.006810239
     2.691694282  1.600619196 16.200248421    -0.000197520  0.000036191  0.061756691

 POSITION                                       TOTAL-FORCE (eV/Angst)
 -----------------------------------------------------------------------------------
      3.88484      7.46633      8.73600         0.007161      0.001400      0.002165
      7.24213     16.09417     16.19539        -0.001665     -0.005546      0.004099
      4.17227     14.72816      8.74446        -0.003974     -0.003282     -0.007748
      6.96478      8.84329     16.19783        -0.001852     -0.007682      0.006026
      4.01197      2.36740      6.26295        -0.000318      0.000654      0.000330
      7.04623      6.61096      9.87255        -0.001089      0.000764      0.000083
      4.28996      9.61937      6.25950        -0.000290      0.001127      0.000260
      7.32702     13.86122      9.87012        -0.000023      0.000477     -0.000430
      3.43530      2.62569     14.44409         0.000764      0.000025     -0.000971
      0.86093      6.25716      1.70219         0.001907     -0.002044      0.001490
      3.71275      9.87784     14.44064         0.001411     -0.000891     -0.001486
      1.13861     13.50896      1.69934         0.001693     -0.001835      0.000832
      2.71252      2.79196      4.40072         0.000771      0.000535     -0.001497
      2.69459      2.23348     11.97513         0.000043      0.000426      0.000110
      1.60463      6.65410      4.14107         0.000185     -0.001062      0.000538
      6.12989     15.65184     13.82278         0.000467      0.000777      0.000127
      1.73701      1.27449      0.73974        -0.000044      0.000099      0.001277
      2.74418      2.61217      8.17550        -0.000925      0.001436     -0.000289
      5.01905      7.40251      6.33251        -0.000408      0.000822      0.002714
      7.87880      3.89841     15.07469         0.000331     -0.000372      0.000562
      5.83858      3.75473      6.20878         0.000003     -0.000183     -0.000404
      4.52340      4.89220     13.85113         0.000227      0.000438     -0.000050
      6.44000      3.99559      2.25901        -0.000162      0.000759     -0.000698
      5.12137      5.31396      9.82671         0.000144     -0.000138      0.000125
      3.08512      4.99472      1.04900         0.000827      0.002065     -0.000752
      6.27937      8.79628      9.79186        -0.003192     -0.001938     -0.001751
      1.70269      6.21673      8.02613         0.001424      0.001580     -0.000098
      9.23809      7.62559     15.39104         0.000420      0.001064     -0.000671
      5.12565      0.48940      2.31525         0.000227     -0.000172      0.000739
      8.23591      6.12763     11.78845        -0.001091      0.000548      0.000373
      2.99039     10.04515      4.39764         0.000654     -0.000732     -0.001895
      2.97231      9.48536     11.97200         0.000048      0.000629      0.000412
      1.88188     13.90568      4.13837         0.000209     -0.000898      0.000236
      5.85223      8.39981     13.82607         0.000538      0.001199      0.000180
      2.01452      8.52637      0.73646        -0.000048      0.000062      0.000967
      3.02191      9.86058      8.17221        -0.001625      0.003470      0.000134
      5.29704     14.65488      6.33198        -0.000887      0.000722      0.000943
      8.15635     11.15009     15.07188         0.000585     -0.000452      0.000255
      6.11677     11.00638      6.20603        -0.000525     -0.000374     -0.000762
      4.80126     12.14408     13.84793         0.000184      0.000120      0.000002
      6.71717     11.24774      2.25612         0.000054      0.000180     -0.001023
      5.40327     12.56292      9.82191        -0.001554      0.001659      0.000887
      3.36291     12.24679      1.04661         0.000580      0.001452     -0.001339
      5.99952      1.54187      9.79582         0.000192      0.001158     -0.000625
      1.98868     13.47194      8.02702        -0.001848      0.000391     -0.001251
      9.51575     14.87747     15.38798         0.000336      0.000650     -0.000903
      5.40295      7.74078      2.31180         0.000421     -0.000142      0.000530
      8.51357     13.38000     11.78833        -0.000767      0.000113     -0.000324
      4.29098      5.35149      3.77086        -0.000254      0.000331     -0.001276
      6.68617      3.49908     12.40947         0.000317      0.000398      0.000597
      4.56906     12.60451      3.76886        -0.000311      0.000094     -0.000959
      6.96393     10.75036     12.40573         0.000731      0.000118      0.000210
 -----------------------------------------------------------------------------------
    total drift:                                0.004176     -0.018854      0.010892
```

The levels, in eV, are:

```
on the mesh  k = 0.0000 0.0000 0.0000  highest filled -0.1960  lowest empty 3.2857
on the mesh  k = 0.3333 0.0000 0.0000  highest filled -0.2488  lowest empty 3.2713
at an edge   k = 0.0000 0.0000 0.0000  highest filled -0.1960  lowest empty 3.2857
at an edge   k = 0.5000 0.0000 0.5000  highest filled -0.2567  lowest empty 3.2392
```

The gap is 3.2392 − (-0.1960) = 3.4352 eV.

At a misfit of +2.0% the points were:

```
point 1
DAV:  10    -0.867812607098E+03    0.56340E-06   -0.43023E-06   870   0.952E-03
   1 F= -.86781261E+03 E0= -.86781261E+03  d E =-.459745E-46
  in kB      -5.73266    -3.92724     0.08117     0.17951     0.02191    -0.06638
  largest force 12.1 meV/Å
point 2
DAV:   8    -0.867815786296E+03   -0.18601E-05   -0.31651E-06   810   0.122E-02
   1 F= -.86781579E+03 E0= -.86781579E+03  d E =-.289464E-36
  in kB      -5.96396    -4.28359    -0.68215     0.13820     0.01245    -0.00909
  largest force 15.9 meV/Å
point 3
DAV:   9    -0.867815863561E+03    0.22431E-05   -0.13550E-06   615   0.949E-03
   1 F= -.86781586E+03 E0= -.86781586E+03  d E =-.615373E-29
  in kB      -5.96184    -4.26731    -0.83748     0.12717     0.00533    -0.00972
  largest force 12.1 meV/Å
point 4
DAV:   7    -0.867816169836E+03    0.20312E-05   -0.42964E-06   735   0.105E-02
   1 F= -.86781617E+03 E0= -.86781617E+03  d E =-.118707E-27
  in kB      -5.93571    -4.23288    -0.74084     0.13402     0.00787    -0.01780
  largest force 8.6 meV/Å
```

The last point's cell, positions and forces are:

```
  volume of cell :     1656.46
      direct lattice vectors                 reciprocal lattice vectors
     6.952827787  0.003216625 -0.021164843     0.143755807 -0.005468019 -0.024012495
     0.577799981 15.095738035  0.021585547    -0.000052356  0.066256062 -0.007129771
     2.699966832  1.699867661 15.776828095     0.000192922 -0.000097986  0.063361639

 POSITION                                       TOTAL-FORCE (eV/Angst)
 -----------------------------------------------------------------------------------
      3.99222      7.81854      8.51617         0.000284     -0.000201     -0.006477
      7.44175     16.77912     15.76869         0.000781     -0.000800      0.008538
      4.27784     15.36276      8.52140         0.000994      0.004314      0.000048
      7.15269      9.23137     15.75919         0.000974      0.000086      0.003439
      4.17519      2.42743      6.01742         0.000363     -0.000303     -0.000369
      7.25062      6.96444      9.66371         0.000407     -0.000506      0.000169
      4.46366      9.97496      6.02787         0.000224     -0.000570     -0.000343
      7.53953     14.51274      9.67414        -0.000112     -0.000263      0.000375
      3.45916      2.78043     14.05029        -0.001524     -0.002855      0.001225
      0.90602      6.49463      1.67951        -0.003455      0.004203     -0.000552
      3.74843     10.32749     14.06080        -0.001680     -0.000172      0.001027
      1.19484     14.04277      1.68995        -0.003562      0.003319      0.001406
      2.93275      2.86495      4.11602        -0.000029     -0.000440      0.000331
      2.59849      2.39304     11.62857        -0.000245     -0.000214     -0.000415
      1.76055      6.86253      4.07956         0.000104      0.000857     -0.000119
      6.21406     16.44486     13.43257        -0.000286     -0.000738     -0.000338
      1.76697      1.25483      0.76984         0.000306     -0.000339     -0.001194
      2.85447      2.68414      7.89263         0.000172      0.000183     -0.000315
      5.17506      7.74644      6.13269         0.002095      0.000455     -0.001013
      8.13483      4.02262     14.70267         0.000058      0.000059     -0.000576
      5.97952      3.85271      6.02228         0.000461      0.000469     -0.000325
      4.59391      5.03622     13.48065         0.000095     -0.000291     -0.000072
      6.70647      4.24128      2.15091         0.000076     -0.000369      0.000188
      5.33369      5.65021      9.52940         0.001349     -0.000706     -0.000794
      3.16651      5.26220      0.95583        -0.000749     -0.001309      0.000152
      6.48001      9.14913      9.53091         0.000992      0.000063      0.000201
      1.75007      6.52393      7.95379         0.000664     -0.000124     -0.000261
      9.55044      8.03937     14.90611        -0.000308     -0.000945      0.000309
      5.39463      0.38834      2.26116        -0.000664      0.000311     -0.000787
      8.32396      6.45923     11.64593         0.000779     -0.000259     -0.000612
      3.22187     10.41220      4.12594        -0.000369      0.000337      0.001463
      2.88758      9.93993     11.63899        -0.000511      0.000257     -0.000524
      2.04961     14.41040      4.09000        -0.000034      0.000830      0.000257
      5.92573      8.89678     13.42207        -0.000703     -0.001039     -0.000514
      2.05589      8.80249      0.78048         0.000167     -0.000288     -0.000792
      3.14298     10.23386      7.90279         0.000683     -0.001316     -0.000287
      5.46549     15.29484      6.14224         0.001226     -0.000161     -0.000292
      8.42424     11.57031     14.71295        -0.000497      0.000179     -0.000209
      6.26870     11.39940      6.03212         0.000023      0.001459      0.000565
      4.88295     12.58349     13.49092        -0.000031      0.000299      0.000250
      6.99549     11.78919      2.16115        -0.000101     -0.000256      0.000690
      5.62207     13.19925      9.54001         0.000870     -0.000903     -0.000723
      3.45528     12.81010      0.96614        -0.000620     -0.001002      0.000498
      6.19411      1.60231      9.51953        -0.001491     -0.000639      0.000134
      2.03722     14.06944      7.96321         0.001433      0.000768      0.000105
      9.83930     15.58748     14.91658        -0.000164     -0.000656      0.000391
      5.68381      7.93635      2.27234        -0.000863      0.000348     -0.000918
      8.61338     14.00673     11.65594         0.000497      0.000178     -0.000554
      4.44843      5.52316      3.61660         0.000385     -0.000304     -0.000170
      6.86664      3.71650     12.08796         0.000514     -0.000444     -0.001126
      4.73734     13.07065      3.62676         0.000282     -0.000502     -0.000110
      7.15582     11.26425     12.09867         0.000745     -0.000062     -0.000979
 -----------------------------------------------------------------------------------
    total drift:                                0.013170      0.009258      0.004956
```

The levels, in eV, are:

```
on the mesh  k = 0.0000 0.0000 0.0000  highest filled -0.6330  lowest empty 2.8992
on the mesh  k = 0.3333 0.0000 0.0000  highest filled -0.7088  lowest empty 2.8697
at an edge   k = 0.0000 0.0000 0.0000  highest filled -0.6331  lowest empty 2.8988
at an edge   k = 0.5000 0.0000 0.5000  highest filled -0.7139  lowest empty 2.8477
```

The gap is 2.8477 − (-0.6330) = 3.4807 eV.

The stress that the unstrained cell keeps does work on any strain, which would favour one sign. So the strain energy is the energy less V₀ σ₀:ε, where ε is the whole strain of the relaxed cell. Together, the points are:

| misfit (%) | energy (meV/atom) | strain energy (meV/atom) | from the elastic tensor (meV/atom) | mean tension in the plane (GPa) | strain along the normal (%) | space group | gap (eV) |
| --- | --- | --- | --- | --- | --- | --- | --- |
| -2.0 | 2.15 | 2.12 | 1.95 | -0.568 | 1.42 | P1 | 3.435 |
| 0.0 | 0.00 | 0.00 | 0.00 | 0.000 | 0.00 | P1 | 3.454 |
| 2.0 | 1.77 | 1.80 | 1.95 | 0.439 | -1.15 | P1 | 3.481 |

The elastic tensor gives this plane a biaxial modulus M of 25.2 GPa, an energy of M e² per volume, and a strain along the normal of -0.63 e. The strain energies depart from that as the response stops being linear.

A strain can split a band edge or change which band it is, so the gap's slope is given for each side, from the unstrained point and the nearest other. For each 1% by which the misfit rises it is +10 meV when squeezed and +13 meV when stretched.

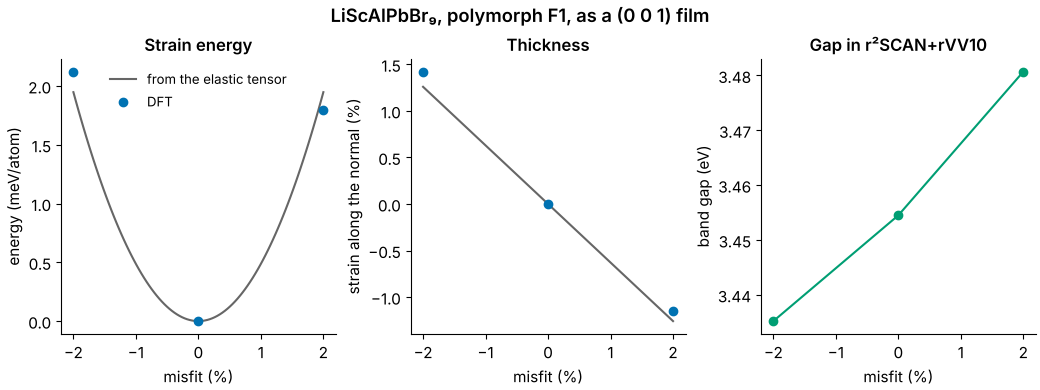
The strain energy of polymorph F1 when its (0 0 1) plane is stretched or squeezed equally in all directions (left), and its strain along the normal (middle) and its gap in DFT (right). The grey lines are what the elastic tensor predicts.

### How far to trust it

The error bars are those of the fits, and leave out the functional's error and the effect of temperature. These runs follow this polymorph alone, in its own cell and symmetry, so they would miss most transitions. These gaps are those of r²SCAN+rVV10, which are usually too small, so their changes mean more than their sizes.

## Ideal strength of LiScAlPbBr9, polymorph F1

The ideal strength is the highest stress that a perfect crystal bears before it gives way. A real one fails at its flaws far sooner, but the ideal strength sets the limit, and shows which bonds go first and whether shear or tension is the easier way to fail.

The values are for this polymorph's structure F1-1.

The settings and the unstrained structure are those of the elastic constants: VASP with plane waves up to 600 eV and r²SCAN+rVV10, in a cell of 52 atoms with a 3×1×1 k-mesh. There is no spin polarisation or spin–orbit coupling. A load is applied in steps, each to the last one's relaxed cell. One strain is imposed, and the other five and the atoms relax until those stresses match the unstrained cell's, to forces under 10 meV/Å, or 20 after eight points. A relaxation starts from a guess in the open learned potential PET-OMat, where that stays near the start. That guess could break a bond too soon, so where the stress falls by over 3% straight after its highest, the step is done again without it. A load ends once its stress has fallen by about 2% from its highest, or after twelve steps, or at a step that doesn't settle. So only the first peak is found, which may be a slip or a change of structure rather than a fracture. The first pull is across the most widely spaced planes. The shear slides the most widely spaced planes along their shortest repeat, in one sense only. Spacings and repeats are those of the calculated supercell, and the crystal's own may differ. The cell keeps whatever symmetry the load leaves it, so a weaker way of failing that breaks that symmetry, or needs a larger cell, would be missed. The numbers of k-points and of points in the Fourier grids stay as they were, so along a stretch the k-mesh gets finer and the grids coarser.

For each point the listings have VASP's last cycle, its energy in eV and its stress, and then the largest force. The stress is in kbar, in the order xx, yy, zz, xy, yz, zx, and is positive in compression. In the tables it is multiplied by −0.1 and resolved on the load. It is the true stress, and the strain is the engineering one. Normal stresses first have the finite basis's offset taken off, which is 0.076 GPa, with tension positive, times the unstrained volume over the cell's own. The unstrained cell keeps a stress of -0.004 -0.006 -0.004 -0.001 0.002 -0.001 GPa, with tension positive and in the order xx, yy, zz, yz, xz, xy. Indices are the conventional cell's, and Cartesian directions refer to the frame that has x along a and y in the plane of a and b. The unstrained cell's last point was:

```
DAV:  14    -0.867908068486E+03    0.54752E-08   -0.53503E-09   525   0.750E-04
   1 F= -.86790807E+03 E0= -.86790807E+03  d E =-.222700E-27
  in kB      -0.72572    -0.70679    -0.72322     0.00695     0.00592    -0.01606
```

Gaps are followed on the k-mesh alone, whose points are in the calculated cell's reciprocal vectors, so the true one may be smaller.

The levels, in eV, are:

```
on the mesh  k = 0.0000 0.0000 0.0000  highest filled -0.4082  lowest empty 3.0957
on the mesh  k = 0.3333 0.0000 0.0000  highest filled -0.4770  lowest empty 3.0729
```

The gap is 3.0729 − (-0.4082) = 3.4811 eV.

### The pull across (0 0 1)

In Cartesian axes the pull is along (0.00, 0.00, 1.00). Each step adds a strain of 4% to the last cell. Step 2, where the stress falls, started without a guess.

Step 1:

```
point 1
DAV:  10    -0.867396868799E+03   -0.69560E-06   -0.22889E-06   840   0.119E-02
   1 F= -.86739687E+03 E0= -.86739687E+03  d E =-.154378E-26
  in kB     -10.13673    -6.70247   -24.70909     0.90435     0.16331    -1.08192
  largest force 611.8 meV/Å
point 2
DAV:  10    -0.867772975661E+03    0.42273E-06   -0.31939E-06   825   0.123E-02
   1 F= -.86777298E+03 E0= -.86777298E+03  d E =-.135909E-41
  in kB      -0.16913    -1.05301    -5.82853    -0.03456     0.67472     0.46422
  largest force 90.6 meV/Å
point 3
DAV:   9    -0.867783272045E+03   -0.21815E-05   -0.76748E-06   930   0.958E-03
   1 F= -.86778327E+03 E0= -.86778327E+03  d E =-.142782E-33
  in kB      -0.72715    -0.63439    -6.68470     0.07452    -0.05382    -0.04206
  largest force 26.8 meV/Å
point 4
DAV:   9    -0.867784396239E+03   -0.18764E-05   -0.16650E-06   690   0.995E-03
   1 F= -.86778440E+03 E0= -.86778440E+03  d E =-.138239E-34
  in kB      -0.80001    -0.68505    -6.42311     0.06125    -0.08735    -0.05643
  largest force 21.3 meV/Å
point 5
DAV:   8    -0.867785634320E+03   -0.71086E-06   -0.17471E-05  1200   0.133E-02
   1 F= -.86778563E+03 E0= -.86778563E+03  d E =-.176538E-36
  in kB      -0.76556    -0.76109    -6.12402     0.03655    -0.02980     0.01276
  largest force 30.0 meV/Å
point 6
DAV:   9    -0.867786137357E+03   -0.82521E-06   -0.31539E-06   690   0.103E-02
   1 F= -.86778614E+03 E0= -.86778614E+03  d E =-.308535E-39
  in kB      -0.63676    -0.80063    -5.84491     0.00124     0.05840     0.11866
  largest force 26.8 meV/Å
point 7
DAV:   9    -0.867787743799E+03   -0.15324E-05   -0.33751E-06   690   0.105E-02
   1 F= -.86778774E+03 E0= -.86778774E+03  d E =-.116385E-39
  in kB      -0.61280    -0.75089    -5.97256     0.01043     0.06159     0.06143
  largest force 21.2 meV/Å
point 8
DAV:  10    -0.867788712149E+03    0.80420E-06   -0.62742E-06   945   0.946E-03
   1 F= -.86778871E+03 E0= -.86778871E+03  d E =-.653838E-45
  in kB      -0.73323    -0.79103    -6.30962     0.12709    -0.02356    -0.11410
  largest force 61.7 meV/Å
point 9
DAV:  10    -0.867791724834E+03    0.84852E-06   -0.42324E-06   765   0.958E-03
   1 F= -.86779172E+03 E0= -.86779172E+03  d E =-.894987E-49
  in kB      -0.88424    -0.88098    -6.05348     0.17016    -0.06016    -0.17735
  largest force 54.7 meV/Å
point 10
DAV:  10    -0.867792276457E+03    0.54365E-06   -0.59598E-06   810   0.116E-02
   1 F= -.86779228E+03 E0= -.86779228E+03  d E =-.229878E-47
  in kB      -0.97740    -0.59224    -4.69892    -0.02026    -0.12922    -0.18575
  largest force 82.7 meV/Å
point 11
DAV:  10    -0.867796483962E+03    0.23623E-06   -0.13334E-06   660   0.120E-02
   1 F= -.86779648E+03 E0= -.86779648E+03  d E =-.136167E-44
  in kB      -0.76243    -0.75363    -4.58675     0.02367    -0.01394     0.00011
  largest force 26.7 meV/Å
point 12
DAV:  10    -0.867796321265E+03   -0.10606E-05   -0.13688E-06   645   0.860E-03
   1 F= -.86779632E+03 E0= -.86779632E+03  d E =-.173324E-41
  in kB      -0.61370    -0.77747    -4.66431     0.01587     0.01127    -0.02150
  largest force 42.8 meV/Å
point 13
DAV:   7    -0.867797239785E+03   -0.23375E-06   -0.25230E-05  1470   0.181E-02
   1 F= -.86779724E+03 E0= -.86779724E+03  d E =-.822445E-40
  in kB      -0.68387    -0.68954    -4.68062     0.00675    -0.02108    -0.05456
  largest force 15.9 meV/Å
point 14
DAV:  10    -0.867796228756E+03   -0.53762E-07   -0.81457E-06   870   0.125E-02
   1 F= -.86779623E+03 E0= -.86779623E+03  d E =-.772636E-39
  in kB      -0.93230    -0.83848    -4.25159     0.02547    -0.05030    -0.07649
  largest force 37.2 meV/Å
point 15
DAV:   9    -0.867797340717E+03    0.24764E-05   -0.69322E-06   885   0.120E-02
   1 F= -.86779734E+03 E0= -.86779734E+03  d E =-.259182E-39
  in kB      -0.69213    -0.67268    -4.51359     0.02014    -0.00981    -0.02862
  largest force 20.3 meV/Å
point 16
DAV:   9    -0.867797606910E+03   -0.13614E-05   -0.20067E-06   660   0.105E-02
   1 F= -.86779761E+03 E0= -.86779761E+03  d E =-.410884E-39
  in kB      -0.75529    -0.75859    -4.41832     0.02728    -0.01077    -0.02369
  largest force 15.2 meV/Å
```

The last point's cell, positions and forces are:

```
  volume of cell :     1639.47
      direct lattice vectors                 reciprocal lattice vectors
     6.836193981  0.150022800  0.105160072     0.146863312 -0.008744115 -0.025430477
     0.887015563 14.467535608  0.148021079    -0.001407910  0.069281415 -0.007313120
     2.993360464  1.819541158 16.661289806    -0.000914440 -0.000560315  0.060244842

 POSITION                                       TOTAL-FORCE (eV/Angst)
 -----------------------------------------------------------------------------------
      4.05392      7.39289      8.80730         0.000978      0.005880      0.002555
      7.98872     16.36246     16.86833         0.009501      0.002193      0.006303
      4.51071     14.63988      8.91132        -0.008079      0.007584     -0.010434
      7.55182      9.13036     16.79452        -0.010120     -0.002720     -0.000589
      4.23083      2.56019      6.57433        -0.001405     -0.001767     -0.001637
      7.44334      6.89625     10.22342        -0.002742      0.000217     -0.001224
      4.67787      9.79507      6.64448        -0.003935     -0.001943      0.002870
      7.88982     14.12727     10.30142        -0.003021      0.004620      0.000669
      3.78074      2.77916     14.87287        -0.002935      0.002840     -0.001616
      1.05123      6.32881      1.84714        -0.000214     -0.002611     -0.001717
      4.22445     10.01304     14.94685        -0.003115      0.003110     -0.000059
      1.49411     13.56302      1.92199         0.000353     -0.002327     -0.002972
      2.86512      3.05531      4.77708         0.001308     -0.000678      0.002782
      2.99938      2.19667     12.46477         0.000472     -0.000125      0.000995
      1.84216      6.90565      4.23337         0.001147     -0.000152      0.000405
      6.87988     15.81054     14.49794        -0.001561     -0.000644     -0.001368
      1.74791      1.33120      0.71034         0.000360     -0.000782      0.001450
      3.06025      2.68260      8.56385         0.001103      0.002788     -0.002803
      5.35462      7.55696      6.55594        -0.001722      0.002886      0.001934
      8.33138      4.18440     15.52641         0.002533     -0.000701      0.003929
      6.05811      3.93651      6.50569         0.000764      0.000208      0.000823
      4.85529      5.01965     14.17250         0.000982     -0.000892     -0.001055
      6.80009      4.22628      2.58926        -0.000466      0.000510      0.000980
      5.45441      5.69213     10.20655         0.005485      0.001589      0.000703
      3.32729      5.06564      1.27068        -0.000447      0.001114      0.000413
      6.91198      9.14031     10.24628        -0.002418     -0.008926     -0.002486
      1.83803      6.28485      8.21516        -0.002066      0.000448      0.001424
      9.92474      7.93019     16.08770        -0.000263      0.000364     -0.001058
      5.23075      0.66827      2.38843         0.001392     -0.001120      0.000222
      8.67478      6.26933     12.07508        -0.001533      0.001618     -0.002798
      3.31221     10.29081      4.84751         0.001356     -0.000201      0.001987
      3.44329      9.43075     12.53914         0.000135     -0.000888     -0.000399
      2.28394     14.13918      4.30876         0.000941     -0.000108     -0.000190
      6.43649      8.57596     14.42371        -0.000578     -0.000041      0.000116
      2.19196      8.56419      0.78464         0.000600     -0.001101      0.000182
      3.50612      9.91216      8.63367         0.004975     -0.004241     -0.006277
      5.79515     14.79030      6.63834        -0.003352      0.002441      0.007118
      8.77497     11.41681     15.60167         0.002021     -0.001219      0.001579
      6.50512     11.17112      6.57894         0.001192      0.000286      0.000043
      5.29951     12.25315     14.24738         0.001445     -0.001174     -0.001153
      7.24210     11.46110      2.66365        -0.000862      0.000616      0.000717
      5.90335     12.91923     10.28216         0.003518     -0.005692      0.002833
      3.77069     12.30102      1.34634        -0.000333      0.001024      0.001374
      6.46081      1.90147     10.17479        -0.002341     -0.003403     -0.000102
      2.29166     13.52329      8.29830         0.010021      0.000330     -0.004263
     10.36756     15.16496     16.16196        -0.000096      0.000113     -0.000130
      5.67426      7.89988      2.46293         0.002177     -0.001112      0.000917
      9.11809     13.50394     12.15542         0.002314     -0.000663      0.003718
      4.51818      5.54269      3.95453         0.000879     -0.000371     -0.001576
      7.15828      3.63879     12.87907        -0.003233      0.001083     -0.003089
      4.96290     12.78110      4.03125        -0.000262     -0.001637     -0.002864
      7.60128     10.87012     12.95164        -0.000851      0.003376      0.002817
 -----------------------------------------------------------------------------------
    total drift:                               -0.004839      0.014629      0.001218
```

The levels, in eV, are:

```
on the mesh  k = 0.0000 0.0000 0.0000  highest filled -0.5533  lowest empty 2.9808
on the mesh  k = 0.3333 0.0000 0.0000  highest filled -0.6181  lowest empty 2.9525
```

The gap is 2.9525 − (-0.5533) = 3.5058 eV.

Step 2:

```
point 1
DAV:  10    -0.867161071139E+03   -0.21204E-05   -0.21063E-06   840   0.128E-02
   1 F= -.86716107E+03 E0= -.86716107E+03  d E =-.208943E-43
  in kB      -9.75366    -6.83150   -26.81033     0.80722     0.13712    -0.63323
  largest force 641.5 meV/Å
point 2
DAV:  10    -0.867562551372E+03    0.47190E-06   -0.58609E-06   975   0.136E-02
   1 F= -.86756255E+03 E0= -.86756255E+03  d E =-.282325E-62
  in kB      -0.46036    -1.30803    -8.44988     0.10046     0.92853     0.33562
  largest force 87.8 meV/Å
point 3
DAV:  10    -0.867605652016E+03   -0.46530E-06   -0.24333E-05  1425   0.152E-02
   1 F= -.86760565E+03 E0= -.86760565E+03  d E =-.675659E-43
  in kB      -0.77300    -0.96046    -7.04236     0.30000     0.03669     0.17448
  largest force 35.2 meV/Å
point 4
DAV:  10    -0.867629645603E+03   -0.29147E-07   -0.23382E-05  1320   0.120E-02
   1 F= -.86762965E+03 E0= -.86762965E+03  d E =-.270869E-25
  in kB      -0.92377    -1.03204    -5.75107     0.34672    -0.26406    -0.00182
  largest force 44.2 meV/Å
point 5
DAV:  10    -0.867650711819E+03   -0.97921E-06   -0.99463E-06  1065   0.130E-02
   1 F= -.86765071E+03 E0= -.86765071E+03  d E =-.192216E-30
  in kB      -0.90003    -0.99966    -4.71406     0.24459    -0.30295    -0.01835
  largest force 32.2 meV/Å
point 6
DAV:  10    -0.867668163321E+03   -0.19306E-05   -0.10887E-05  1125   0.124E-02
   1 F= -.86766816E+03 E0= -.86766816E+03  d E =-.313150E-41
  in kB      -0.68133    -0.68536    -4.08301     0.08421    -0.15701     0.04788
  largest force 45.7 meV/Å
point 7
DAV:  11    -0.867684412417E+03    0.15574E-05   -0.16535E-06   720   0.810E-03
   1 F= -.86768441E+03 E0= -.86768441E+03  d E =-.134890E-51
  in kB      -0.64582    -0.75844    -3.98552     0.03110     0.02242     0.08739
  largest force 37.4 meV/Å
point 8
DAV:  11    -0.867699012226E+03    0.17290E-05   -0.22281E-06   735   0.927E-03
   1 F= -.86769901E+03 E0= -.86769901E+03  d E =-.155515E-60
  in kB      -0.79282    -0.87148    -4.24090     0.02056     0.14211     0.10189
  largest force 49.6 meV/Å
point 9
DAV:  11    -0.867705318530E+03    0.11544E-05   -0.34345E-06   750   0.116E-02
   1 F= -.86770532E+03 E0= -.86770532E+03  d E =-.745586E-67
  in kB      -0.84772    -0.57077    -4.36081     0.00446     0.21773     0.02069
  largest force 70.5 meV/Å
point 10
DAV:   9    -0.867712088457E+03    0.84049E-06   -0.11878E-05  1185   0.174E-02
   1 F= -.86771209E+03 E0= -.86771209E+03  d E =-.655143E-57
  in kB      -0.68272    -0.58660    -3.52370     0.11327    -0.03308    -0.09304
  largest force 37.0 meV/Å
point 11
DAV:   9    -0.867713637539E+03   -0.14588E-05   -0.12185E-05  1050   0.138E-02
   1 F= -.86771364E+03 E0= -.86771364E+03  d E =-.109672E-50
  in kB      -0.73367    -0.74647    -3.59898     0.06885    -0.05372    -0.08599
  largest force 28.3 meV/Å
point 12
DAV:   7    -0.867714398789E+03   -0.66205E-06   -0.20201E-05  1440   0.174E-02
   1 F= -.86771440E+03 E0= -.86771440E+03  d E =-.219471E-49
  in kB      -0.65450    -0.66623    -3.72551     0.00845    -0.00255    -0.06237
  largest force 16.4 meV/Å
```

The last point's cell, positions and forces are:

```
  volume of cell :     1637.92
      direct lattice vectors                 reciprocal lattice vectors
     6.867501337  0.479428416  0.317662110     0.148089020 -0.016380682 -0.028798456
     1.601898425 13.948610262  0.303343290    -0.004706982  0.072395450 -0.007502408
     3.616151207  2.041793792 17.433793023    -0.002616438 -0.000961188  0.058015142

 POSITION                                       TOTAL-FORCE (eV/Angst)
 -----------------------------------------------------------------------------------
      4.57566      7.22954      9.11874         0.006835      0.003540     -0.001896
      4.17535      0.29375      0.20169         0.002991     -0.001696     -0.001373
      5.37573     14.20634      9.27849         0.001449     -0.001993     -0.002013
      4.96947      7.24169      0.35683         0.006241      0.015098      0.000929
      4.54125      2.85376      7.15053        -0.011891      0.003654      0.003845
      8.06920      7.04882     10.76500         0.002260     -0.003817     -0.006390
      5.34535      9.82904      7.29840        -0.003940      0.004579      0.003586
      8.86978     14.02062     10.91883         0.003282     -0.002306     -0.010717
      4.42123      2.77178     15.55936        -0.000958     -0.001264      0.001037
      1.45671      6.34112      2.06577        -0.005687     -0.002881     -0.002035
      5.22285      9.74440     15.71364        -0.007484     -0.006093     -0.000198
      2.25766     13.31689      2.21422         0.002046      0.001723      0.001220
      3.10517      3.54624      5.48385         0.001322     -0.001920     -0.000898
      3.64618      1.78399     13.29215         0.000615     -0.001691     -0.002744
      2.25605      7.31090      4.32197         0.000362      0.001026      0.000545
      8.34053     15.38811     15.56175        -0.000783      0.000860     -0.000995
      1.70392      1.49103      0.56467        -0.000050      0.001480      0.003169
      3.49638      2.78779      9.21602         0.001865     -0.003931     -0.004931
      5.87517      7.57861      6.92106        -0.007175     -0.008322     -0.004231
      8.95074      4.48623     16.29366        -0.001598     -0.002124      0.000345
      6.45376      4.07613      7.11031         0.004338      0.004521      0.001368
      5.36751      4.95767     14.56036        -0.000605      0.001469     -0.000086
      7.36356      4.60695      3.29434        -0.002108      0.001556     -0.001305
      6.04201      5.93357     10.73586         0.003421     -0.000907      0.002003
      3.80583      5.09451      1.66672        -0.000782     -0.000978     -0.001353
      7.70004      9.30135     11.08924        -0.002052     -0.000198     -0.002323
      9.18200      6.80523      8.74549         0.004446      0.001343      0.008867
      4.18869      7.61792     17.04254         0.001377      0.000993     -0.000994
      5.20810      1.15458      2.55799         0.000228      0.000109      0.000671
      9.37253      6.19246     12.46903        -0.001714      0.002505     -0.001160
      3.91107     10.52118      5.63023        -0.002507     -0.003044     -0.002124
      4.44881      8.75662     13.44533         0.001099      0.000810      0.000560
      3.05617     14.28575      4.47147        -0.000029      0.000238      0.000023
      7.53930      8.40945     15.41078         0.001658     -0.000498     -0.000447
      2.50769      8.46072      0.71918         0.000209      0.002179      0.002524
      4.29720      9.76057      9.36153         0.002072     -0.004173      0.000519
      6.67003     14.55159      7.07597        -0.003326     -0.006647     -0.001692
      9.75274     11.45467     16.44935        -0.003260     -0.003444     -0.003348
      7.25801     11.05177      7.26139         0.001294      0.001962      0.000112
      6.17044     11.92963     14.71560        -0.002031      0.004324      0.000322
      8.16345     11.58348      3.44262         0.000735     -0.002977     -0.002268
      6.84355     12.90442     10.89005        -0.001816     -0.000232     -0.000713
      4.60692     12.07535      1.81352         0.002087      0.001398      0.004648
      6.89520      2.32401     10.93840         0.000382      0.006071      0.000141
      9.98434     13.78031      8.89965         0.000267     -0.000183      0.011841
      4.98695     14.59658     17.19144         0.000400     -0.000697     -0.000618
      6.00810      8.12453      2.71035         0.001224     -0.001879      0.000694
     10.17225     13.16575     12.62377         0.001854      0.000843      0.000781
      4.86593      5.84408      4.31870         0.000871      0.002175      0.008313
      7.88350      3.64870     13.65555         0.001813     -0.002629     -0.003769
      5.66786     12.82130      4.46773        -0.003748      0.004086      0.005044
      8.68551     10.62026     13.81019         0.004505     -0.002019     -0.002485
 -----------------------------------------------------------------------------------
    total drift:                                0.015885     -0.014799      0.012709
```

The levels, in eV, are:

```
on the mesh  k = 0.0000 0.0000 0.0000  highest filled -0.5198  lowest empty 2.9798
on the mesh  k = 0.3333 0.0000 0.0000  highest filled -0.5798  lowest empty 2.9330
```

The gap is 2.9330 − (-0.5198) = 3.4528 eV.

The table follows the longest of each kind of bond that the unstrained crystal has, which are the contacts within 1.2 times an atom's nearest distance and under 1 Å longer than the sum of the covalent radii, or else under 1.1 times that sum, counting only a cation's distances to anions. Together, the steps are:

| strain (%) | stress (GPa) | energy (meV/atom) | volume (Å³/atom) | space group | gap on the mesh (eV) | longest Al–Br (Å) | longest Li–Br (Å) | longest Pb–Br (Å) | longest Sc–Br (Å) |
| --- | --- | --- | --- | --- | --- | --- | --- | --- | --- |
| 0.00 | -0.004 | 0.00 | 30.974 | P1 | 3.481 | 2.339 | 2.964 | 3.395 | 2.730 |
| 4.00 | 0.367 | 2.12 | 31.528 | P1 | 3.506 | 2.340 | 3.646 | 3.395 | 2.726 |
| 8.22 | 0.297 | 3.72 | 31.498 | P1 | 3.453 | 2.343 | 4.235 | 3.669 | 2.723 |

In the relaxed steps the other five stresses stay within 0.007 GPa of the unstrained cell's. The first step's rise in stress over its strain is 9.3 GPa, where the elastic tensor, calculated separately, gives 19.3 for a very small one. The work of a step is the mean of stress times volume at its two ends, times its logarithmic strain, summed over the components. Up to step 1 that comes to 1.4 meV per atom, against a rise in energy of 2.1.

The highest stress is 0.37 GPa, at step 1, so the peak lies at a strain between 0.0 and 8.2%. If the curve bends downwards, no step rises by more than the one before it, so the peak is at most 2 × 0.367 − (-0.004) = 0.74 GPa. The strength is then 0.37 to 0.74 GPa. At step 2 the bond that has stretched most in proportion, which need not be the longest, is Li–Br, from 2.96 Å at rest to 4.24.

### The shear on (0 0 −1) along [1 0 0]

In Cartesian axes the plane's normal is (0.00, 0.00, -1.00), and the side that it faces slides along (1.00, 0.00, 0.00). Each step adds a strain of 5.3% to the last cell. Step 4, where the stress falls, started without a guess.

Step 1:

```
point 1
DAV:  12    -0.867827997861E+03   -0.62749E-06   -0.56550E-07   750   0.581E-03
   1 F= -.86782800E+03 E0= -.86782800E+03  d E =-.801827E-36
  in kB      -0.47433    -0.64644    -0.55040     0.03397    -0.01450     2.76878
  largest force 16.2 meV/Å
point 2
DAV:   9    -0.867829795622E+03   -0.21286E-05   -0.19254E-06   705   0.925E-03
   1 F= -.86782980E+03 E0= -.86782980E+03  d E =-.262701E-28
  in kB      -0.70772    -0.68086    -0.74983    -0.00573     0.01530     2.89843
  largest force 8.4 meV/Å
point 3
DAV:   7    -0.867830126676E+03    0.76633E-06   -0.16178E-05  1350   0.175E-02
   1 F= -.86783013E+03 E0= -.86783013E+03  d E =-.809701E-26
  in kB      -0.75282    -0.72882    -0.74648     0.01860    -0.00274     2.88404
  largest force 11.9 meV/Å
point 4
DAV:   7    -0.867830184117E+03    0.67935E-06   -0.19004E-06   660   0.865E-03
   1 F= -.86783018E+03 E0= -.86783018E+03  d E =-.667101E-25
  in kB      -0.72495    -0.69734    -0.70900     0.00082    -0.00168     2.89607
  largest force 7.2 meV/Å
```

The last point's cell, positions and forces are:

```
  volume of cell :     1620.45
      direct lattice vectors                 reciprocal lattice vectors
     6.826157761 -0.051639240  0.000586680     0.146463551 -0.004381656 -0.016318977
     0.448026655 14.831234825  0.038863076     0.000510701  0.067428467 -0.007107860
     1.833548851  1.673449525 16.006860987    -0.000006608 -0.000163549  0.062491066

 POSITION                                       TOTAL-FORCE (eV/Angst)
 -----------------------------------------------------------------------------------
      3.41162      7.70601      8.64118         0.002102     -0.004770     -0.004923
      6.36167     16.46425     16.03136        -0.003325      0.004655      0.000593
      3.63879     15.11551      8.66069        -0.002229     -0.003689     -0.002543
      6.13797      9.05027     16.01248        -0.005277      0.000723     -0.001278
      3.79951      2.36403      6.11118         0.000490     -0.000785     -0.000291
      6.53929      6.77769      9.83748         0.000446     -0.000017      0.000744
      4.02365      9.78044      6.12944         0.000447     -0.000706     -0.000432
      6.76473     14.19255      9.85719         0.000697      0.000002      0.000687
      2.63450      2.73165     14.26542         0.002234      0.002754      0.001139
      0.78792      6.37050      1.70073         0.001999      0.002903      0.000674
      2.85883     10.14687     14.28517         0.001333      0.002930      0.001185
      1.01192     13.78637      1.71980         0.002641      0.002950      0.000792
      2.67804      2.78590      4.13711        -0.001042     -0.000485      0.000397
      1.86360      2.40749     11.80002         0.000533     -0.000445      0.000333
      1.55903      6.69767      4.13838         0.000965      0.000236      0.000226
      5.22607     16.09257     13.67193         0.000678      0.000394      0.001957
      1.75972      1.24085      0.77176         0.000531      0.001338      0.000674
      2.36877      2.67047      7.89825         0.000425     -0.002398      0.000133
      4.70318      7.55029      6.29293         0.000950     -0.000757     -0.000898
      7.21192      3.94437     14.92586         0.000913      0.001060     -0.000455
      5.63286      3.75096      6.17959        -0.000148     -0.000646     -0.000634
      3.78051      4.98879     13.72621         0.001162      0.000799     -0.000496
      6.45671      4.06707      2.19076         0.000545      0.000413      0.000192
      4.63418      5.45335      9.66705        -0.001653     -0.000819     -0.000294
      3.02810      5.12048      1.00375         0.000605      0.000662      0.000201
      5.73593      8.95348      9.70676        -0.001642     -0.000752     -0.000552
      1.18382      6.41598      8.11919        -0.001923     -0.002388     -0.001566
      8.48681      7.82933     15.16375         0.000481      0.000932      0.000727
      5.25190      0.38382      2.29163         0.001060      0.000563      0.001379
      7.55654      6.29885     11.84752        -0.000124     -0.000816     -0.000283
      2.90251     10.20164      4.15516        -0.001201     -0.000453      0.000625
      2.08798      9.82272     11.81957         0.000437     -0.000292      0.000472
      1.78297     14.11320      4.15755         0.001030      0.000390      0.000190
      5.00240      8.67670     13.65308         0.000349      0.000444      0.001899
      1.98371      8.65646      0.79144         0.000532      0.001053      0.000813
      2.59241     10.08958      7.91586         0.000597     -0.002972      0.000659
      4.92875     14.96528      6.31156         0.000133     -0.000575     -0.000401
      7.43632     11.35994     14.94568         0.000598      0.000904     -0.000239
      5.85763     11.16643      6.19776        -0.000230     -0.000284     -0.000456
      4.00474     12.40405     13.74574         0.001068      0.000866     -0.000292
      6.68070     11.48288      2.20975         0.000619      0.000388      0.000138
      4.85974     12.86759      9.68641        -0.002007     -0.000835     -0.000035
      3.25200     12.53602      1.02272         0.000812      0.001004      0.000092
      5.51273      1.53665      9.68724        -0.001985     -0.000568     -0.000649
      1.40860     13.82996      8.13866        -0.002394     -0.002243     -0.001747
      8.71082     15.24500     15.18286         0.000566      0.001119      0.000622
      5.47606      7.79927      2.31172         0.000752      0.000377      0.000988
      7.78141     13.71390     11.86742        -0.000239     -0.000622     -0.000551
      4.25783      5.39460      3.69171        -0.000523     -0.000378     -0.000168
      5.99174      3.63624     12.29148        -0.001174     -0.000371      0.000430
      4.48201     12.81069      3.71058        -0.000590     -0.000406     -0.000051
      6.21610     11.05133     12.31145        -0.001028     -0.000389      0.000271
 -----------------------------------------------------------------------------------
    total drift:                               -0.000144      0.025134     -0.010340
```

The levels, in eV, are:

```
on the mesh  k = 0.0000 0.0000 0.0000  highest filled -0.4477  lowest empty 3.0624
on the mesh  k = 0.3333 0.0000 0.0000  highest filled -0.5121  lowest empty 3.0441
```

The gap is 3.0441 − (-0.4477) = 3.4918 eV.

Step 2:

```
point 1
DAV:  12    -0.867598840553E+03   -0.62435E-07   -0.81744E-07   750   0.575E-03
   1 F= -.86759884E+03 E0= -.86759884E+03  d E =-.209370E-25
  in kB      -0.30329    -0.45867    -0.36172     0.03207    -0.03922     5.30161
  largest force 20.5 meV/Å
point 2
DAV:   8    -0.867602324010E+03    0.53068E-06   -0.23821E-05  1275   0.218E-02
   1 F= -.86760232E+03 E0= -.86760232E+03  d E =-.109925E-22
  in kB      -0.70279    -0.65864    -0.73030    -0.01118     0.01038     5.42169
  largest force 21.8 meV/Å
point 3
DAV:   7    -0.867602595932E+03   -0.18442E-05   -0.14434E-05  1200   0.167E-02
   1 F= -.86760260E+03 E0= -.86760260E+03  d E =-.440199E-22
  in kB      -0.75585    -0.73298    -0.74330     0.00988     0.00445     5.34489
  largest force 15.3 meV/Å
point 4
DAV:   7    -0.867602686735E+03   -0.19234E-05   -0.21778E-06   675   0.834E-03
   1 F= -.86760269E+03 E0= -.86760269E+03  d E =-.603649E-22
  in kB      -0.73105    -0.70735    -0.72049     0.00364     0.01190     5.39120
  largest force 11.1 meV/Å
point 5
DAV:   7    -0.867602739915E+03   -0.23783E-06   -0.26368E-06   645   0.116E-02
   1 F= -.86760274E+03 E0= -.86760274E+03  d E =-.102087E-21
  in kB      -0.68876    -0.67742    -0.69341     0.00942     0.01364     5.42071
  largest force 12.7 meV/Å
point 6
DAV:   7    -0.867602715097E+03    0.12067E-05   -0.22764E-06   600   0.112E-02
   1 F= -.86760272E+03 E0= -.86760272E+03  d E =-.106448E-21
  in kB      -0.71706    -0.69879    -0.71259     0.00660     0.01041     5.39574
  largest force 9.9 meV/Å
point 7
DAV:   6    -0.867602766685E+03   -0.13775E-06   -0.31383E-06   660   0.131E-02
   1 F= -.86760277E+03 E0= -.86760277E+03  d E =-.144083E-21
  in kB      -0.70280    -0.69094    -0.70881     0.00757     0.01052     5.40274
  largest force 6.5 meV/Å
```

The last point's cell, positions and forces are:

```
  volume of cell :     1641.18
      direct lattice vectors                 reciprocal lattice vectors
     6.844688689 -0.102332101  0.000372895     0.146050530 -0.003251477 -0.008419789
     0.336798901 14.850522366  0.107310683     0.001007587  0.067367773 -0.007324235
     0.969998906  1.741662207 16.153122327    -0.000010065 -0.000447472  0.061956388

 POSITION                                       TOTAL-FORCE (eV/Angst)
 -----------------------------------------------------------------------------------
      2.88005      7.75102      8.68648         0.005127      0.002658     -0.002910
      5.40798     16.51781     16.24831        -0.001110     -0.002117      0.000331
      3.07068     15.17492      8.72777         0.000335     -0.000320      0.000187
      5.23906      9.09307     16.19500        -0.000093     -0.002120      0.000905
      3.52199      2.36381      6.13004         0.000155      0.001338     -0.000123
      5.91847      6.78670     10.00476        -0.000097      0.000117      0.000701
      3.68542      9.78875      6.18651        -0.000477      0.000042      0.002171
      6.09651     14.21068     10.05666         0.001307      0.000196     -0.000471
      1.82004      2.79934     14.41220         0.003010      0.004658     -0.001861
      0.69911      6.37326      1.73634         0.000129      0.001954      0.002694
      1.98873     10.22454     14.46608         0.001742      0.002622     -0.000017
      0.86796     13.79870      1.79015         0.001929      0.003001     -0.000507
      2.57371      2.76554      4.06516        -0.000818      0.000565      0.000590
      1.07122      2.51682     11.93813         0.000095     -0.001133      0.000323
      1.44596      6.65781      4.18654        -0.000667      0.000386     -0.000770
      4.28935     16.16131     13.88878         0.000189     -0.001429     -0.000182
      1.76658      1.22501      0.78399        -0.000503     -0.001518      0.000688
      1.95044      2.68882      7.79272         0.001334      0.001920      0.000370
      4.34690      7.56302      6.41066        -0.000565     -0.001631      0.000177
      6.41977      3.96960     15.07706        -0.000158     -0.000890      0.000612
      5.33697      3.76555      6.31822         0.000199      0.000719     -0.000736
      3.00380      5.04407     13.89242        -0.000666     -0.001665      0.000735
      6.35053      4.03421      2.21946        -0.000457     -0.001061     -0.000032
      4.05023      5.43024      9.72370        -0.001535      0.000120      0.000130
      2.94018      5.11890      1.04344        -0.000513     -0.000605     -0.001382
      5.07447      8.94796      9.86392        -0.000048      0.000885      0.000811
      0.62719      6.47690      8.35716        -0.002143     -0.001414     -0.001239
      7.59634      7.86394     15.33652        -0.000757     -0.001246     -0.001309
      5.25271      0.34567      2.29553        -0.000896     -0.000384     -0.000511
      6.80641      6.32488     12.07429         0.001691     -0.000335     -0.001021
      2.73926     10.19019      4.12036        -0.001584      0.000613      0.001306
      1.23914      9.94069     11.99194         0.000295     -0.000587     -0.000121
      1.61617     14.08399      4.23997        -0.000871      0.000213      0.000196
      4.12135      8.73665     13.83584        -0.000030     -0.001174     -0.001125
      1.93464      8.65030      0.83803        -0.000043     -0.000452     -0.000559
      2.11411     10.11988      7.84845        -0.000336     -0.000811      0.002857
      4.52750     14.98981      6.45725         0.000062      0.000800      0.000488
      6.58879     11.39526     15.13151         0.000040     -0.000713     -0.000076
      5.50317     11.18745      6.37185         0.000004      0.000642     -0.000322
      3.17211     12.46925     13.94620        -0.000335     -0.001138      0.000073
      6.52026     11.45914      2.27285        -0.000874     -0.001736      0.000609
      4.22785     12.85489      9.77367         0.000012      0.000561     -0.000273
      3.10869     12.54353      1.09631        -0.001053     -0.001115     -0.000345
      4.91514      1.52153      9.80634         0.000532      0.001304      0.000241
      0.80623     13.90033      8.41078         0.001434      0.002123     -0.000475
      7.76502     15.28921     15.39011        -0.001223     -0.002249     -0.000053
      5.42108      7.77198      2.34952        -0.000722     -0.000184     -0.001958
      6.97919     13.74969     12.12835         0.001558     -0.000281      0.000021
      4.16137      5.37894      3.72908        -0.000432      0.001631      0.000099
      5.20571      3.68050     12.44714        -0.000578     -0.000568      0.001309
      4.32990     12.80181      3.78158        -0.001202     -0.000371      0.000316
      5.37496     11.10680     12.50170        -0.000396      0.000176     -0.000560
 -----------------------------------------------------------------------------------
    total drift:                                0.006998      0.003586     -0.017174
```

The levels, in eV, are:

```
on the mesh  k = 0.0000 0.0000 0.0000  highest filled -0.5330  lowest empty 2.9849
on the mesh  k = 0.3333 0.0000 0.0000  highest filled -0.5937  lowest empty 2.9676
```

The gap is 2.9676 − (-0.5330) = 3.5006 eV.

Step 3:

```
point 1
DAV:  12    -0.867253629208E+03    0.10981E-05   -0.43537E-07   840   0.467E-03
   1 F= -.86725363E+03 E0= -.86725363E+03  d E =-.403232E-30
  in kB      -0.20948    -0.29579    -0.16069     0.04488    -0.13576     6.05193
  largest force 31.4 meV/Å
point 2
DAV:  10    -0.867265211818E+03   -0.18464E-05   -0.17686E-06   690   0.106E-02
   1 F= -.86726521E+03 E0= -.86726521E+03  d E =-.205848E-25
  in kB      -0.84836    -0.71408    -0.79858    -0.07002    -0.01814     6.34315
  largest force 24.5 meV/Å
point 3
DAV:   8    -0.867266380535E+03    0.15583E-05   -0.40194E-06   840   0.111E-02
   1 F= -.86726638E+03 E0= -.86726638E+03  d E =-.988925E-23
  in kB      -0.81126    -0.73599    -0.79676    -0.02399     0.02177     6.41119
  largest force 25.3 meV/Å
point 4
DAV:   7    -0.867266652372E+03    0.11207E-05   -0.76197E-06   915   0.127E-02
   1 F= -.86726665E+03 E0= -.86726665E+03  d E =-.697018E-22
  in kB      -0.66798    -0.64883    -0.66109    -0.00062     0.01794     6.40051
  largest force 11.3 meV/Å
point 5
DAV:   7    -0.867266941300E+03   -0.20331E-05   -0.13465E-05  1050   0.163E-02
   1 F= -.86726694E+03 E0= -.86726694E+03  d E =-.942150E-22
  in kB      -0.67246    -0.66531    -0.67918     0.01148    -0.00566     6.46956
  largest force 25.1 meV/Å
point 6
DAV:   7    -0.867266736277E+03   -0.42787E-06   -0.11365E-05   990   0.154E-02
   1 F= -.86726674E+03 E0= -.86726674E+03  d E =-.162966E-21
  in kB      -0.72016    -0.68741    -0.70954    -0.01501     0.01295     6.40960
  largest force 6.6 meV/Å
point 7
DAV:   6    -0.867266819665E+03   -0.81252E-06   -0.83019E-06   915   0.118E-02
   1 F= -.86726682E+03 E0= -.86726682E+03  d E =-.203846E-21
  in kB      -0.75266    -0.69873    -0.73835    -0.02343     0.00273     6.42493
  largest force 8.7 meV/Å
```

The last point's cell, positions and forces are:

```
  volume of cell :     1674.67
      direct lattice vectors                 reciprocal lattice vectors
     6.864527323 -0.143443876 -0.000146210     0.145626898 -0.002370878 -0.000606319
     0.242929182 14.872885784  0.190033181     0.001406365  0.067309477 -0.007513449
     0.098176922  1.830934307 16.420861912    -0.000014979 -0.000778971  0.060985088

 POSITION                                       TOTAL-FORCE (eV/Angst)
 -----------------------------------------------------------------------------------
      2.40333      7.79543      8.71873        -0.001665      0.000401      0.001412
      4.45634     16.61102     16.60771         0.002514     -0.003248      0.005726
      2.52797     15.21643      8.80905         0.003222      0.006004     -0.000394
      4.33726      9.17411     16.51432        -0.006843     -0.002618     -0.004756
      3.27831      2.37808      6.16875        -0.002647      0.002358      0.001905
      5.27513      6.81764     10.28585         0.005539     -0.003218      0.000427
      3.39485      9.81691      6.26591        -0.001073      0.002162      0.001876
      5.40202     14.25333     10.37974         0.002577     -0.002255     -0.000431
      0.97457      2.88796     14.68539        -0.001815     -0.000111     -0.001997
      0.63403      6.37985      1.78054         0.002863     -0.000373      0.001051
      1.09607     10.32473     14.78006        -0.001075      0.000220     -0.001612
      0.75584     13.81614      1.87654         0.002220     -0.000549      0.000556
      2.55016      2.74217      4.00826         0.001075      0.000476      0.005064
      0.22718      2.62834     12.21338         0.000399      0.000160      0.000292
      1.37541      6.64027      4.23769        -0.000945     -0.000473     -0.000235
      3.33984     16.25767     14.24395        -0.000396      0.001122     -0.000666
      1.77189      1.21535      0.79318        -0.000825      0.000252      0.000946
      1.53396      2.66521      7.65639         0.003416     -0.000312     -0.002152
      4.09111      7.61680      6.56341         0.000190      0.001967     -0.000923
      5.59055      4.01886     15.34926         0.000079     -0.000192     -0.000594
      5.00799      3.85487      6.52226        -0.003665     -0.003545     -0.001256
      2.18573      5.12066     14.17190         0.000295     -0.000295      0.000049
      6.27965      4.01364      2.27139        -0.000861      0.000537      0.000205
      3.48990      5.40106      9.83547         0.002719      0.002089     -0.000044
      2.87984      5.12694      1.09423         0.000390     -0.000291      0.000144
      4.37246      8.95394     10.10885         0.002320     -0.000365      0.000269
      6.95560      6.41843      8.76373         0.000107      0.001834      0.001348
      6.70013      7.92646     15.64846        -0.000501     -0.000048      0.000172
      5.26938      0.31822      2.30153         0.000076      0.000443      0.000919
      5.97674      6.38536     12.43015        -0.001193      0.001069     -0.004982
      2.66750     10.17893      4.10535         0.000720      0.001207      0.002998
      0.34809     10.06469     12.30809         0.000462     -0.000146      0.000013
      1.49803     14.07765      4.33378        -0.001340     -0.000209     -0.000202
      3.21854      8.82219     14.14872         0.000101      0.000764      0.000313
      1.89318      8.65201      0.88778        -0.000973     -0.000130      0.001378
      1.65282     10.11262      7.75490         0.004314     -0.000013     -0.002632
      4.22485     15.05263      6.65255        -0.000749      0.000642     -0.000638
      5.71227     11.45618     15.44453         0.000605     -0.000735      0.000076
      5.12907     11.28879      6.61674        -0.003309     -0.003267     -0.001381
      2.30673     12.55764     14.26674         0.000344     -0.000254      0.000154
      6.40188     11.44991      2.36735        -0.001043      0.000550      0.000398
      3.61679     12.83645      9.92821         0.001158      0.001191      0.000472
      3.00142     12.56286      1.18986        -0.000206      0.000213     -0.000088
      4.25685      1.51584     10.00821         0.000947     -0.000401      0.000680
      7.08172     13.84757      8.85847        -0.002313     -0.000082      0.001229
      6.82191     15.36258     15.74445        -0.000457      0.000382     -0.000245
      5.39081      7.75552      2.39591         0.000629      0.000180      0.002107
      6.10053     13.82251     12.52500        -0.000943      0.000634     -0.003851
      4.09608      5.37795      3.78336        -0.003960     -0.001377     -0.001213
      4.37948      3.74508     12.71771         0.001739     -0.000717     -0.000359
      4.21760     12.81411      3.87880        -0.003732     -0.000618     -0.001616
      4.50133     11.18257     12.81375         0.001507     -0.001016      0.000087
 -----------------------------------------------------------------------------------
    total drift:                                0.023211     -0.009690      0.014365
```

The levels, in eV, are:

```
on the mesh  k = 0.0000 0.0000 0.0000  highest filled -0.6700  lowest empty 2.8522
on the mesh  k = 0.3333 0.0000 0.0000  highest filled -0.7316  lowest empty 2.8382
```

The gap is 2.8382 − (-0.6700) = 3.5082 eV.

Step 4:

```
point 1
DAV:  12    -0.866570004943E+03    0.24373E-05   -0.46635E-07   780   0.537E-03
   1 F= -.86657000E+03 E0= -.86657000E+03  d E =-.963130E-67
  in kB      -2.37783    -1.27448     4.31877     1.19151    -0.37654    18.47867
  largest force 652.3 meV/Å
point 2
DAV:  12    -0.866862226097E+03   -0.50035E-06   -0.15208E-06   660   0.995E-03
   1 F= -.86686223E+03 E0= -.86686223E+03  d E =-.500460E-41
  in kB      -0.01031    -0.33901     0.60620    -0.66451     0.28048     8.60957
  largest force 95.4 meV/Å
point 3
DAV:  10    -0.866900331047E+03   -0.13794E-05   -0.15571E-05  1335   0.166E-02
   1 F= -.86690033E+03 E0= -.86690033E+03  d E =-.911619E-28
  in kB      -0.62099    -0.74995    -0.83545    -0.12770    -0.05717     6.64020
  largest force 78.1 meV/Å
point 4
DAV:   9    -0.866907497684E+03    0.87580E-06   -0.46741E-06   840   0.128E-02
   1 F= -.86690750E+03 E0= -.86690750E+03  d E =-.211334E-28
  in kB      -0.93246    -0.74439    -1.01440     0.22688    -0.07485     6.19705
  largest force 24.7 meV/Å
point 5
DAV:  10    -0.866911881654E+03   -0.50493E-06   -0.24270E-06   690   0.118E-02
   1 F= -.86691188E+03 E0= -.86691188E+03  d E =-.317115E-28
  in kB      -1.06139    -0.98796    -1.24621     0.19828    -0.11721     5.89596
  largest force 36.2 meV/Å
point 6
DAV:  10    -0.866912955688E+03   -0.93176E-06   -0.20215E-05  1335   0.120E-02
   1 F= -.86691296E+03 E0= -.86691296E+03  d E =-.103881E-26
  in kB      -1.20226    -1.08851    -1.39313     0.00117    -0.05108     5.59045
  largest force 56.5 meV/Å
point 7
DAV:   8    -0.866916414718E+03    0.91375E-06   -0.36334E-06   780   0.130E-02
   1 F= -.86691641E+03 E0= -.86691641E+03  d E =-.344379E-27
  in kB      -0.62317    -0.68223    -0.67018    -0.01815     0.04865     5.70676
  largest force 22.7 meV/Å
point 8
DAV:   9    -0.866916804998E+03    0.20432E-05   -0.97729E-06   975   0.144E-02
   1 F= -.86691680E+03 E0= -.86691680E+03  d E =-.170544E-27
  in kB      -0.53250    -0.55649    -0.52245     0.03981     0.00285     5.64668
  largest force 26.8 meV/Å
point 9
DAV:   9    -0.866917006627E+03    0.12345E-05   -0.10902E-05   930   0.124E-02
   1 F= -.86691701E+03 E0= -.86691701E+03  d E =-.676453E-27
  in kB      -0.71227    -0.63357    -0.68004     0.02412    -0.04135     5.55009
  largest force 29.6 meV/Å
point 10
DAV:   9    -0.866917560903E+03   -0.15595E-06   -0.18117E-06   585   0.731E-03
   1 F= -.86691756E+03 E0= -.86691756E+03  d E =-.114236E-26
  in kB      -0.80835    -0.73755    -0.77940     0.04039    -0.02570     5.57897
  largest force 20.0 meV/Å
point 11
DAV:  10    -0.866917277932E+03    0.11143E-05   -0.18416E-06   585   0.939E-03
   1 F= -.86691728E+03 E0= -.86691728E+03  d E =-.480998E-27
  in kB      -0.74207    -0.72395    -0.75240     0.03709    -0.00100     5.56566
  largest force 22.4 meV/Å
point 12
DAV:   7    -0.866917910825E+03    0.15457E-06   -0.12569E-05  1185   0.156E-02
   1 F= -.86691791E+03 E0= -.86691791E+03  d E =-.485602E-27
  in kB      -0.62500    -0.62972    -0.64172     0.03256     0.00372     5.58237
  largest force 8.4 meV/Å
```

The last point's cell, positions and forces are:

```
  volume of cell :     1709.72
      direct lattice vectors                 reciprocal lattice vectors
     6.867582387 -0.176503588 -0.001304581     0.145568571 -0.001728325  0.007057377
     0.162238239 14.932749742  0.310576759     0.001723334  0.067111164 -0.007836411
    -0.786617109  1.971133628 16.707835472    -0.000020668 -0.001247644  0.059998377

 POSITION                                       TOTAL-FORCE (eV/Angst)
 -----------------------------------------------------------------------------------
      1.91821      7.86429      8.72899        -0.007190      0.000583      0.003563
      3.50104     16.78902     17.01401        -0.002023      0.003754     -0.003643
      1.97946     15.33074      8.88432         0.004346     -0.001537     -0.001120
      3.41648      9.32177     16.85426        -0.001934      0.005442     -0.006141
      3.04845      2.40642      6.20990         0.002495     -0.002291     -0.002878
      4.56853      6.94484     10.61959         0.000112      0.001907      0.002079
      3.13547      9.87074      6.36041         0.003221     -0.001757     -0.002086
      4.63969     14.40923     10.77671        -0.001203      0.001103      0.002692
      0.09245      3.02688     14.97864        -0.000119      0.000199      0.001653
      0.60676      6.39421      1.84101        -0.003113      0.002847      0.001624
      0.17230     10.49142     15.13306        -0.001119      0.000533      0.001598
      0.69051     13.86252      1.99708        -0.002695      0.001359      0.002066
      2.61201      2.70735      3.96047        -0.000007     -0.000156     -0.002678
      6.19870      2.60702     12.51019        -0.000943     -0.000786     -0.000577
      1.36218      6.64291      4.30204         0.000389     -0.000369      0.001906
      2.36488     16.44797     14.64775        -0.000911     -0.001061     -0.001357
      1.78495      1.20458      0.79585        -0.000883     -0.001755     -0.000018
      1.09535      2.60959      7.42678        -0.002825     -0.001786      0.001799
      3.90778      7.72536      6.76957         0.004502     -0.001721     -0.001050
      4.70516      4.11676     15.64647        -0.001219     -0.000622      0.000136
      4.61188      4.00017      6.76877         0.003486      0.000647      0.000372
      1.30912      5.25622     14.46709        -0.000860     -0.001020      0.000958
      6.25326      3.99862      2.34282         0.001017      0.000679     -0.001076
      2.93941      5.43542      9.94843        -0.000982     -0.003340     -0.002894
      2.85652      5.14591      1.15301         0.001136      0.002096     -0.000432
      3.58932      9.03750     10.36593         0.001133      0.000943     -0.000081
      6.44251      6.59733      9.33769         0.006122     -0.000299     -0.001380
      5.78282      8.05439     16.00446        -0.001095      0.001947      0.001017
      5.30189      0.28224      2.30977        -0.000621     -0.000980     -0.001532
      5.01436      6.54111     12.83847         0.000877     -0.000909      0.004055
      2.69938     10.17381      4.11130         0.000393     -0.000530     -0.001824
      6.28050     10.07577     12.66394        -0.001177     -0.000867      0.001081
      1.44542     14.10637      4.45875        -0.000484      0.000052      0.000125
      2.28168      8.97876     14.48961        -0.000785      0.001203      0.001908
      1.86487      8.66811      0.94986        -0.000571      0.002696      0.001278
      1.18192     10.06889      7.57691        -0.003276     -0.000771      0.002087
      3.97862     15.19263      6.93105         0.002968     -0.003017     -0.001653
      4.78500     11.58039     15.80124        -0.002647      0.002403      0.001450
      4.69602     11.46623      6.92331         0.002334      0.001861      0.000972
      1.38978     12.72111     14.62393        -0.000952      0.000672     -0.000067
      6.33724     11.46616      2.49656        -0.000308     -0.001028      0.000010
      3.01115     12.89818     10.10747        -0.000075     -0.001797     -0.002507
      2.94094     12.61569      1.30868         0.000616     -0.002330     -0.001525
      3.49637      1.56816     10.21483        -0.000029     -0.000071     -0.000805
      6.51236     14.05964      9.49231         0.005264      0.000310     -0.001137
      5.86518     15.52306     16.16121        -0.001464     -0.001818     -0.000337
      5.37953      7.74620      2.46146         0.000664      0.001373      0.002381
      5.09169     14.00640     12.99483        -0.000183     -0.000871      0.000821
      4.06777      5.37727      3.84920         0.000283     -0.000033      0.000233
      3.49789      3.87397     13.00292        -0.000153     -0.000366      0.000591
      4.15282     12.84430      4.00500         0.000439     -0.000536      0.000056
      3.57717     11.33886     13.15776         0.000047     -0.000184      0.000286
 -----------------------------------------------------------------------------------
    total drift:                               -0.018902      0.013948     -0.012255
```

The levels, in eV, are:

```
on the mesh  k = 0.0000 0.0000 0.0000  highest filled -0.8128  lowest empty 2.7083
on the mesh  k = 0.3333 0.0000 0.0000  highest filled -0.8839  lowest empty 2.6965
```

The gap is 2.6965 − (-0.8128) = 3.5093 eV.

The table follows the longest of each kind of bond that the unstrained crystal has, which are the contacts within 1.2 times an atom's nearest distance and under 1 Å longer than the sum of the covalent radii, or else under 1.1 times that sum, counting only a cation's distances to anions. Together, the steps are:

| strain (%) | stress (GPa) | energy (meV/atom) | volume (Å³/atom) | space group | gap on the mesh (eV) | longest Al–Br (Å) | longest Li–Br (Å) | longest Pb–Br (Å) | longest Sc–Br (Å) |
| --- | --- | --- | --- | --- | --- | --- | --- | --- | --- |
| 0.00 | -0.002 | 0.00 | 30.974 | P1 | 3.481 | 2.339 | 2.964 | 3.395 | 2.730 |
| 5.34 | 0.290 | 1.50 | 31.162 | P1 | 3.492 | 2.337 | 2.858 | 3.408 | 2.735 |
| 10.72 | 0.540 | 5.87 | 31.561 | P1 | 3.501 | 2.333 | 2.873 | 3.463 | 2.742 |
| 16.16 | 0.642 | 12.33 | 32.205 | P1 | 3.508 | 2.327 | 2.871 | 3.569 | 2.747 |
| 21.65 | 0.558 | 19.04 | 32.879 | P1 | 3.509 | 2.324 | 2.912 | 3.756 | 2.747 |

In the relaxed steps the other five stresses stay within 0.006 GPa of the unstrained cell's. The first step's rise in stress over its strain is 5.5 GPa, where the elastic tensor, calculated separately, gives 5.4 for a very small one. The work of a step is the mean of stress times volume at its two ends, times its logarithmic strain, summed over the components. Up to step 3 that comes to 12.0 meV per atom, against a rise in energy of 12.3.

The highest stress is 0.64 GPa, at step 3, so the peak lies at a strain between 10.7 and 21.7%. If the curve bends downwards, no step rises by more than the one before it, so the peak is at most 2 × 0.540 − 0.290 = 0.79 GPa. The strength is then 0.64 to 0.79 GPa. At step 4 the bond that has stretched most in proportion, which need not be the longest, is Pb–Br, from 3.40 Å at rest to 3.76.

### All the loads

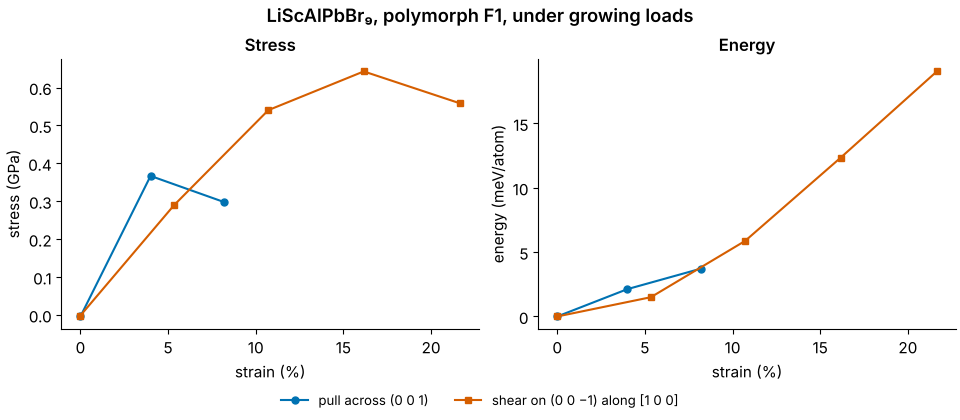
The stress (left) and the energy (right) of polymorph F1 along each load, with the other strains and the atoms relaxed at every step. A curve's peak, which lies near its highest point, is its ideal strength.

These strengths are for a perfect crystal at 0 K, with its symmetry kept, and along these loads alone. The weakest direction may be another, and vibrations and flaws would lower them all. Their ranges come from the steps' size alone, and leave out the k-mesh and the functional's error.

## Vibrations at the zone centre, in DFT: polymorph F1 of LiScAlPbBr9

The state of this polymorph that was run is F1-1.

### The relaxed cell

Frequencies are curvatures of the energy at its minimum, and a low one moves a lot with a small error in the structure. So the cell and the atoms were relaxed again with the settings that give the forces: r²SCAN+rVV10 in our DFT code, with projector-augmented waves up to 500 eV and a mesh of 4×3×2 k-points through Γ. All the runs here are without spin polarisation or spin–orbit coupling. Our DFT code's steps follow, between which the energy can also shift slightly as the basis follows the cell. The aim was forces under 0.004 eV/Å and stresses under 0.01 GPa.

| Step | Energy above the lowest (meV/atom) | Largest force component (eV/Å) | Pressure (GPa) |
| --- | --- | --- | --- |
| 1 | 0.000 | 0.0010 | 0.000 |
| 2 | 0.000 | 0.0010 | 0.000 |

The volume went from 30.858 to 30.858 Å³ per atom. The total energy at rest is -3072.7145 eV per atom, which compares only with runs of the same build and settings. The space group is P1 and the point group 1. The gap on this mesh is 3.44 eV. The primitive cell that it returned, averaged over that symmetry, has these vectors, as rows in Å. They fix the Cartesian axes x, y and z of every tensor below:

```
 6.8088   0.0000   0.0000
 0.2748   7.3911   0.0000
 2.6856   1.6182  15.9426
```

| Atom | Fractional coordinates in the primitive cell |
| --- | --- |
| Li1 | 0.32642 0.91149 0.53920 |
| Li2 | 0.59800 0.99857 0.99927 |
| Al1 | 0.43855 0.23733 0.38366 |
| Al2 | 0.77532 0.78092 0.61095 |
| Sc1 | 0.14675 0.16750 0.89122 |
| Sc2 | 0.05258 0.83769 0.10543 |
| Br1 | 0.29439 0.32137 0.26562 |
| Br2 | 0.09113 0.15009 0.73761 |
| Br3 | 0.10883 0.85445 0.25745 |
| Br4 | 0.48635 0.97907 0.85168 |
| Br5 | 0.23258 0.16026 0.04789 |
| Br6 | 0.20078 0.24451 0.50248 |
| Br7 | 0.55605 0.93546 0.38955 |
| Br8 | 0.79334 0.32861 0.93153 |
| Br9 | 0.69746 0.42906 0.38226 |
| Br10 | 0.31202 0.48145 0.85547 |
| Br11 | 0.88695 0.52465 0.13709 |
| Br12 | 0.50208 0.60502 0.60578 |
| Br13 | 0.40509 0.67834 0.06211 |
| Br14 | 0.65261 0.07817 0.60381 |
| Br15 | 0.02525 0.74761 0.49923 |
| Br16 | 0.96737 0.84751 0.94667 |
| Br17 | 0.71386 0.02712 0.14337 |
| Br18 | 0.89841 0.68807 0.73319 |
| Pb1 | 0.52057 0.68232 0.23073 |
| Pb2 | 0.67873 0.31767 0.76613 |

### Displaced cells and force constants

Each atom that symmetry doesn't relate to an earlier one was moved by 0.015 Å, in as many directions as its site's symmetry needs, and in both senses unless symmetry turns one into the other. That takes 156 cells, where there would be 156 without symmetry. Our DFT code returned these energies in eV (at zero smearing) and forces along x, y and z in eV/Å, with the shifts in Å:

```
at rest; energy -79890.578092
Li1 0.00035 0.00026 -0.00013
Li2 0.00013 0.00011 0.00015
Al1 0.00015 -0.00070 0.00063
Al2 -0.00020 0.00023 -0.00029
Sc1 0.00025 0.00026 -0.00050
Sc2 0.00009 0.00024 -0.00018
Br1 0.00005 0.00004 -0.00004
Br2 0.00002 0.00031 0.00012
Br3 0.00008 -0.00016 0.00033
Br4 0.00040 -0.00015 -0.00076
Br5 -0.00070 -0.00048 0.00017
Br6 -0.00002 0.00098 0.00005
Br7 0.00003 0.00003 -0.00037
Br8 -0.00007 -0.00033 -0.00002
Br9 0.00024 0.00002 -0.00009
Br10 -0.00004 -0.00022 -0.00028
Br11 -0.00007 -0.00030 0.00030
Br12 -0.00023 -0.00048 -0.00001
Br13 0.00001 -0.00011 0.00010
Br14 0.00017 0.00006 0.00034
Br15 -0.00066 -0.00027 0.00004
Br16 0.00005 0.00079 0.00019
Br17 -0.00007 0.00006 0.00007
Br18 -0.00004 -0.00027 0.00031
Pb1 0.00006 -0.00005 -0.00024
Pb2 0.00003 0.00012 0.00009

Li1 moved by 0.01500 0.00000 0.00000; energy -79890.577944
Li1 -0.02002 0.00223 0.00044
Li2 0.00013 0.00007 0.00024
Al1 -0.00435 0.00352 0.00304
Al2 0.01465 -0.00484 -0.00525
Sc1 -0.00008 0.00001 -0.00075
Sc2 0.00033 0.00022 0.00033
Br1 0.00041 -0.00011 -0.00072
Br2 -0.00025 0.00052 0.00061
Br3 0.00009 -0.00023 -0.00008
Br4 0.00051 -0.00021 -0.00093
Br5 -0.00068 -0.00042 0.00005
Br6 0.00456 -0.00375 -0.00135
Br7 0.00436 -0.00143 -0.00462
Br8 -0.00054 -0.00029 -0.00053
Br9 0.00074 -0.00022 -0.00028
Br10 0.00029 -0.00009 -0.00048
Br11 -0.00017 -0.00032 0.00028
Br12 -0.00110 -0.00203 0.00050
Br13 0.00014 -0.00012 0.00013
Br14 -0.00256 0.00110 -0.00087
Br15 0.00412 0.00582 0.00665
Br16 0.00004 0.00085 0.00012
Br17 -0.00012 0.00023 0.00017
Br18 -0.00148 -0.00067 0.00153
Pb1 -0.00051 -0.00113 -0.00048
Pb2 0.00147 0.00128 0.00224

Li1 moved by -0.01500 0.00000 0.00000; energy -79890.577932
Li1 0.02114 -0.00123 -0.00048
Li2 0.00013 0.00016 0.00006
Al1 0.00462 -0.00496 -0.00175
Al2 -0.01504 0.00520 0.00474
Sc1 0.00059 0.00051 -0.00024
Sc2 -0.00016 0.00025 -0.00067
Br1 -0.00031 0.00019 0.00063
Br2 0.00028 0.00011 -0.00037
Br3 0.00007 -0.00010 0.00075
Br4 0.00030 -0.00010 -0.00060
Br5 -0.00072 -0.00055 0.00029
Br6 -0.00457 0.00578 0.00145
Br7 -0.00427 0.00149 0.00372
Br8 0.00040 -0.00036 0.00048
Br9 -0.00027 0.00027 0.00010
Br10 -0.00038 -0.00036 -0.00008
Br11 0.00003 -0.00028 0.00032
Br12 0.00070 0.00101 -0.00047
Br13 -0.00012 -0.00009 0.00007
Br14 0.00302 -0.00093 0.00157
Br15 -0.00610 -0.00677 -0.00677
Br16 0.00006 0.00073 0.00025
Br17 -0.00001 -0.00012 -0.00004
Br18 0.00140 0.00014 -0.00093
Pb1 0.00064 0.00102 0.00001
Pb2 -0.00141 -0.00103 -0.00204

Li1 moved by 0.00056 0.01499 0.00000; energy -79890.577920
Li1 0.00152 -0.02333 0.00542
Li2 0.00016 0.00018 -0.00009
Al1 0.00570 -0.00127 -0.00891
Al2 -0.00241 -0.00980 -0.00394
Sc1 0.00087 0.00083 0.00001
Sc2 0.00014 0.00044 -0.00055
Br1 -0.00028 -0.00009 0.00140
Br2 0.00042 -0.00029 -0.00106
Br3 0.00013 -0.00023 0.00033
Br4 -0.00004 -0.00050 -0.00048
Br5 -0.00071 -0.00058 0.00032
Br6 -0.00635 0.01330 0.00052
Br7 -0.00139 0.00393 0.00121
Br8 0.00034 -0.00052 0.00029
Br9 -0.00093 -0.00052 0.00068
Br10 -0.00013 -0.00087 -0.00012
Br11 -0.00019 -0.00041 0.00043
Br12 0.00064 0.00551 -0.00012
Br13 0.00013 -0.00022 0.00039
Br14 -0.00099 0.00427 -0.00007
Br15 0.00456 0.00537 0.00416
Br16 0.00008 0.00076 0.00037
Br17 -0.00020 -0.00004 0.00027
Br18 0.00038 0.00010 0.00160
Pb1 -0.00004 0.00050 -0.00082
Pb2 -0.00142 0.00345 -0.00126

Li1 moved by -0.00056 -0.01499 0.00000; energy -79890.577915
Li1 -0.00043 0.02327 -0.00556
Li2 0.00010 0.00004 0.00038
Al1 -0.00537 -0.00016 0.01007
Al2 0.00203 0.01030 0.00334
Sc1 -0.00036 -0.00032 -0.00100
Sc2 0.00003 0.00003 0.00020
Br1 0.00038 0.00017 -0.00147
Br2 -0.00039 0.00092 0.00129
Br3 0.00003 -0.00010 0.00034
Br4 0.00084 0.00019 -0.00105
Br5 -0.00069 -0.00039 0.00003
Br6 0.00595 -0.01043 -0.00066
Br7 0.00141 -0.00382 -0.00186
Br8 -0.00047 -0.00013 -0.00034
Br9 0.00140 0.00057 -0.00086
Br10 0.00004 0.00042 -0.00044
Br11 0.00004 -0.00020 0.00017
Br12 -0.00090 -0.00683 0.00031
Br13 -0.00011 0.00000 -0.00019
Br14 0.00135 -0.00411 0.00078
Br15 -0.00613 -0.00596 -0.00414
Br16 0.00002 0.00082 0.00000
Br17 0.00006 0.00016 -0.00014
Br18 -0.00048 -0.00064 -0.00100
Pb1 0.00017 -0.00060 0.00034
Pb2 0.00148 -0.00322 0.00145

Li1 moved by 0.00248 0.00149 0.01472; energy -79890.577969
Li1 -0.00260 0.00366 -0.01648
Li2 0.00020 -0.00019 0.00146
Al1 0.00179 -0.00956 0.00177
Al2 0.00599 -0.00366 -0.00733
Sc1 0.00065 -0.00040 0.00377
Sc2 0.00004 -0.00029 0.00338
Br1 -0.00046 0.00093 -0.00047
Br2 0.00026 -0.00049 -0.00221
Br3 -0.00009 -0.00040 -0.00123
Br4 0.00063 0.00004 -0.00174
Br5 -0.00083 0.00000 -0.00150
Br6 -0.00075 0.00100 0.00321
Br7 -0.00425 0.00228 0.00618
Br8 -0.00016 -0.00029 -0.00134
Br9 0.00040 0.00109 -0.00003
Br10 0.00042 -0.00018 -0.00104
Br11 0.00054 -0.00026 -0.00049
Br12 -0.00151 -0.00264 0.00223
Br13 -0.00030 0.00006 -0.00133
Br14 -0.00176 0.00118 0.00113
Br15 0.00200 0.00480 0.00746
Br16 -0.00001 0.00129 -0.00144
Br17 0.00028 0.00014 -0.00117
Br18 0.00023 0.00035 0.00123
Pb1 0.00004 0.00111 0.00349
Pb2 -0.00075 0.00040 0.00250

Li1 moved by -0.00248 -0.00149 -0.01472; energy -79890.577968
Li1 0.00294 -0.00300 0.01681
Li2 0.00006 0.00041 -0.00116
Al1 -0.00151 0.00824 -0.00049
Al2 -0.00637 0.00411 0.00670
Sc1 -0.00014 0.00091 -0.00474
Sc2 0.00013 0.00076 -0.00373
Br1 0.00056 -0.00085 0.00038
Br2 -0.00021 0.00110 0.00242
Br3 0.00025 0.00008 0.00190
Br4 0.00017 -0.00036 0.00021
Br5 -0.00057 -0.00096 0.00184
Br6 0.00076 0.00088 -0.00311
Br7 0.00464 -0.00223 -0.00748
Br8 0.00004 -0.00036 0.00129
Br9 0.00008 -0.00104 -0.00015
Br10 -0.00051 -0.00027 0.00049
Br11 -0.00068 -0.00035 0.00109
Br12 0.00110 0.00163 -0.00222
Br13 0.00031 -0.00027 0.00153
Br14 0.00213 -0.00102 -0.00041
Br15 -0.00345 -0.00542 -0.00735
Br16 0.00010 0.00029 0.00181
Br17 -0.00041 -0.00003 0.00130
Br18 -0.00031 -0.00088 -0.00061
Pb1 0.00009 -0.00122 -0.00397
Pb2 0.00079 -0.00015 -0.00233

Li2 moved by 0.01500 0.00000 0.00000; energy -79890.577947
Li1 0.00035 0.00029 -0.00007
Li2 -0.01948 0.00075 -0.00636
Al1 -0.00009 -0.00044 0.00069
Al2 -0.00044 0.00048 -0.00025
Sc1 0.00992 0.00279 0.00190
Sc2 0.01002 0.00217 0.00194
Br1 0.00047 0.00019 -0.00001
Br2 -0.00047 0.00020 0.00024
Br3 -0.00044 -0.00026 0.00046
Br4 0.00220 0.00205 0.00227
Br5 -0.00066 -0.00488 -0.00275
Br6 -0.00002 0.00095 0.00012
Br7 0.00014 0.00007 -0.00053
Br8 0.00028 0.00044 0.00147
Br9 0.00031 -0.00007 -0.00006
Br10 -0.00047 -0.00005 -0.00046
Br11 -0.00052 -0.00007 0.00012
Br12 -0.00017 -0.00051 -0.00001
Br13 0.00080 0.00162 0.00125
Br14 0.00025 0.00011 0.00019
Br15 -0.00066 -0.00029 0.00011
Br16 0.00046 -0.00400 -0.00248
Br17 0.00219 0.00258 0.00413
Br18 0.00034 -0.00015 0.00034
Pb1 -0.00214 -0.00202 -0.00132
Pb2 -0.00218 -0.00197 -0.00094

Li2 moved by -0.01500 0.00000 0.00000; energy -79890.577943
Li1 0.00035 0.00023 -0.00020
Li2 0.01974 -0.00051 0.00662
Al1 0.00038 -0.00097 0.00056
Al2 0.00005 -0.00002 -0.00032
Sc1 -0.00941 -0.00224 -0.00298
Sc2 -0.00985 -0.00174 -0.00222
Br1 -0.00037 -0.00011 -0.00007
Br2 0.00049 0.00043 0.00000
Br3 0.00060 -0.00006 0.00020
Br4 -0.00143 -0.00236 -0.00389
Br5 -0.00111 0.00412 0.00322
Br6 -0.00002 0.00102 -0.00001
Br7 -0.00007 0.00000 -0.00021
Br8 -0.00037 -0.00107 -0.00153
Br9 0.00017 0.00011 -0.00012
Br10 0.00039 -0.00040 -0.00009
Br11 0.00037 -0.00053 0.00048
Br12 -0.00030 -0.00044 0.00000
Br13 -0.00083 -0.00189 -0.00101
Br14 0.00008 0.00002 0.00049
Br15 -0.00066 -0.00025 -0.00002
Br16 0.00001 0.00538 0.00273
Br17 -0.00228 -0.00246 -0.00388
Br18 -0.00043 -0.00038 0.00027
Pb1 0.00227 0.00192 0.00083
Pb2 0.00224 0.00220 0.00114

Li2 moved by 0.00056 0.01499 0.00000; energy -79890.578007
Li1 0.00030 0.00033 -0.00044
Li2 0.00007 -0.01140 -0.00184
Al1 0.00033 -0.00067 0.00012
Al2 -0.00008 0.00014 -0.00077
Sc1 0.00350 -0.00674 -0.00309
Sc2 0.00390 -0.00704 -0.00271
Br1 0.00025 0.00014 0.00029
Br2 -0.00061 0.00096 0.00058
Br3 -0.00058 0.00050 0.00078
Br4 0.00125 0.00308 0.00134
Br5 -0.00150 0.00458 0.00116
Br6 -0.00015 0.00097 0.00038
Br7 0.00004 0.00026 -0.00003
Br8 -0.00127 0.00397 0.00275
Br9 0.00029 -0.00028 0.00026
Br10 -0.00050 -0.00013 0.00024
Br11 -0.00058 -0.00019 0.00086
Br12 -0.00016 -0.00066 0.00022
Br13 -0.00057 0.00593 0.00223
Br14 0.00024 0.00039 0.00062
Br15 -0.00079 -0.00021 0.00030
Br16 -0.00053 0.00574 0.00090
Br17 0.00096 0.00358 0.00274
Br18 0.00013 -0.00017 0.00067
Pb1 -0.00197 -0.00152 -0.00401
Pb2 -0.00197 -0.00157 -0.00357

Li2 moved by -0.00056 -0.01499 0.00000; energy -79890.578003
Li1 0.00039 0.00018 0.00017
Li2 0.00029 0.01176 0.00207
Al1 -0.00003 -0.00074 0.00113
Al2 -0.00031 0.00033 0.00020
Sc1 -0.00294 0.00719 0.00210
Sc2 -0.00377 0.00758 0.00235
Br1 -0.00015 -0.00007 -0.00037
Br2 0.00063 -0.00033 -0.00034
Br3 0.00074 -0.00083 -0.00011
Br4 -0.00043 -0.00333 -0.00282
Br5 0.00000 -0.00553 -0.00079
Br6 0.00011 0.00099 -0.00027
Br7 0.00002 -0.00019 -0.00070
Br8 0.00125 -0.00435 -0.00289
Br9 0.00019 0.00033 -0.00044
Br10 0.00041 -0.00032 -0.00079
Br11 0.00043 -0.00042 -0.00026
Br12 -0.00031 -0.00029 -0.00023
Br13 0.00039 -0.00653 -0.00187
Br14 0.00009 -0.00026 0.00006
Br15 -0.00052 -0.00032 -0.00022
Br16 0.00072 -0.00417 -0.00055
Br17 -0.00111 -0.00353 -0.00265
Br18 -0.00022 -0.00037 -0.00006
Pb1 0.00211 0.00144 0.00354
Pb2 0.00201 0.00178 0.00374

Li2 moved by 0.00248 0.00149 0.01472; energy -79890.577865
Li1 0.00043 0.00004 0.00117
Li2 -0.00947 -0.00266 -0.02923
Al1 -0.00016 -0.00064 0.00356
Al2 -0.00041 0.00050 0.00253
Sc1 0.00436 -0.00276 -0.00719
Sc2 0.00451 -0.00284 -0.00684
Br1 0.00019 0.00087 -0.00124
Br2 -0.00064 0.00072 0.00009
Br3 -0.00063 0.00032 0.00035
Br4 0.00272 0.00573 0.00875
Br5 -0.00108 0.00012 0.00597
Br6 0.00045 0.00101 -0.00120
Br7 0.00021 -0.00016 -0.00162
Br8 0.00064 -0.00006 0.00164
Br9 0.00006 0.00035 -0.00092
Br10 -0.00048 0.00027 0.00032
Br11 -0.00049 0.00024 0.00089
Br12 -0.00050 -0.00019 -0.00072
Br13 0.00045 -0.00015 0.00219
Br14 0.00006 -0.00029 -0.00063
Br15 -0.00015 -0.00044 -0.00101
Br16 -0.00048 0.00153 0.00584
Br17 0.00342 0.00658 0.01211
Br18 0.00012 0.00058 -0.00094
Pb1 -0.00142 -0.00443 0.00301
Pb2 -0.00171 -0.00426 0.00311

Li2 moved by -0.00248 -0.00149 -0.01472; energy -79890.577860
Li1 0.00027 0.00048 -0.00143
Li2 0.00966 0.00283 0.02945
Al1 0.00045 -0.00076 -0.00230
Al2 0.00002 -0.00004 -0.00311
Sc1 -0.00390 0.00329 0.00625
Sc2 -0.00429 0.00329 0.00643
Br1 -0.00009 -0.00079 0.00116
Br2 0.00067 -0.00010 0.00014
Br3 0.00079 -0.00065 0.00032
Br4 -0.00233 -0.00620 -0.01111
Br5 -0.00031 -0.00112 -0.00566
Br6 -0.00049 0.00095 0.00131
Br7 -0.00014 0.00023 0.00089
Br8 -0.00078 -0.00062 -0.00170
Br9 0.00042 -0.00030 0.00074
Br10 0.00041 -0.00072 -0.00088
Br11 0.00034 -0.00084 -0.00028
Br12 0.00003 -0.00076 0.00071
Br13 -0.00042 -0.00002 -0.00198
Br14 0.00027 0.00042 0.00131
Br15 -0.00117 -0.00010 0.00110
Br16 0.00057 0.00008 -0.00543
Br17 -0.00306 -0.00626 -0.01106
Br18 -0.00021 -0.00112 0.00155
Pb1 0.00152 0.00428 -0.00348
Pb2 0.00178 0.00454 -0.00294

Al1 moved by 0.01500 0.00000 0.00000; energy -79890.576621
Li1 -0.00413 0.00597 0.00171
Li2 -0.00010 0.00030 -0.00014
Al1 -0.19672 -0.01402 0.00513
Al2 0.00253 0.00061 0.00037
Sc1 -0.00013 0.00021 -0.00168
Sc2 0.00088 0.00182 -0.00112
Br1 0.04916 -0.00499 0.05088
Br2 -0.00015 0.00066 0.00184
Br3 0.00068 -0.00020 0.00043
Br4 0.00060 -0.00026 -0.00079
Br5 -0.00092 -0.00089 0.00043
Br6 0.04794 -0.00985 -0.05435
Br7 0.02055 -0.03087 0.00049
Br8 -0.00033 -0.00024 0.00010
Br9 0.09402 0.05928 0.00402
Br10 0.00003 0.00013 -0.00019
Br11 -0.00113 -0.00122 0.00154
Br12 -0.00082 -0.00062 -0.00132
Br13 0.00176 0.00060 0.00241
Br14 -0.00007 -0.00012 0.00014
Br15 -0.00188 -0.00123 -0.00018
Br16 -0.00004 0.00032 0.00086
Br17 0.00030 0.00061 -0.00003
Br18 -0.00046 -0.00017 0.00008
Pb1 -0.01276 -0.00553 -0.01094
Pb2 0.00118 -0.00031 0.00030

Al1 moved by -0.01500 0.00000 0.00000; energy -79890.576628
Li1 0.00484 -0.00544 -0.00201
Li2 0.00036 -0.00008 0.00044
Al1 0.19463 0.00781 -0.00400
Al2 -0.00292 -0.00016 -0.00094
Sc1 0.00063 0.00031 0.00068
Sc2 -0.00070 -0.00135 0.00075
Br1 -0.04974 0.00558 -0.05312
Br2 0.00019 -0.00003 -0.00160
Br3 -0.00052 -0.00012 0.00025
Br4 0.00021 -0.00005 -0.00074
Br5 -0.00049 -0.00007 -0.00008
Br6 -0.04880 0.01216 0.05682
Br7 -0.02081 0.03071 -0.00124
Br8 0.00020 -0.00041 -0.00014
Br9 -0.08933 -0.05507 -0.00427
Br10 -0.00011 -0.00058 -0.00036
Br11 0.00098 0.00061 -0.00093
Br12 0.00035 -0.00034 0.00130
Br13 -0.00174 -0.00081 -0.00221
Br14 0.00038 0.00026 0.00053
Br15 0.00056 0.00070 0.00026
Br16 0.00014 0.00126 -0.00048
Br17 -0.00044 -0.00049 0.00017
Br18 0.00036 -0.00037 0.00053
Pb1 0.01288 0.00542 0.01051
Pb2 -0.00112 0.00055 -0.00011

Al1 moved by 0.00056 0.01499 0.00000; energy -79890.576688
Li1 0.00441 -0.00024 -0.00971
Li2 0.00039 0.00014 0.00015
Al1 -0.02138 -0.18486 0.01823
Al2 -0.00059 -0.00020 -0.00340
Sc1 0.00023 0.00040 -0.00113
Sc2 0.00029 0.00152 0.00094
Br1 -0.00960 0.01047 -0.01275
Br2 0.00015 0.00021 0.00004
Br3 0.00110 -0.00089 -0.00136
Br4 0.00023 -0.00017 -0.00050
Br5 -0.00051 -0.00034 0.00057
Br6 -0.00752 0.01425 0.00864
Br7 -0.03133 0.09062 -0.00386
Br8 0.00017 -0.00039 0.00027
Br9 0.06635 0.05449 0.00238
Br10 -0.00022 -0.00037 -0.00009
Br11 0.00031 -0.00197 0.00047
Br12 -0.00023 -0.00190 0.00153
Br13 0.00022 -0.00015 -0.00018
Br14 0.00084 0.00128 0.00176
Br15 -0.00079 0.00084 0.00142
Br16 0.00014 0.00062 0.00015
Br17 -0.00080 -0.00155 -0.00003
Br18 -0.00003 -0.00028 0.00075
Pb1 -0.00158 0.01820 -0.00345
Pb2 -0.00023 0.00025 -0.00084

Al1 moved by -0.00056 -0.01499 0.00000; energy -79890.576681
Li1 -0.00374 0.00077 0.00956
Li2 -0.00013 0.00008 0.00014
Al1 0.01489 0.18939 -0.01702
Al2 0.00019 0.00069 0.00287
Sc1 0.00028 0.00012 0.00013
Sc2 -0.00012 -0.00106 -0.00133
Br1 0.01006 -0.01071 0.01316
Br2 -0.00012 0.00042 0.00021
Br3 -0.00094 0.00058 0.00206
Br4 0.00058 -0.00014 -0.00103
Br5 -0.00089 -0.00063 -0.00022
Br6 0.00798 -0.01257 -0.00924
Br7 0.03409 -0.09753 0.00341
Br8 -0.00030 -0.00026 -0.00032
Br9 -0.06264 -0.05284 -0.00262
Br10 0.00013 -0.00008 -0.00046
Br11 -0.00046 0.00138 0.00015
Br12 -0.00024 0.00095 -0.00156
Br13 -0.00021 -0.00006 0.00039
Br14 -0.00051 -0.00117 -0.00110
Br15 -0.00050 -0.00137 -0.00136
Br16 -0.00004 0.00096 0.00024
Br17 0.00067 0.00168 0.00018
Br18 -0.00006 -0.00026 -0.00015
Pb1 0.00174 -0.01832 0.00288
Pb2 0.00029 -0.00002 0.00103

Al1 moved by 0.00248 0.00149 0.01472; energy -79890.576602
Li1 0.00237 -0.00832 0.00089
Li2 0.00018 -0.00035 0.00307
Al1 -0.02468 -0.00518 -0.19781
Al2 0.00070 -0.00345 0.00186
Sc1 0.00095 -0.00092 0.00827
Sc2 -0.00161 -0.00021 0.00529
Br1 0.06230 -0.00911 0.08972
Br2 -0.00036 -0.00050 -0.00397
Br3 -0.00051 0.00014 -0.00054
Br4 0.00113 0.00032 -0.00310
Br5 -0.00117 0.00026 -0.00333
Br6 -0.05171 0.01450 0.08222
Br7 -0.00017 0.00473 0.01424
Br8 -0.00063 -0.00007 -0.00295
Br9 0.02212 0.01304 0.01213
Br10 0.00106 0.00009 -0.00196
Br11 -0.00010 0.00059 -0.00013
Br12 -0.00079 0.00031 0.00024
Br13 0.00095 0.00073 -0.00027
Br14 -0.00034 0.00151 -0.00077
Br15 0.00045 0.00119 -0.00021
Br16 0.00003 0.00158 -0.00306
Br17 0.00194 0.00084 -0.00266
Br18 -0.00068 0.00113 -0.00164
Pb1 -0.01030 -0.01321 -0.00252
Pb2 -0.00112 0.00035 0.00700

Al1 moved by -0.00248 -0.00149 -0.01472; energy -79890.576568
Li1 -0.00170 0.00875 -0.00116
Li2 0.00008 0.00057 -0.00278
Al1 0.03324 0.00131 0.20134
Al2 -0.00107 0.00386 -0.00247
Sc1 -0.00044 0.00143 -0.00926
Sc2 0.00180 0.00066 -0.00565
Br1 -0.06645 0.01080 -0.09511
Br2 0.00039 0.00113 0.00420
Br3 0.00066 -0.00046 0.00121
Br4 -0.00032 -0.00063 0.00157
Br5 -0.00023 -0.00123 0.00368
Br6 0.04847 -0.01207 -0.07878
Br7 -0.00006 -0.00391 -0.01502
Br8 0.00050 -0.00058 0.00291
Br9 -0.02215 -0.01337 -0.01262
Br10 -0.00115 -0.00054 0.00140
Br11 -0.00005 -0.00119 0.00073
Br12 0.00032 -0.00126 -0.00024
Br13 -0.00094 -0.00093 0.00045
Br14 0.00065 -0.00135 0.00145
Br15 -0.00177 -0.00171 0.00031
Br16 0.00007 0.00000 0.00344
Br17 -0.00209 -0.00070 0.00280
Br18 0.00059 -0.00166 0.00226
Pb1 0.01047 0.01315 0.00214
Pb2 0.00118 -0.00010 -0.00680

Al2 moved by 0.01500 0.00000 0.00000; energy -79890.576577
Li1 0.01518 -0.00249 0.00389
Li2 -0.00011 0.00024 -0.00004
Al1 0.00287 -0.00120 0.00112
Al2 -0.20132 0.01327 0.00368
Sc1 0.00120 0.00172 -0.00118
Sc2 -0.00025 0.00011 -0.00105
Br1 -0.00040 0.00028 -0.00025
Br2 0.00025 0.00023 0.00004
Br3 -0.00002 0.00007 0.00160
Br4 0.00087 0.00053 -0.00089
Br5 -0.00081 -0.00087 0.00070
Br6 -0.00154 0.00027 0.00007
Br7 -0.00105 0.00052 -0.00145
Br8 0.00143 0.00043 0.00187
Br9 -0.00054 0.00003 -0.00136
Br10 -0.00099 -0.00117 0.00083
Br11 0.00004 0.00004 0.00032
Br12 0.08053 0.04827 0.00514
Br13 -0.00026 -0.00003 0.00011
Br14 0.02171 -0.03240 0.00499
Br15 0.05031 -0.01500 -0.06018
Br16 -0.00018 0.00042 0.00032
Br17 0.00014 -0.00003 -0.00003
Br18 0.04151 -0.00679 0.05025
Pb1 0.00130 -0.00042 0.00018
Pb2 -0.00987 -0.00604 -0.00868

Al2 moved by -0.01500 0.00000 0.00000; energy -79890.576570
Li1 -0.01451 0.00306 -0.00426
Li2 0.00038 -0.00001 0.00034
Al1 -0.00258 -0.00021 0.00013
Al2 0.20368 -0.00829 -0.00278
Sc1 -0.00070 -0.00120 0.00019
Sc2 0.00042 0.00036 0.00068
Br1 0.00051 -0.00020 0.00017
Br2 -0.00022 0.00039 0.00018
Br3 0.00017 -0.00040 -0.00093
Br4 -0.00006 -0.00084 -0.00064
Br5 -0.00059 -0.00010 -0.00036
Br6 0.00150 0.00168 0.00005
Br7 0.00113 -0.00046 0.00074
Br8 -0.00156 -0.00109 -0.00190
Br9 0.00102 0.00003 0.00119
Br10 0.00090 0.00072 -0.00139
Br11 -0.00019 -0.00065 0.00029
Br12 -0.08560 -0.05295 -0.00541
Br13 0.00029 -0.00019 0.00009
Br14 -0.02107 0.03281 -0.00431
Br15 -0.05033 0.01380 0.05754
Br16 0.00028 0.00116 0.00006
Br17 -0.00028 0.00015 0.00017
Br18 -0.04134 0.00581 -0.04801
Pb1 -0.00118 0.00031 -0.00066
Pb2 0.00994 0.00630 0.00882

Al2 moved by 0.00056 0.01499 0.00000; energy -79890.576702
Li1 -0.00413 -0.00974 -0.00211
Li2 0.00038 0.00002 0.00038
Al1 0.00063 -0.00119 -0.00311
Al2 0.00621 -0.18707 0.00690
Sc1 0.00072 0.00105 0.00131
Sc2 0.00008 0.00026 -0.00014
Br1 -0.00010 0.00006 0.00035
Br2 0.00083 -0.00046 -0.00207
Br3 0.00015 -0.00027 -0.00003
Br4 -0.00027 -0.00150 -0.00111
Br5 -0.00066 -0.00050 -0.00019
Br6 0.00124 0.00149 0.00248
Br7 0.00079 0.00183 0.00049
Br8 -0.00043 -0.00028 -0.00127
Br9 -0.00032 -0.00094 0.00066
Br10 0.00058 -0.00190 -0.00042
Br11 -0.00015 -0.00043 0.00031
Br12 0.05128 0.04734 0.00257
Br13 0.00018 -0.00014 0.00012
Br14 -0.03394 0.10940 -0.00800
Br15 -0.01235 0.01341 0.01842
Br16 0.00027 0.00113 0.00034
Br17 -0.00019 0.00012 0.00012
Br18 -0.01082 0.01156 -0.01672
Pb1 -0.00027 0.00008 -0.00044
Pb2 0.00028 0.01666 0.00113

Al2 moved by -0.00056 -0.01499 0.00000; energy -79890.576730
Li1 0.00480 0.01019 0.00182
Li2 -0.00011 0.00021 -0.00009
Al1 -0.00033 -0.00024 0.00433
Al2 -0.00039 0.18048 -0.00712
Sc1 -0.00021 -0.00053 -0.00228
Sc2 0.00010 0.00021 -0.00022
Br1 0.00020 0.00002 -0.00042
Br2 -0.00081 0.00107 0.00226
Br3 0.00001 -0.00006 0.00069
Br4 0.00107 0.00118 -0.00043
Br5 -0.00074 -0.00046 0.00054
Br6 -0.00128 0.00047 -0.00234
Br7 -0.00072 -0.00174 -0.00121
Br8 0.00030 -0.00038 0.00122
Br9 0.00079 0.00098 -0.00083
Br10 -0.00066 0.00144 -0.00015
Br11 0.00000 -0.00017 0.00029
Br12 -0.05423 -0.04929 -0.00265
Br13 -0.00016 -0.00007 0.00008
Br14 0.03126 -0.10193 0.00828
Br15 0.01065 -0.01352 -0.01784
Br16 -0.00017 0.00044 0.00004
Br17 0.00006 -0.00001 0.00002
Br18 0.01047 -0.01174 0.01693
Pb1 0.00039 -0.00018 -0.00005
Pb2 -0.00026 -0.01639 -0.00087

Al2 moved by 0.00248 0.00149 0.01472; energy -79890.576576
Li1 -0.00260 -0.00457 -0.00549
Li2 0.00015 -0.00035 0.00300
Al1 0.00126 -0.00390 0.00273
Al2 -0.03327 -0.00784 -0.20013
Sc1 -0.00136 -0.00013 0.00469
Sc2 0.00060 -0.00087 0.00809
Br1 -0.00072 0.00130 -0.00193
Br2 -0.00077 0.00060 -0.00033
Br3 -0.00049 -0.00069 -0.00326
Br4 0.00251 0.00074 -0.00333
Br5 -0.00079 0.00024 -0.00297
Br6 0.00116 0.00187 0.00019
Br7 0.00032 0.00188 -0.00201
Br8 0.00079 0.00056 -0.00024
Br9 -0.00043 0.00078 -0.00078
Br10 -0.00018 0.00068 -0.00071
Br11 0.00103 0.00002 -0.00135
Br12 0.02429 0.01275 0.01313
Br13 -0.00048 0.00018 -0.00281
Br14 0.00382 0.00266 0.01230
Br15 -0.04710 0.01997 0.07867
Br16 -0.00034 0.00147 -0.00311
Br17 0.00064 0.00052 -0.00227
Br18 0.06157 -0.01542 0.10362
Pb1 -0.00061 -0.00042 0.00689
Pb2 -0.00900 -0.01205 -0.00259

Al2 moved by -0.00248 -0.00149 -0.01472; energy -79890.576608
Li1 0.00329 0.00510 0.00528
Li2 0.00012 0.00058 -0.00271
Al1 -0.00100 0.00255 -0.00143
Al2 0.02521 0.01172 0.19583
Sc1 0.00184 0.00067 -0.00568
Sc2 -0.00043 0.00135 -0.00845
Br1 0.00082 -0.00123 0.00185
Br2 0.00080 0.00002 0.00057
Br3 0.00065 0.00036 0.00394
Br4 -0.00169 -0.00107 0.00180
Br5 -0.00061 -0.00121 0.00332
Br6 -0.00119 0.00008 -0.00010
Br7 -0.00022 -0.00185 0.00127
Br8 -0.00091 -0.00122 0.00022
Br9 0.00092 -0.00073 0.00059
Br10 0.00010 -0.00113 0.00015
Br11 -0.00117 -0.00062 0.00195
Br12 -0.02448 -0.01352 -0.01279
Br13 0.00050 -0.00040 0.00301
Br14 -0.00316 -0.00334 -0.01150
Br15 0.04886 -0.02133 -0.08122
Br16 0.00044 0.00010 0.00349
Br17 -0.00078 -0.00040 0.00241
Br18 -0.05764 0.01295 -0.09710
Pb1 0.00073 0.00031 -0.00738
Pb2 0.00902 0.01226 0.00268

Sc1 moved by 0.01500 0.00000 0.00000; energy -79890.577221
Li1 0.00001 0.00088 0.00026
Li2 0.00980 0.00294 0.00249
Al1 -0.00024 -0.00071 0.00141
Al2 0.00075 0.00066 -0.00212
Sc1 -0.11636 -0.00518 0.00055
Sc2 -0.00894 -0.00764 -0.00565
Br1 -0.00022 0.00014 -0.00036
Br2 0.00613 0.00348 0.01238
Br3 0.00051 0.00064 0.00039
Br4 0.02214 -0.02374 -0.00724
Br5 0.00989 0.00591 0.01176
Br6 0.00048 0.00096 -0.00068
Br7 0.00011 -0.00014 -0.00042
Br8 0.02565 -0.02038 -0.01623
Br9 0.00024 0.00010 -0.00014
Br10 0.01011 0.02263 -0.00345
Br11 0.00023 0.00024 0.00147
Br12 -0.00058 -0.00027 0.00023
Br13 0.00020 0.00075 -0.00102
Br14 0.00017 -0.00094 0.00086
Br15 -0.00082 -0.00041 0.00013
Br16 0.01147 0.01468 0.00051
Br17 0.00027 -0.00008 0.00119
Br18 -0.00219 -0.00193 0.00138
Pb1 0.00166 0.00012 0.00009
Pb2 0.02957 0.00728 0.00220

Sc1 moved by -0.01500 0.00000 0.00000; energy -79890.577211
Li1 0.00068 -0.00037 -0.00052
Li2 -0.00953 -0.00278 -0.00209
Al1 0.00052 -0.00069 -0.00014
Al2 -0.00115 -0.00020 0.00155
Sc1 0.11723 0.00525 -0.00154
Sc2 0.00914 0.00815 0.00527
Br1 0.00032 -0.00005 0.00027
Br2 -0.00605 -0.00283 -0.01219
Br3 -0.00035 -0.00098 0.00028
Br4 -0.01948 0.02207 0.00512
Br5 -0.01133 -0.00687 -0.01122
Br6 -0.00052 0.00101 0.00078
Br7 -0.00003 0.00020 -0.00032
Br8 -0.02802 0.02118 0.01697
Br9 0.00024 -0.00005 -0.00005
Br10 -0.01011 -0.02250 0.00273
Br11 -0.00038 -0.00086 -0.00087
Br12 0.00012 -0.00067 -0.00024
Br13 -0.00018 -0.00097 0.00120
Br14 0.00015 0.00106 -0.00017
Br15 -0.00049 -0.00013 -0.00005
Br16 -0.01142 -0.01343 -0.00003
Br17 -0.00041 0.00022 -0.00107
Br18 0.00211 0.00139 -0.00076
Pb1 -0.00155 -0.00023 -0.00055
Pb2 -0.02949 -0.00691 -0.00236

Sc1 moved by 0.00056 0.01499 0.00000; energy -79890.577182
Li1 0.00009 0.00087 -0.00080
Li2 0.00297 -0.00681 -0.00254
Al1 0.00008 -0.00056 -0.00054
Al2 0.00129 0.00099 -0.00109
Sc1 -0.00981 -0.12167 0.00666
Sc2 -0.00811 -0.00418 -0.01648
Br1 0.00018 -0.00005 0.00049
Br2 -0.00311 0.00966 0.00881
Br3 0.00087 0.00045 0.00207
Br4 -0.01332 0.02421 0.00180
Br5 0.00324 0.00810 0.00301
Br6 -0.00006 0.00090 0.00050
Br7 0.00005 0.00001 0.00033
Br8 -0.01483 0.01804 0.00827
Br9 0.00032 -0.00014 0.00041
Br10 0.01558 0.05973 -0.00617
Br11 -0.00062 -0.00180 0.00264
Br12 -0.00076 -0.00146 0.00102
Br13 0.00069 -0.00001 0.00116
Br14 0.00053 0.00092 0.00089
Br15 -0.00116 -0.00023 0.00063
Br16 0.01416 0.03194 0.00004
Br17 -0.00119 0.00174 0.00185
Br18 0.00014 0.00110 0.00086
Pb1 0.00050 -0.00018 -0.00164
Pb2 0.01228 -0.02157 -0.01218

Sc1 moved by -0.00056 -0.01499 0.00000; energy -79890.577181
Li1 0.00061 -0.00035 0.00054
Li2 -0.00277 0.00710 0.00286
Al1 0.00021 -0.00084 0.00181
Al2 -0.00169 -0.00051 0.00050
Sc1 0.00939 0.12072 -0.00745
Sc2 0.00835 0.00473 0.01627
Br1 -0.00007 0.00013 -0.00058
Br2 0.00317 -0.00881 -0.00828
Br3 -0.00072 -0.00078 -0.00142
Br4 0.01481 -0.02474 -0.00351
Br5 -0.00477 -0.00915 -0.00298
Br6 0.00002 0.00106 -0.00040
Br7 0.00002 0.00005 -0.00107
Br8 0.01416 -0.01858 -0.00818
Br9 0.00016 0.00020 -0.00060
Br10 -0.01381 -0.05659 0.00464
Br11 0.00047 0.00120 -0.00204
Br12 0.00030 0.00051 -0.00103
Br13 -0.00068 -0.00022 -0.00098
Br14 -0.00020 -0.00079 -0.00021
Br15 -0.00016 -0.00031 -0.00054
Br16 -0.01521 -0.03247 0.00113
Br17 0.00106 -0.00165 -0.00175
Br18 -0.00024 -0.00165 -0.00024
Pb1 -0.00038 0.00006 0.00117
Pb2 -0.01203 0.02169 0.01231

Sc1 moved by 0.00248 0.00149 0.01472; energy -79890.577091
Li1 0.00002 0.00092 0.00411
Li2 0.00442 -0.00277 -0.00665
Al1 -0.00108 -0.00127 0.00966
Al2 -0.00057 0.00216 0.00447
Sc1 -0.01840 -0.00546 -0.13166
Sc2 -0.00754 -0.01752 0.00525
Br1 -0.00096 0.00162 -0.00363
Br2 0.00764 0.01304 0.05865
Br3 -0.00055 0.00097 -0.00324
Br4 -0.00481 0.00438 0.01087
Br5 0.01558 0.01259 0.03943
Br6 0.00208 0.00109 -0.00452
Br7 0.00039 -0.00081 -0.00342
Br8 -0.00452 0.00466 0.01511
Br9 -0.00003 0.00110 -0.00249
Br10 -0.00491 -0.00146 0.01050
Br11 0.00172 0.00126 -0.00021
Br12 -0.00019 -0.00031 -0.00077
Br13 -0.00177 0.00250 -0.00019
Br14 -0.00012 -0.00061 -0.00050
Br15 0.00040 -0.00093 -0.00211
Br16 0.00063 -0.00290 0.01069
Br17 0.00078 0.00180 -0.00088
Br18 -0.00120 -0.00101 -0.00061
Pb1 -0.00016 -0.00213 0.00598
Pb2 0.01314 -0.01091 -0.01386

Sc1 moved by -0.00248 -0.00149 -0.01472; energy -79890.577096
Li1 0.00068 -0.00042 -0.00438
Li2 -0.00407 0.00296 0.00686
Al1 0.00138 -0.00014 -0.00839
Al2 0.00017 -0.00170 -0.00502
Sc1 0.01929 0.00667 0.13214
Sc2 0.00763 0.01780 -0.00559
Br1 0.00106 -0.00154 0.00354
Br2 -0.00910 -0.01318 -0.06307
Br3 0.00071 -0.00128 0.00391
Br4 0.00540 -0.00449 -0.01224
Br5 -0.01563 -0.01324 -0.03590
Br6 -0.00212 0.00088 0.00463
Br7 -0.00033 0.00087 0.00268
Br8 0.00461 -0.00549 -0.01537
Br9 0.00051 -0.00105 0.00230
Br10 0.00467 0.00055 -0.01101
Br11 -0.00185 -0.00186 0.00081
Br12 -0.00028 -0.00063 0.00074
Br13 0.00178 -0.00268 0.00040
Br14 0.00044 0.00073 0.00116
Br15 -0.00171 0.00039 0.00219
Br16 -0.00039 0.00472 -0.01044
Br17 -0.00091 -0.00167 0.00103
Br18 0.00112 0.00051 0.00121
Pb1 0.00028 0.00202 -0.00644
Pb2 -0.01331 0.01126 0.01423

Sc2 moved by 0.01500 0.00000 0.00000; energy -79890.577203
Li1 0.00059 0.00030 -0.00022
Li2 0.01007 0.00361 0.00255
Al1 0.00094 -0.00052 -0.00126
Al2 -0.00052 0.00023 0.00029
Sc1 -0.00880 -0.00765 -0.00590
Sc2 -0.11875 -0.00385 0.00033
Br1 -0.00215 -0.00158 0.00094
Br2 0.00042 0.00112 0.00015
Br3 0.00715 0.00374 0.01539
Br4 0.00067 -0.00042 0.00032
Br5 0.01009 0.01188 0.00108
Br6 -0.00015 0.00089 0.00017
Br7 -0.00021 -0.00061 0.00023
Br8 0.00006 0.00044 -0.00113
Br9 -0.00024 0.00080 -0.00014
Br10 0.00021 0.00038 0.00088
Br11 0.01123 0.02349 -0.00273
Br12 -0.00025 -0.00048 0.00002
Br13 0.02843 -0.02156 -0.01643
Br14 0.00022 -0.00004 0.00035
Br15 -0.00035 -0.00042 -0.00037
Br16 0.00986 0.00686 0.00941
Br17 0.02098 -0.02226 -0.00618
Br18 -0.00027 -0.00018 0.00004
Pb1 0.02901 0.00541 0.00188
Pb2 0.00174 0.00041 0.00034

Sc2 moved by -0.01500 0.00000 0.00000; energy -79890.577202
Li1 0.00010 0.00021 -0.00005
Li2 -0.00981 -0.00332 -0.00237
Al1 -0.00064 -0.00088 0.00252
Al2 0.00014 0.00023 -0.00088
Sc1 0.00928 0.00814 0.00492
Sc2 0.11863 0.00484 -0.00073
Br1 0.00225 0.00166 -0.00102
Br2 -0.00039 -0.00049 0.00009
Br3 -0.00704 -0.00408 -0.01464
Br4 0.00014 0.00009 -0.00183
Br5 -0.01145 -0.01256 -0.00082
Br6 0.00011 0.00107 -0.00005
Br7 0.00028 0.00068 -0.00097
Br8 -0.00020 -0.00109 0.00111
Br9 0.00071 -0.00076 -0.00004
Br10 -0.00029 -0.00081 -0.00143
Br11 -0.01146 -0.02474 0.00349
Br12 -0.00022 -0.00048 -0.00003
Br13 -0.02617 0.01989 0.01581
Br14 0.00011 0.00018 0.00034
Br15 -0.00097 -0.00011 0.00047
Br16 -0.00972 -0.00529 -0.00917
Br17 -0.02300 0.02377 0.00690
Br18 0.00018 -0.00036 0.00058
Pb1 -0.02891 -0.00563 -0.00202
Pb2 -0.00167 -0.00016 -0.00017

Sc2 moved by 0.00056 0.01499 0.00000; energy -79890.577190
Li1 0.00034 0.00046 -0.00069
Li2 0.00249 -0.00717 -0.00247
Al1 0.00177 0.00053 -0.00028
Al2 -0.00033 0.00026 -0.00138
Sc1 -0.00800 -0.00423 -0.01701
Sc2 -0.00812 -0.12004 0.00498
Br1 0.00019 0.00139 0.00036
Br2 0.00073 0.00097 0.00183
Br3 -0.00263 0.00930 0.00922
Br4 -0.00071 0.00148 0.00095
Br5 0.01310 0.02946 0.00058
Br6 -0.00055 0.00081 0.00087
Br7 0.00021 0.00064 0.00027
Br8 0.00061 -0.00012 0.00105
Br9 -0.00065 -0.00095 0.00118
Br10 -0.00059 -0.00169 0.00204
Br11 0.01515 0.05832 -0.00425
Br12 -0.00011 -0.00060 0.00038
Br13 -0.01431 0.01829 0.00810
Br14 0.00030 0.00018 0.00080
Br15 -0.00074 -0.00027 0.00042
Br16 0.00388 0.00923 0.00264
Br17 -0.01509 0.02442 0.00315
Br18 0.00007 -0.00034 0.00086
Pb1 0.01243 -0.02020 -0.01243
Pb2 0.00058 -0.00014 -0.00116

Sc2 moved by -0.00056 -0.01499 0.00000; energy -79890.577173
Li1 0.00036 0.00005 0.00041
Li2 -0.00216 0.00734 0.00274
Al1 -0.00147 -0.00195 0.00154
Al2 -0.00006 0.00020 0.00080
Sc1 0.00845 0.00468 0.01586
Sc2 0.00948 0.12233 -0.00549
Br1 -0.00008 -0.00130 -0.00044
Br2 -0.00070 -0.00034 -0.00157
Br3 0.00276 -0.00987 -0.00886
Br4 0.00151 -0.00177 -0.00244
Br5 -0.01347 -0.02849 -0.00097
Br6 0.00051 0.00116 -0.00076
Br7 -0.00014 -0.00057 -0.00101
Br8 -0.00074 -0.00051 -0.00107
Br9 0.00113 0.00099 -0.00136
Br10 0.00051 0.00124 -0.00259
Br11 -0.01726 -0.06266 0.00576
Br12 -0.00036 -0.00035 -0.00039
Br13 0.01485 -0.01863 -0.00805
Br14 0.00003 -0.00005 -0.00011
Br15 -0.00058 -0.00026 -0.00032
Br16 -0.00366 -0.00759 -0.00195
Br17 0.01426 -0.02408 -0.00283
Br18 -0.00016 -0.00020 -0.00024
Pb1 -0.01251 0.02022 0.01201
Pb2 -0.00052 0.00038 0.00133

Sc2 moved by 0.00248 0.00149 0.01472; energy -79890.577062
Li1 0.00088 -0.00010 0.00330
Li2 0.00397 -0.00260 -0.00639
Al1 -0.00048 0.00060 0.00573
Al2 -0.00111 0.00031 0.00810
Sc1 -0.00734 -0.01724 0.00491
Sc2 -0.01990 -0.00787 -0.13621
Br1 -0.00115 -0.00038 -0.00097
Br2 -0.00044 0.00119 -0.00366
Br3 0.01126 0.01502 0.07208
Br4 0.00124 0.00150 -0.00173
Br5 -0.00008 -0.00427 0.01085
Br6 0.00112 0.00084 -0.00273
Br7 -0.00001 -0.00034 -0.00207
Br8 -0.00175 0.00211 -0.00056
Br9 0.00056 0.00034 -0.00074
Br10 0.00164 0.00130 -0.00083
Br11 -0.00436 0.00049 0.01133
Br12 -0.00085 0.00041 -0.00199
Br13 -0.00562 0.00542 0.01597
Br14 -0.00021 -0.00109 -0.00186
Br15 0.00128 -0.00098 -0.00349
Br16 0.01307 0.01278 0.03085
Br17 -0.00464 0.00425 0.01161
Br18 -0.00085 0.00134 -0.00335
Pb1 0.01432 -0.01139 -0.01388
Pb2 -0.00055 -0.00164 0.00574

Sc2 moved by -0.00248 -0.00149 -0.01472; energy -79890.577078
Li1 -0.00018 0.00062 -0.00358
Li2 -0.00379 0.00285 0.00677
Al1 0.00078 -0.00200 -0.00450
Al2 0.00072 0.00016 -0.00868
Sc1 0.00794 0.01796 -0.00593
Sc2 0.01926 0.00751 0.13350
Br1 0.00124 0.00043 0.00090
Br2 0.00047 -0.00057 0.00389
Br3 -0.00942 -0.01453 -0.06629
Br4 -0.00043 -0.00183 0.00019
Br5 -0.00144 0.00310 -0.01037
Br6 -0.00117 0.00113 0.00285
Br7 0.00008 0.00041 0.00136
Br8 0.00163 -0.00279 0.00051
Br9 -0.00008 -0.00031 0.00059
Br10 -0.00173 -0.00176 0.00028
Br11 0.00437 -0.00062 -0.01073
Br12 0.00039 -0.00137 0.00198
Br13 0.00544 -0.00546 -0.01553
Br14 0.00054 0.00122 0.00255
Br15 -0.00259 0.00045 0.00357
Br16 -0.01417 -0.01147 -0.03333
Br17 0.00475 -0.00434 -0.01162
Br18 0.00077 -0.00187 0.00397
Pb1 -0.01397 0.01119 0.01321
Pb2 0.00061 0.00189 -0.00557

Br1 moved by 0.01500 0.00000 0.00000; energy -79890.577537
Li1 0.00071 -0.00009 -0.00068
Li2 0.00055 0.00030 0.00020
Al1 0.04992 -0.01264 0.06022
Al2 -0.00065 0.00010 -0.00098
Sc1 -0.00001 0.00039 -0.00149
Sc2 -0.00209 0.00045 -0.00104
Br1 -0.07418 -0.00247 -0.06828
Br2 0.00012 0.00036 0.00043
Br3 0.00066 0.00127 0.00168
Br4 0.00028 -0.00024 -0.00047
Br5 -0.00014 -0.00019 0.00098
Br6 -0.00157 0.00115 -0.00230
Br7 0.00058 -0.00282 0.00291
Br8 0.00006 -0.00036 0.00014
Br9 0.00994 0.00479 0.00686
Br10 -0.00017 -0.00034 -0.00009
Br11 0.00160 -0.00054 0.00116
Br12 -0.00005 -0.00054 0.00038
Br13 -0.00027 -0.00111 0.00018
Br14 0.00025 0.00022 0.00055
Br15 -0.00048 -0.00009 0.00039
Br16 0.00027 0.00080 0.00030
Br17 0.00286 0.00044 -0.00303
Br18 0.00005 -0.00039 0.00057
Pb1 0.01174 0.01124 0.00203
Pb2 0.00004 0.00031 -0.00062

Br1 moved by -0.01500 0.00000 0.00000; energy -79890.577540
Li1 -0.00001 0.00060 0.00042
Li2 -0.00029 -0.00007 0.00009
Al1 -0.04898 0.01072 -0.05663
Al2 0.00026 0.00036 0.00041
Sc1 0.00053 0.00013 0.00051
Sc2 0.00230 0.00002 0.00070
Br1 0.07345 0.00262 0.06587
Br2 -0.00009 0.00026 -0.00020
Br3 -0.00050 -0.00163 -0.00104
Br4 0.00053 -0.00007 -0.00107
Br5 -0.00127 -0.00078 -0.00064
Br6 0.00153 0.00083 0.00234
Br7 -0.00052 0.00287 -0.00363
Br8 -0.00020 -0.00029 -0.00018
Br9 -0.00931 -0.00465 -0.00685
Br10 0.00009 -0.00011 -0.00046
Br11 -0.00181 -0.00003 -0.00059
Br12 -0.00041 -0.00041 -0.00039
Br13 0.00030 0.00088 0.00004
Br14 0.00008 -0.00009 0.00013
Br15 -0.00084 -0.00044 -0.00030
Br16 -0.00017 0.00077 0.00008
Br17 -0.00299 -0.00035 0.00315
Br18 -0.00014 -0.00015 0.00004
Pb1 -0.01154 -0.01094 -0.00260
Pb2 0.00001 -0.00006 0.00081

Br1 moved by 0.00056 0.01499 0.00000; energy -79890.577779
Li1 0.00021 0.00011 0.00079
Li2 0.00030 0.00022 0.00097
Al1 -0.00338 0.00975 -0.00767
Al2 0.00002 0.00024 0.00094
Sc1 0.00034 0.00017 0.00108
Sc2 -0.00164 0.00165 -0.00049
Br1 -0.00544 -0.04180 0.01637
Br2 -0.00006 0.00019 -0.00064
Br3 0.00141 0.00721 0.00146
Br4 0.00054 -0.00007 -0.00121
Br5 -0.00044 -0.00026 -0.00022
Br6 -0.00045 -0.00086 -0.00262
Br7 -0.00532 0.00801 -0.00492
Br8 -0.00017 -0.00026 -0.00077
Br9 0.00368 -0.00112 0.00211
Br10 0.00015 -0.00014 -0.00060
Br11 0.00061 -0.00065 -0.00062
Br12 -0.00042 -0.00018 -0.00049
Br13 -0.00008 0.00049 -0.00065
Br14 0.00006 -0.00016 -0.00002
Br15 -0.00061 -0.00039 -0.00045
Br16 0.00011 0.00088 -0.00018
Br17 0.00221 0.00614 -0.00388
Br18 -0.00015 -0.00007 -0.00016
Pb1 0.00855 0.01086 0.00040
Pb2 -0.00004 0.00003 0.00144

Br1 moved by -0.00056 -0.01499 0.00000; energy -79890.577782
Li1 0.00049 0.00039 -0.00106
Li2 -0.00003 0.00001 -0.00066
Al1 0.00350 -0.01096 0.00863
Al2 -0.00042 0.00023 -0.00149
Sc1 0.00017 0.00035 -0.00204
Sc2 0.00176 -0.00117 0.00014
Br1 0.00515 0.04094 -0.01578
Br2 0.00009 0.00043 0.00086
Br3 -0.00139 -0.00768 -0.00083
Br4 0.00027 -0.00023 -0.00033
Br5 -0.00096 -0.00070 0.00055
Br6 0.00040 0.00287 0.00263
Br7 0.00547 -0.00797 0.00428
Br8 0.00003 -0.00039 0.00071
Br9 -0.00324 0.00111 -0.00232
Br10 -0.00023 -0.00031 0.00003
Br11 -0.00076 0.00003 0.00121
Br12 -0.00004 -0.00077 0.00047
Br13 0.00011 -0.00069 0.00084
Br14 0.00027 0.00029 0.00070
Br15 -0.00070 -0.00014 0.00053
Br16 -0.00001 0.00070 0.00054
Br17 -0.00224 -0.00595 0.00390
Br18 0.00006 -0.00046 0.00076
Pb1 -0.00783 -0.01014 -0.00105
Pb2 0.00010 0.00021 -0.00122

Br1 moved by 0.00248 0.00149 0.01472; energy -79890.577123
Li1 -0.00027 0.00163 -0.00059
Li2 0.00024 0.00047 -0.00101
Al1 0.06095 -0.01701 0.09715
Al2 -0.00046 0.00060 -0.00217
Sc1 -0.00009 0.00081 -0.00409
Sc2 0.00054 0.00075 -0.00151
Br1 -0.08037 0.01464 -0.12057
Br2 0.00020 0.00065 0.00219
Br3 0.00087 0.00031 -0.00026
Br4 0.00012 -0.00046 0.00021
Br5 0.00005 -0.00025 0.00295
Br6 0.00123 -0.00198 0.01296
Br7 0.00277 -0.00561 0.00009
Br8 0.00017 -0.00044 0.00113
Br9 0.00928 0.00366 0.00250
Br10 -0.00048 -0.00038 0.00038
Br11 0.00132 -0.00149 0.00122
Br12 0.00008 -0.00083 0.00050
Br13 -0.00059 -0.00245 0.00153
Br14 0.00037 0.00018 0.00090
Br15 -0.00082 -0.00047 0.00061
Br16 0.00007 0.00045 0.00142
Br17 -0.00208 0.00020 0.00195
Br18 0.00016 -0.00075 0.00121
Pb1 0.00626 0.00746 0.00395
Pb2 0.00048 0.00030 -0.00268

Br1 moved by -0.00248 -0.00149 -0.01472; energy -79890.577152
Li1 0.00096 -0.00110 0.00033
Li2 0.00002 -0.00026 0.00129
Al1 -0.05646 0.01398 -0.09070
Al2 0.00006 -0.00013 0.00161
Sc1 0.00060 -0.00029 0.00310
Sc2 -0.00034 -0.00031 0.00110
Br1 0.07623 -0.01280 0.11524
Br2 -0.00017 -0.00003 -0.00195
Br3 -0.00069 -0.00064 0.00096
Br4 0.00069 0.00015 -0.00174
Br5 -0.00149 -0.00075 -0.00269
Br6 -0.00126 0.00389 -0.01252
Br7 -0.00268 0.00564 -0.00085
Br8 -0.00030 -0.00021 -0.00117
Br9 -0.00867 -0.00359 -0.00266
Br10 0.00040 -0.00007 -0.00094
Br11 -0.00153 0.00093 -0.00063
Br12 -0.00055 -0.00012 -0.00052
Br13 0.00061 0.00232 -0.00139
Br14 -0.00004 -0.00006 -0.00022
Br15 -0.00050 -0.00007 -0.00053
Br16 0.00002 0.00112 -0.00104
Br17 0.00192 -0.00014 -0.00176
Br18 -0.00025 0.00022 -0.00060
Pb1 -0.00617 -0.00763 -0.00458
Pb2 -0.00042 -0.00006 0.00287

Br2 moved by 0.01500 0.00000 0.00000; energy -79890.577759
Li1 0.00009 0.00066 0.00011
Li2 -0.00035 -0.00049 -0.00039
Al1 -0.00002 -0.00057 0.00026
Al2 0.00003 0.00104 -0.00121
Sc1 0.00635 -0.00305 0.00745
Sc2 0.00049 0.00093 -0.00077
Br1 0.00016 -0.00004 0.00014
Br2 -0.04431 0.00801 -0.01402
Br3 0.00010 -0.00022 0.00060
Br4 0.01232 -0.00201 0.00530
Br5 0.00081 -0.00066 0.00249
Br6 -0.00013 0.00095 0.00002
Br7 0.00006 0.00001 -0.00011
Br8 -0.00041 -0.00092 -0.00390
Br9 0.00029 -0.00004 0.00006
Br10 0.01298 0.00420 -0.00391
Br11 -0.00019 -0.00052 0.00036
Br12 0.00022 -0.00175 0.00118
Br13 0.00006 -0.00021 0.00047
Br14 0.00292 -0.00033 0.00048
Br15 -0.00073 -0.00038 0.00022
Br16 -0.00043 0.00039 0.00008
Br17 -0.00010 0.00009 0.00018
Br18 0.00059 0.00152 0.00095
Pb1 -0.00010 0.00001 -0.00072
Pb2 0.00932 -0.00662 0.00467

Br2 moved by -0.01500 0.00000 0.00000; energy -79890.577752
Li1 0.00062 -0.00016 -0.00038
Li2 0.00061 0.00071 0.00067
Al1 0.00032 -0.00084 0.00099
Al2 -0.00045 -0.00058 0.00063
Sc1 -0.00583 0.00368 -0.00821
Sc2 -0.00031 -0.00047 0.00043
Br1 -0.00006 0.00012 -0.00022
Br2 0.04547 -0.00804 0.01367
Br3 0.00005 -0.00010 0.00006
Br4 -0.01131 0.00160 -0.00658
Br5 -0.00222 -0.00030 -0.00219
Br6 0.00009 0.00101 0.00011
Br7 0.00001 0.00006 -0.00063
Br8 0.00030 0.00027 0.00389
Br9 0.00018 0.00009 -0.00024
Br10 -0.01324 -0.00458 0.00353
Br11 0.00005 -0.00008 0.00024
Br12 -0.00068 0.00084 -0.00121
Br13 -0.00004 0.00000 -0.00026
Br14 -0.00258 0.00043 0.00013
Br15 -0.00058 -0.00015 -0.00014
Br16 0.00052 0.00120 0.00025
Br17 -0.00003 0.00002 -0.00005
Br18 -0.00064 -0.00205 -0.00034
Pb1 0.00022 -0.00012 0.00024
Pb2 -0.01046 0.00746 -0.00438

Br2 moved by 0.00056 0.01499 0.00000; energy -79890.577891
Li1 0.00054 -0.00033 -0.00090
Li2 0.00000 0.00074 0.00050
Al1 0.00048 -0.00081 -0.00025
Al2 -0.00027 -0.00049 0.00007
Sc1 0.00361 0.00913 0.01157
Sc2 0.00090 0.00088 0.00050
Br1 0.00010 -0.00008 0.00031
Br2 0.00653 -0.02740 -0.01838
Br3 0.00004 -0.00017 0.00037
Br4 -0.00282 -0.00144 -0.00333
Br5 -0.00036 -0.00049 0.00146
Br6 -0.00032 0.00081 0.00036
Br7 -0.00002 0.00020 -0.00013
Br8 -0.00231 -0.00013 0.00318
Br9 0.00019 -0.00010 0.00011
Br10 0.00211 0.00436 0.00606
Br11 -0.00010 -0.00011 0.00019
Br12 -0.00025 0.00006 -0.00036
Br13 0.00000 -0.00007 0.00035
Br14 0.00029 0.00058 0.00069
Br15 -0.00060 -0.00023 -0.00001
Br16 -0.00052 0.00116 -0.00387
Br17 -0.00002 -0.00018 0.00015
Br18 0.00217 0.00778 -0.00038
Pb1 0.00004 0.00010 -0.00087
Pb2 -0.00945 0.00623 0.00261

Br2 moved by -0.00056 -0.01499 0.00000; energy -79890.577879
Li1 0.00015 0.00086 0.00065
Li2 0.00026 -0.00052 -0.00020
Al1 -0.00020 -0.00059 0.00153
Al2 -0.00013 0.00097 -0.00063
Sc1 -0.00315 -0.00885 -0.01278
Sc2 -0.00074 -0.00042 -0.00084
Br1 0.00000 0.00016 -0.00040
Br2 -0.00616 0.02835 0.01866
Br3 0.00011 -0.00015 0.00029
Br4 0.00360 0.00115 0.00183
Br5 -0.00107 -0.00045 -0.00116
Br6 0.00029 0.00115 -0.00025
Br7 0.00009 -0.00014 -0.00061
Br8 0.00217 -0.00054 -0.00318
Br9 0.00028 0.00015 -0.00030
Br10 -0.00208 -0.00473 -0.00651
Br11 -0.00004 -0.00049 0.00041
Br12 -0.00021 -0.00102 0.00035
Br13 0.00002 -0.00014 -0.00015
Br14 0.00004 -0.00045 -0.00001
Br15 -0.00072 -0.00031 0.00010
Br16 0.00062 0.00042 0.00430
Br17 -0.00012 0.00030 -0.00002
Br18 -0.00243 -0.00850 0.00099
Pb1 0.00008 -0.00022 0.00040
Pb2 0.00933 -0.00600 -0.00245

Br2 moved by 0.00248 0.00149 0.01472; energy -79890.577378
Li1 0.00080 -0.00089 -0.00245
Li2 0.00016 0.00052 0.00002
Al1 0.00183 -0.00083 -0.00387
Al2 -0.00023 -0.00181 -0.00065
Sc1 0.01440 0.00890 0.06226
Sc2 0.00026 0.00210 -0.00416
Br1 0.00038 -0.00073 0.00211
Br2 -0.02103 -0.01926 -0.09252
Br3 0.00045 -0.00025 0.00222
Br4 0.00936 -0.00173 -0.00077
Br5 0.00201 -0.00161 0.00726
Br6 -0.00212 0.00076 0.00684
Br7 -0.00028 0.00076 0.00109
Br8 -0.00647 0.00396 0.00279
Br9 0.00011 -0.00064 0.00110
Br10 0.00971 0.00629 -0.00259
Br11 -0.00070 -0.00076 0.00130
Br12 -0.00049 0.00005 -0.00032
Br13 0.00046 -0.00043 0.00122
Br14 0.00152 0.00099 0.00128
Br15 -0.00094 0.00012 0.00046
Br16 -0.00036 -0.00268 0.00591
Br17 -0.00047 -0.00029 0.00106
Br18 0.00169 0.00255 -0.00096
Pb1 0.00023 0.00080 -0.00382
Pb2 -0.01028 0.00411 0.01519

Br2 moved by -0.00248 -0.00149 -0.01472; energy -79890.577397
Li1 -0.00012 0.00143 0.00218
Li2 0.00010 -0.00030 0.00030
Al1 -0.00156 -0.00056 0.00513
Al2 -0.00015 0.00232 0.00002
Sc1 -0.01238 -0.00771 -0.05874
Sc2 -0.00008 -0.00160 0.00380
Br1 -0.00028 0.00081 -0.00221
Br2 0.01942 0.01909 0.08824
Br3 -0.00029 -0.00008 -0.00155
Br4 -0.00843 0.00138 -0.00078
Br5 -0.00337 0.00064 -0.00679
Br6 0.00212 0.00122 -0.00695
Br7 0.00036 -0.00070 -0.00182
Br8 0.00623 -0.00452 -0.00275
Br9 0.00038 0.00069 -0.00128
Br10 -0.00962 -0.00666 0.00191
Br11 0.00055 0.00016 -0.00069
Br12 0.00003 -0.00103 0.00034
Br13 -0.00043 0.00021 -0.00103
Br14 -0.00126 -0.00089 -0.00063
Br15 -0.00039 -0.00066 -0.00036
Br16 0.00044 0.00418 -0.00544
Br17 0.00034 0.00040 -0.00093
Br18 -0.00176 -0.00309 0.00163
Pb1 -0.00010 -0.00091 0.00334
Pb2 0.01027 -0.00382 -0.01495

Br3 moved by 0.01500 0.00000 0.00000; energy -79890.577755
Li1 0.00036 0.00031 -0.00032
Li2 -0.00039 -0.00053 -0.00041
Al1 0.00077 0.00030 -0.00017
Al2 -0.00029 0.00031 -0.00086
Sc1 0.00068 0.00105 -0.00130
Sc2 0.00718 -0.00278 0.00931
Br1 0.00062 0.00142 0.00052
Br2 0.00004 0.00028 0.00050
Br3 -0.04521 0.00854 -0.01480
Br4 0.00034 -0.00014 -0.00059
Br5 -0.00116 -0.00098 0.00022
Br6 -0.00013 0.00079 0.00029
Br7 0.00227 -0.00041 -0.00027
Br8 0.00002 -0.00043 0.00043
Br9 0.00073 -0.00168 0.00214
Br10 -0.00019 -0.00045 -0.00016
Br11 0.01291 0.00415 -0.00345
Br12 -0.00016 -0.00054 0.00016
Br13 -0.00058 -0.00055 -0.00377
Br14 0.00024 0.00013 0.00058
Br15 -0.00081 -0.00027 0.00035
Br16 0.00151 0.00053 0.00272
Br17 0.01159 -0.00194 0.00598
Br18 0.00006 -0.00040 0.00062
Pb1 0.00970 -0.00689 0.00282
Pb2 -0.00009 0.00019 -0.00055

Br3 moved by -0.01500 0.00000 0.00000; energy -79890.577758
Li1 0.00034 0.00020 0.00005
Li2 0.00066 0.00076 0.00072
Al1 -0.00044 -0.00170 0.00143
Al2 -0.00010 0.00016 0.00029
Sc1 -0.00018 -0.00052 0.00028
Sc2 -0.00701 0.00314 -0.00994
Br1 -0.00055 -0.00134 -0.00059
Br2 -0.00001 0.00035 -0.00026
Br3 0.04428 -0.00821 0.01607
Br4 0.00046 -0.00017 -0.00094
Br5 -0.00024 0.00000 0.00018
Br6 0.00009 0.00118 -0.00018
Br7 -0.00221 0.00050 -0.00040
Br8 -0.00015 -0.00022 -0.00048
Br9 -0.00026 0.00169 -0.00228
Br10 0.00010 0.00000 -0.00039
Br11 -0.01288 -0.00480 0.00388
Br12 -0.00031 -0.00041 -0.00017
Br13 0.00057 0.00033 0.00394
Br14 0.00010 0.00000 0.00011
Br15 -0.00051 -0.00027 -0.00027
Br16 -0.00140 0.00104 -0.00228
Br17 -0.01192 0.00216 -0.00609
Br18 -0.00015 -0.00014 0.00000
Pb1 -0.00843 0.00620 -0.00342
Pb2 0.00015 0.00006 0.00074

Br3 moved by 0.00056 0.01499 0.00000; energy -79890.577881
Li1 0.00028 0.00020 -0.00037
Li2 0.00001 0.00076 0.00057
Al1 0.00013 -0.00141 0.00098
Al2 0.00004 0.00012 -0.00088
Sc1 0.00108 0.00088 0.00042
Sc2 0.00429 0.00970 0.01372
Br1 0.00160 0.00756 -0.00053
Br2 -0.00004 0.00030 0.00006
Br3 0.00660 -0.02831 -0.01991
Br4 0.00048 -0.00037 -0.00074
Br5 -0.00129 -0.00011 -0.00383
Br6 0.00000 0.00105 -0.00004
Br7 0.00016 0.00065 0.00009
Br8 -0.00009 -0.00030 0.00014
Br9 0.00042 0.00069 -0.00073
Br10 -0.00004 -0.00004 -0.00044
Br11 0.00184 0.00365 0.00630
Br12 -0.00024 -0.00054 0.00011
Br13 -0.00199 -0.00013 0.00309
Br14 0.00016 0.00021 0.00048
Br15 -0.00085 -0.00023 0.00007
Br16 0.00034 0.00074 0.00136
Br17 -0.00340 -0.00118 -0.00257
Br18 -0.00002 -0.00036 0.00056
Pb1 -0.00949 0.00627 0.00240
Pb2 0.00001 0.00022 -0.00031

Br3 moved by -0.00056 -0.01499 0.00000; energy -79890.577888
Li1 0.00041 0.00031 0.00010
Li2 0.00025 -0.00053 -0.00027
Al1 0.00016 -0.00002 0.00026
Al2 -0.00043 0.00034 0.00029
Sc1 -0.00057 -0.00035 -0.00142
Sc2 -0.00405 -0.00896 -0.01383
Br1 -0.00134 -0.00734 0.00046
Br2 0.00007 0.00033 0.00018
Br3 -0.00679 0.02765 0.02046
Br4 0.00033 0.00006 -0.00078
Br5 -0.00012 -0.00085 0.00413
Br6 -0.00004 0.00092 0.00015
Br7 -0.00009 -0.00057 -0.00081
Br8 -0.00004 -0.00035 -0.00018
Br9 0.00006 -0.00064 0.00055
Br10 -0.00005 -0.00041 -0.00011
Br11 -0.00209 -0.00433 -0.00579
Br12 -0.00023 -0.00041 -0.00011
Br13 0.00201 -0.00006 -0.00293
Br14 0.00017 -0.00007 0.00021
Br15 -0.00047 -0.00029 0.00002
Br16 -0.00022 0.00081 -0.00092
Br17 0.00328 0.00128 0.00268
Br18 -0.00007 -0.00018 0.00006
Pb1 0.00980 -0.00636 -0.00286
Pb2 0.00004 0.00003 0.00049

Br3 moved by 0.00248 0.00149 0.01472; energy -79890.577357
Li1 -0.00006 0.00027 -0.00168
Li2 0.00017 0.00050 0.00004
Al1 0.00032 -0.00232 -0.00016
Al2 0.00106 -0.00017 -0.00420
Sc1 0.00046 0.00214 -0.00429
Sc2 0.01555 0.00866 0.06613
Br1 0.00162 0.00208 -0.00097
Br2 0.00028 0.00034 0.00201
Br3 -0.02073 -0.02046 -0.09378
Br4 0.00001 -0.00048 0.00014
Br5 -0.00104 -0.00366 0.00540
Br6 -0.00048 0.00115 0.00082
Br7 0.00115 0.00093 0.00107
Br8 0.00038 -0.00063 0.00104
Br9 -0.00011 0.00031 -0.00049
Br10 -0.00062 -0.00067 0.00065
Br11 0.00979 0.00599 -0.00244
Br12 -0.00011 -0.00096 0.00089
Br13 -0.00620 0.00405 0.00273
Br14 0.00022 0.00083 0.00139
Br15 -0.00207 0.00004 0.00459
Br16 0.00252 -0.00037 0.00698
Br17 0.00886 -0.00161 0.00003
Br18 0.00018 -0.00099 0.00234
Pb1 -0.01151 0.00432 0.01484
Pb2 0.00036 0.00072 -0.00307

Br3 moved by -0.00248 -0.00149 -0.01472; energy -79890.577321
Li1 0.00076 0.00024 0.00142
Li2 0.00010 -0.00028 0.00024
Al1 -0.00004 0.00087 0.00147
Al2 -0.00143 0.00062 0.00364
Sc1 0.00004 -0.00166 0.00329
Sc2 -0.01708 -0.00892 -0.07143
Br1 -0.00154 -0.00200 0.00084
Br2 -0.00025 0.00030 -0.00178
Br3 0.02272 0.02095 0.09943
Br4 0.00080 0.00018 -0.00167
Br5 -0.00034 0.00277 -0.00513
Br6 0.00045 0.00082 -0.00073
Br7 -0.00103 -0.00082 -0.00178
Br8 -0.00051 -0.00002 -0.00108
Br9 0.00058 -0.00022 0.00027
Br10 0.00054 0.00023 -0.00121
Br11 -0.01010 -0.00668 0.00316
Br12 -0.00036 0.00000 -0.00090
Br13 0.00633 -0.00435 -0.00261
Br14 0.00010 -0.00069 -0.00071
Br15 0.00074 -0.00058 -0.00436
Br16 -0.00247 0.00197 -0.00672
Br17 -0.00912 0.00177 0.00013
Br18 -0.00028 0.00045 -0.00172
Pb1 0.01169 -0.00447 -0.01532
Pb2 -0.00031 -0.00047 0.00326

Br4 moved by 0.01500 0.00000 0.00000; energy -79890.577642
Li1 0.00045 -0.00019 0.00013
Li2 0.00197 0.00090 0.00243
Al1 0.00034 -0.00089 0.00135
Al2 0.00027 -0.00046 0.00184
Sc1 0.02023 -0.01392 -0.00740
Sc2 0.00033 -0.00089 0.00073
Br1 -0.00008 0.00018 -0.00033
Br2 0.01172 -0.00327 0.00746
Br3 0.00002 -0.00009 -0.00006
Br4 -0.06016 0.01419 0.00837
Br5 -0.00059 -0.00148 -0.00427
Br6 -0.00004 0.00104 -0.00019
Br7 0.00001 0.00006 -0.00072
Br8 0.01136 0.00140 0.00102
Br9 0.00013 0.00012 -0.00035
Br10 -0.00155 -0.00382 0.00114
Br11 0.00008 -0.00010 0.00008
Br12 -0.00078 0.00022 -0.00075
Br13 -0.00020 -0.00011 0.00021
Br14 0.00014 0.00050 -0.00008
Br15 -0.00048 -0.00024 -0.00051
Br16 0.01163 0.00271 -0.00257
Br17 0.00019 0.00008 -0.00016
Br18 0.00332 0.00169 -0.00280
Pb1 -0.00004 -0.00021 0.00044
Pb2 0.00170 0.00254 -0.00503

Br4 moved by -0.01500 0.00000 0.00000; energy -79890.577621
Li1 0.00024 0.00070 -0.00040
Li2 -0.00165 -0.00064 -0.00194
Al1 -0.00005 -0.00052 -0.00010
Al2 -0.00066 0.00091 -0.00243
Sc1 -0.02138 0.01579 0.00701
Sc2 -0.00019 0.00135 -0.00111
Br1 0.00018 -0.00010 0.00025
Br2 -0.01191 0.00403 -0.00742
Br3 0.00014 -0.00024 0.00073
Br4 0.06270 -0.01618 -0.01056
Br5 -0.00077 0.00051 0.00463
Br6 0.00000 0.00092 0.00030
Br7 0.00006 0.00000 -0.00001
Br8 -0.01153 -0.00196 -0.00104
Br9 0.00035 -0.00007 0.00016
Br10 0.00150 0.00338 -0.00169
Br11 -0.00022 -0.00050 0.00053
Br12 0.00031 -0.00117 0.00074
Br13 0.00022 -0.00010 -0.00004
Br14 0.00019 -0.00037 0.00079
Br15 -0.00084 -0.00030 0.00059
Br16 -0.01162 -0.00121 0.00315
Br17 -0.00032 0.00004 0.00030
Br18 -0.00339 -0.00231 0.00338
Pb1 0.00017 0.00011 -0.00092
Pb2 -0.00153 -0.00209 0.00510

Br4 moved by 0.00056 0.01499 0.00000; energy -79890.577569
Li1 0.00030 -0.00010 0.00013
Li2 0.00242 0.00323 0.00562
Al1 0.00005 -0.00072 0.00116
Al2 0.00051 -0.00117 0.00076
Sc1 -0.02231 0.02517 0.00514
Sc2 -0.00016 0.00182 0.00143
Br1 -0.00004 0.00013 -0.00036
Br2 -0.00134 -0.00107 -0.00074
Br3 0.00009 -0.00038 0.00000
Br4 0.01340 -0.07043 0.00070
Br5 -0.00216 -0.00075 0.00449
Br6 0.00011 0.00099 -0.00022
Br7 0.00007 -0.00003 -0.00068
Br8 0.00109 0.00330 0.00219
Br9 0.00018 0.00017 -0.00033
Br10 -0.00114 0.00844 -0.00106
Br11 0.00003 -0.00010 0.00020
Br12 -0.00073 0.00058 -0.00093
Br13 0.00034 0.00071 -0.00375
Br14 -0.00015 0.00028 0.00086
Br15 -0.00057 -0.00023 -0.00030
Br16 0.00159 -0.00040 -0.00238
Br17 -0.00004 -0.00032 -0.00019
Br18 0.00018 0.00627 -0.00008
Pb1 0.00069 0.00017 0.00101
Pb2 0.00759 0.02443 -0.01269

Br4 moved by -0.00056 -0.01499 0.00000; energy -79890.577580
Li1 0.00040 0.00061 -0.00039
Li2 -0.00213 -0.00308 -0.00531
Al1 0.00025 -0.00069 0.00010
Al2 -0.00089 0.00162 -0.00129
Sc1 0.02190 -0.02438 -0.00592
Sc2 0.00033 -0.00137 -0.00178
Br1 0.00014 -0.00005 0.00028
Br2 0.00140 0.00166 0.00101
Br3 0.00006 0.00006 0.00066
Br4 -0.01236 0.06871 -0.00176
Br5 0.00077 -0.00023 -0.00415
Br6 -0.00015 0.00097 0.00033
Br7 0.00000 0.00009 -0.00006
Br8 -0.00114 -0.00388 -0.00220
Br9 0.00029 -0.00012 0.00014
Br10 0.00093 -0.00882 0.00051
Br11 -0.00017 -0.00051 0.00040
Br12 0.00026 -0.00152 0.00092
Br13 -0.00032 -0.00093 0.00401
Br14 0.00048 -0.00014 -0.00016
Br15 -0.00074 -0.00030 0.00037
Br16 -0.00151 0.00200 0.00277
Br17 -0.00010 0.00044 0.00032
Br18 -0.00021 -0.00680 0.00063
Pb1 -0.00057 -0.00028 -0.00149
Pb2 -0.00691 -0.02305 0.01204

Br4 moved by 0.00248 0.00149 0.01472; energy -79890.577759
Li1 0.00020 0.00043 -0.00104
Li2 0.00390 0.00255 0.01068
Al1 0.00014 -0.00048 -0.00156
Al2 -0.00018 -0.00034 -0.00236
Sc1 -0.00462 0.00311 0.01112
Sc2 0.00116 0.00184 -0.00116
Br1 0.00032 -0.00037 0.00085
Br2 0.00754 -0.00313 0.00053
Br3 0.00024 -0.00016 0.00111
Br4 0.00080 -0.00387 -0.04441
Br5 -0.00596 0.00306 0.00782
Br6 -0.00031 0.00092 0.00097
Br7 0.00002 0.00024 0.00056
Br8 0.00195 0.00333 -0.00126
Br9 0.00040 -0.00032 0.00061
Br10 0.00169 0.00126 -0.00308
Br11 -0.00049 -0.00039 0.00055
Br12 0.00014 -0.00086 0.00050
Br13 -0.00016 -0.00177 0.00405
Br14 -0.00028 -0.00009 0.00381
Br15 -0.00105 -0.00008 0.00078
Br16 -0.00016 0.00038 0.00064
Br17 -0.00023 -0.00020 0.00073
Br18 -0.00281 -0.00281 0.00261
Pb1 -0.00016 0.00023 -0.00251
Pb2 -0.00211 -0.00250 0.00946

Br4 moved by -0.00248 -0.00149 -0.01472; energy -79890.577785
Li1 0.00050 0.00008 0.00077
Li2 -0.00319 -0.00218 -0.00956
Al1 0.00015 -0.00093 0.00281
Al2 -0.00021 0.00082 0.00177
Sc1 0.00518 -0.00269 -0.01222
Sc2 -0.00099 -0.00136 0.00083
Br1 -0.00021 0.00045 -0.00093
Br2 -0.00766 0.00382 -0.00031
Br3 -0.00008 -0.00017 -0.00045
Br4 -0.00047 0.00338 0.04206
Br5 0.00444 -0.00391 -0.00729
Br6 0.00026 0.00105 -0.00086
Br7 0.00005 -0.00018 -0.00130
Br8 -0.00200 -0.00397 0.00122
Br9 0.00007 0.00037 -0.00079
Br10 -0.00177 -0.00175 0.00254
Br11 0.00034 -0.00021 0.00005
Br12 -0.00060 -0.00010 -0.00050
Br13 0.00017 0.00150 -0.00375
Br14 0.00063 0.00022 -0.00328
Br15 -0.00026 -0.00046 -0.00069
Br16 0.00029 0.00120 -0.00029
Br17 0.00009 0.00031 -0.00059
Br18 0.00273 0.00225 -0.00200
Pb1 0.00028 -0.00034 0.00202
Pb2 0.00223 0.00279 -0.00927

Br5 moved by 0.01500 0.00000 0.00000; energy -79890.577740
Li1 0.00037 0.00024 -0.00027
Li2 0.00052 -0.00076 -0.00027
Al1 -0.00007 -0.00050 0.00016
Al2 -0.00030 0.00028 -0.00036
Sc1 0.01090 0.00386 0.01305
Sc2 0.01086 0.01290 -0.00251
Br1 0.00062 0.00028 0.00063
Br2 0.00153 0.00062 0.00259
Br3 -0.00038 -0.00073 0.00010
Br4 0.00048 -0.00162 -0.00593
Br5 -0.04629 -0.01622 -0.00953
Br6 -0.00012 0.00095 0.00036
Br7 0.00004 0.00004 -0.00026
Br8 0.00575 -0.00112 0.00193
Br9 0.00034 0.00005 -0.00004
Br10 -0.00075 -0.00016 -0.00180
Br11 0.00316 0.00049 -0.00109
Br12 -0.00017 -0.00054 0.00004
Br13 0.00011 -0.00434 0.00142
Br14 0.00023 0.00018 0.00028
Br15 -0.00069 -0.00025 0.00014
Br16 0.00475 0.00690 0.00388
Br17 0.01134 0.00101 -0.00219
Br18 0.00017 -0.00021 0.00031
Pb1 -0.00121 -0.00076 -0.00095
Pb2 -0.00120 -0.00060 0.00031

Br5 moved by -0.01500 0.00000 0.00000; energy -79890.577762
Li1 0.00033 0.00027 0.00000
Li2 0.00008 0.00077 0.00044
Al1 0.00036 -0.00090 0.00109
Al2 -0.00009 0.00019 -0.00021
Sc1 -0.01031 -0.00336 -0.01442
Sc2 -0.01068 -0.01287 0.00235
Br1 -0.00051 -0.00020 -0.00070
Br2 -0.00150 0.00002 -0.00232
Br3 0.00054 0.00041 0.00054
Br4 0.00030 0.00131 0.00441
Br5 0.04469 0.01603 0.01014
Br6 0.00007 0.00101 -0.00025
Br7 0.00003 0.00003 -0.00047
Br8 -0.00592 0.00051 -0.00210
Br9 0.00014 -0.00001 -0.00014
Br10 0.00065 -0.00032 0.00127
Br11 -0.00332 -0.00104 0.00170
Br12 -0.00030 -0.00041 -0.00005
Br13 -0.00012 0.00414 -0.00122
Br14 0.00010 -0.00005 0.00040
Br15 -0.00063 -0.00028 -0.00005
Br16 -0.00467 -0.00542 -0.00357
Br17 -0.01153 -0.00103 0.00250
Br18 -0.00026 -0.00032 0.00030
Pb1 0.00132 0.00067 0.00047
Pb2 0.00126 0.00085 -0.00011

Br5 moved by 0.00056 0.01499 0.00000; energy -79890.577559
Li1 0.00041 0.00016 0.00034
Li2 -0.00427 0.00529 0.00098
Al1 -0.00027 -0.00053 0.00141
Al2 -0.00059 0.00023 0.00051
Sc1 0.00704 0.00886 0.01129
Sc2 0.01213 0.02831 -0.00850
Br1 0.00037 0.00026 0.00018
Br2 -0.00009 0.00032 -0.00087
Br3 -0.00043 0.00021 -0.00289
Br4 -0.00059 -0.00042 0.00279
Br5 -0.01802 -0.06962 -0.00112
Br6 0.00019 0.00096 -0.00035
Br7 0.00006 -0.00014 -0.00079
Br8 -0.00127 -0.00054 -0.00217
Br9 0.00034 0.00028 -0.00046
Br10 0.00086 0.00288 -0.00779
Br11 0.00075 0.00776 0.00088
Br12 -0.00018 -0.00021 -0.00040
Br13 -0.00426 0.01119 -0.00135
Br14 0.00010 -0.00016 0.00009
Br15 -0.00042 -0.00035 -0.00034
Br16 0.00620 0.00466 0.00612
Br17 0.00224 -0.00108 -0.00061
Br18 -0.00002 -0.00019 -0.00006
Pb1 0.00059 0.00038 0.00141
Pb2 -0.00087 0.00150 0.00170

Br5 moved by -0.00056 -0.01499 0.00000; energy -79890.577565
Li1 0.00028 0.00035 -0.00062
Li2 0.00471 -0.00510 -0.00071
Al1 0.00056 -0.00087 -0.00018
Al2 0.00019 0.00023 -0.00110
Sc1 -0.00652 -0.00818 -0.01218
Sc2 -0.01311 -0.02968 0.00910
Br1 -0.00026 -0.00018 -0.00024
Br2 0.00015 0.00032 0.00118
Br3 0.00059 -0.00053 0.00359
Br4 0.00139 0.00013 -0.00430
Br5 0.01761 0.07056 0.00052
Br6 -0.00024 0.00101 0.00047
Br7 0.00001 0.00021 0.00007
Br8 0.00116 -0.00014 0.00211
Br9 0.00014 -0.00023 0.00029
Br10 -0.00093 -0.00331 0.00709
Br11 -0.00099 -0.00836 -0.00023
Br12 -0.00028 -0.00074 0.00039
Br13 0.00441 -0.01164 0.00159
Br14 0.00023 0.00030 0.00060
Br15 -0.00090 -0.00019 0.00043
Br16 -0.00623 -0.00315 -0.00585
Br17 -0.00239 0.00125 0.00071
Br18 -0.00007 -0.00034 0.00068
Pb1 -0.00045 -0.00052 -0.00191
Pb2 0.00092 -0.00122 -0.00152

Br5 moved by 0.00248 0.00149 0.01472; energy -79890.577503
Li1 0.00024 0.00039 -0.00177
Li2 -0.00317 0.00156 0.00637
Al1 0.00032 -0.00027 -0.00294
Al2 0.00027 -0.00013 -0.00341
Sc1 0.01325 0.00410 0.03685
Sc2 0.00402 0.00597 0.00892
Br1 0.00098 -0.00029 0.00285
Br2 0.00252 0.00155 0.00687
Br3 -0.00004 -0.00419 0.00570
Br4 -0.00399 0.00393 0.00652
Br5 -0.01884 -0.01042 -0.07520
Br6 -0.00074 0.00088 0.00194
Br7 -0.00003 0.00026 0.00086
Br8 0.00386 -0.00159 0.00003
Br9 0.00045 -0.00037 0.00084
Br10 -0.00122 -0.00549 0.00498
Br11 -0.00238 -0.00150 0.00115
Br12 -0.00007 -0.00083 0.00083
Br13 0.00119 -0.00237 -0.00177
Br14 0.00034 0.00057 0.00138
Br15 -0.00133 -0.00001 0.00133
Br16 0.00523 0.00799 -0.00182
Br17 -0.00081 -0.00236 0.00078
Br18 0.00006 -0.00058 0.00158
Pb1 -0.00044 0.00168 -0.00189
Pb2 0.00036 0.00151 -0.00101

Br5 moved by -0.00248 -0.00149 -0.01472; energy -79890.577486
Li1 0.00045 0.00012 0.00151
Li2 0.00351 -0.00136 -0.00608
Al1 -0.00003 -0.00113 0.00423
Al2 -0.00066 0.00061 0.00285
Sc1 -0.01411 -0.00381 -0.04094
Sc2 -0.00384 -0.00544 -0.00930
Br1 -0.00085 0.00041 -0.00286
Br2 -0.00253 -0.00095 -0.00676
Br3 0.00017 0.00374 -0.00490
Br4 0.00491 -0.00435 -0.00820
Br5 0.01873 0.00967 0.07884
Br6 0.00071 0.00108 -0.00184
Br7 0.00011 -0.00020 -0.00160
Br8 -0.00406 0.00096 -0.00004
Br9 0.00003 0.00042 -0.00103
Br10 0.00116 0.00517 -0.00564
Br11 0.00226 0.00095 -0.00055
Br12 -0.00039 -0.00012 -0.00085
Br13 -0.00120 0.00225 0.00193
Br14 -0.00002 -0.00044 -0.00071
Br15 0.00001 -0.00053 -0.00126
Br16 -0.00521 -0.00650 0.00222
Br17 0.00073 0.00246 -0.00067
Br18 -0.00015 0.00005 -0.00097
Pb1 0.00055 -0.00179 0.00146
Pb2 -0.00028 -0.00129 0.00117

Br6 moved by 0.01500 0.00000 0.00000; energy -79890.577567
Li1 0.00488 -0.00612 -0.00101
Li2 0.00014 -0.00002 0.00063
Al1 0.04890 -0.01041 -0.05883
Al2 -0.00170 0.00155 0.00103
Sc1 0.00075 0.00020 0.00156
Sc2 -0.00005 -0.00029 0.00106
Br1 -0.00151 -0.00034 0.00157
Br2 -0.00009 0.00002 -0.00199
Br3 -0.00003 -0.00014 -0.00012
Br4 0.00038 -0.00002 -0.00106
Br5 -0.00080 -0.00027 -0.00057
Br6 -0.07014 0.02051 0.06868
Br7 0.00297 -0.00771 -0.00610
Br8 0.00003 -0.00037 -0.00044
Br9 0.00734 0.00390 -0.00675
Br10 0.00003 -0.00034 -0.00054
Br11 0.00027 -0.00006 -0.00020
Br12 0.00047 -0.00003 0.00042
Br13 -0.00031 -0.00002 -0.00064
Br14 0.00634 -0.00184 0.00177
Br15 0.00109 0.00076 -0.00060
Br16 0.00003 0.00106 -0.00053
Br17 0.00007 0.00013 -0.00036
Br18 0.00020 -0.00046 0.00026
Pb1 0.00141 0.00023 0.00206
Pb2 -0.00068 0.00009 0.00069

Br6 moved by -0.01500 0.00000 0.00000; energy -79890.577572
Li1 -0.00425 0.00652 0.00078
Li2 0.00013 0.00025 -0.00034
Al1 -0.04783 0.00869 0.05760
Al2 0.00134 -0.00108 -0.00161
Sc1 -0.00025 0.00032 -0.00257
Sc2 0.00022 0.00077 -0.00143
Br1 0.00160 0.00040 -0.00156
Br2 0.00013 0.00061 0.00223
Br3 0.00019 -0.00018 0.00079
Br4 0.00043 -0.00029 -0.00046
Br5 -0.00061 -0.00070 0.00092
Br6 0.06921 -0.01805 -0.06612
Br7 -0.00291 0.00770 0.00531
Br8 -0.00017 -0.00028 0.00040
Br9 -0.00678 -0.00377 0.00642
Br10 -0.00011 -0.00011 -0.00001
Br11 -0.00042 -0.00055 0.00081
Br12 -0.00093 -0.00090 -0.00043
Br13 0.00033 -0.00019 0.00084
Br14 -0.00597 0.00188 -0.00098
Br15 -0.00240 -0.00129 0.00069
Br16 0.00006 0.00052 0.00092
Br17 -0.00021 -0.00001 0.00050
Br18 -0.00029 -0.00008 0.00035
Pb1 -0.00127 -0.00033 -0.00254
Pb2 0.00076 0.00015 -0.00051

Br6 moved by 0.00056 0.01499 0.00000; energy -79890.577821
Li1 -0.00405 0.01161 -0.00041
Li2 0.00010 0.00010 0.00020
Al1 -0.00921 0.01289 0.01270
Al2 -0.00096 0.00081 0.00073
Sc1 0.00024 0.00017 -0.00032
Sc2 -0.00001 0.00005 -0.00026
Br1 0.00014 -0.00186 -0.00276
Br2 -0.00002 0.00013 -0.00017
Br3 -0.00012 -0.00009 0.00051
Br4 0.00046 -0.00014 -0.00085
Br5 -0.00074 -0.00050 0.00006
Br6 0.01663 -0.03769 -0.01169
Br7 -0.00726 0.00708 0.00715
Br8 -0.00012 -0.00030 -0.00014
Br9 0.00558 0.00049 -0.00386
Br10 0.00002 -0.00018 -0.00034
Br11 -0.00015 -0.00005 0.00026
Br12 0.00063 0.00050 -0.00041
Br13 0.00003 -0.00008 0.00018
Br14 -0.00181 0.00046 -0.00083
Br15 0.00048 0.00819 -0.00015
Br16 0.00004 0.00081 0.00016
Br17 0.00007 0.00024 0.00009
Br18 0.00014 -0.00029 0.00009
Pb1 -0.00010 -0.00239 -0.00028
Pb2 -0.00002 0.00003 0.00034

Br6 moved by -0.00056 -0.01499 0.00000; energy -79890.577788
Li1 0.00514 -0.01199 0.00038
Li2 0.00017 0.00013 0.00009
Al1 0.00918 -0.01403 -0.01093
Al2 0.00055 -0.00036 -0.00131
Sc1 0.00026 0.00034 -0.00071
Sc2 0.00018 0.00043 -0.00012
Br1 -0.00006 0.00191 0.00277
Br2 0.00005 0.00050 0.00042
Br3 0.00028 -0.00024 0.00016
Br4 0.00034 -0.00017 -0.00067
Br5 -0.00067 -0.00047 0.00031
Br6 -0.01673 0.04038 0.01102
Br7 0.00744 -0.00708 -0.00798
Br8 -0.00001 -0.00035 0.00010
Br9 -0.00510 -0.00048 0.00369
Br10 -0.00010 -0.00027 -0.00021
Br11 0.00000 -0.00055 0.00035
Br12 -0.00106 -0.00142 0.00041
Br13 -0.00001 -0.00014 0.00003
Br14 0.00213 -0.00031 0.00151
Br15 -0.00193 -0.00872 0.00027
Br16 0.00006 0.00076 0.00023
Br17 -0.00021 -0.00012 0.00006
Br18 -0.00023 -0.00024 0.00052
Pb1 0.00023 0.00230 -0.00021
Pb2 0.00009 0.00021 -0.00017

Br6 moved by 0.00248 0.00149 0.01472; energy -79890.577400
Li1 -0.00075 0.00105 0.00303
Li2 0.00019 0.00041 -0.00107
Al1 -0.04591 0.00968 0.07933
Al2 -0.00051 0.00288 -0.00005
Sc1 -0.00039 0.00071 -0.00466
Sc2 0.00016 0.00093 -0.00289
Br1 -0.00244 -0.00267 0.01314
Br2 -0.00006 0.00054 0.00673
Br3 0.00027 -0.00025 0.00103
Br4 0.00017 -0.00040 0.00016
Br5 -0.00042 -0.00086 0.00193
Br6 0.05487 -0.01320 -0.10169
Br7 -0.00538 0.00636 0.00123
Br8 0.00006 -0.00036 0.00124
Br9 -0.00338 -0.00130 0.00074
Br10 -0.00046 -0.00022 0.00041
Br11 -0.00044 -0.00065 0.00088
Br12 0.00057 -0.00049 -0.00004
Br13 0.00020 -0.00060 0.00118
Br14 0.00268 -0.00228 0.00213
Br15 -0.00075 -0.00049 -0.00159
Br16 0.00012 0.00031 0.00171
Br17 -0.00059 -0.00030 0.00107
Br18 0.00027 -0.00100 0.00085
Pb1 0.00114 0.00238 -0.00213
Pb2 0.00077 -0.00019 -0.00266

Br6 moved by -0.00248 -0.00149 -0.01472; energy -79890.577381
Li1 0.00144 -0.00052 -0.00326
Li2 0.00007 -0.00018 0.00136
Al1 0.04941 -0.01154 -0.08139
Al2 0.00010 -0.00239 -0.00048
Sc1 0.00089 -0.00019 0.00364
Sc2 0.00001 -0.00045 0.00250
Br1 0.00259 0.00280 -0.01357
Br2 0.00007 0.00007 -0.00628
Br3 -0.00011 -0.00007 -0.00035
Br4 0.00064 0.00009 -0.00169
Br5 -0.00098 -0.00010 -0.00157
Br6 -0.05823 0.01558 0.10515
Br7 0.00549 -0.00630 -0.00192
Br8 -0.00019 -0.00029 -0.00128
Br9 0.00385 0.00134 -0.00087
Br10 0.00037 -0.00022 -0.00096
Br11 0.00029 0.00005 -0.00026
Br12 -0.00102 -0.00044 0.00003
Br13 -0.00018 0.00038 -0.00097
Br14 -0.00231 0.00237 -0.00145
Br15 -0.00053 -0.00004 0.00164
Br16 -0.00002 0.00126 -0.00132
Br17 0.00045 0.00041 -0.00093
Br18 -0.00036 0.00046 -0.00024
Pb1 -0.00104 -0.00251 0.00161
Pb2 -0.00070 0.00043 0.00284

Br7 moved by 0.01500 0.00000 0.00000; energy -79890.577817
Li1 0.00467 -0.00130 -0.00515
Li2 0.00024 0.00012 0.00031
Al1 0.02103 -0.03399 0.00048
Al2 -0.00130 0.00102 0.00009
Sc1 0.00032 0.00027 -0.00015
Sc2 -0.00016 0.00042 -0.00020
Br1 0.00061 -0.00537 0.00319
Br2 0.00004 0.00026 -0.00021
Br3 0.00232 -0.00013 0.00103
Br4 0.00038 -0.00012 -0.00078
Br5 -0.00070 -0.00046 0.00010
Br6 0.00292 -0.00644 -0.00519
Br7 -0.03678 0.03939 0.00204
Br8 0.00001 -0.00033 -0.00006
Br9 -0.00036 0.00434 -0.00051
Br10 -0.00007 -0.00027 -0.00030
Br11 0.00009 -0.00027 0.00037
Br12 0.00019 -0.00077 0.00049
Br13 -0.00025 -0.00022 -0.00026
Br14 0.00084 0.00078 0.00220
Br15 0.00341 -0.00088 -0.00095
Br16 0.00011 0.00081 0.00004
Br17 0.00009 -0.00032 -0.00072
Br18 0.00003 -0.00022 0.00008
Pb1 0.00259 0.00372 0.00399
Pb2 -0.00029 -0.00005 0.00006

Br7 moved by -0.01500 0.00000 0.00000; energy -79890.577818
Li1 -0.00396 0.00181 0.00505
Li2 0.00003 0.00011 -0.00002
Al1 -0.02033 0.03295 0.00076
Al2 0.00089 -0.00057 -0.00067
Sc1 0.00018 0.00025 -0.00085
Sc2 0.00033 0.00006 -0.00015
Br1 -0.00050 0.00547 -0.00329
Br2 -0.00001 0.00037 0.00044
Br3 -0.00216 -0.00022 -0.00043
Br4 0.00042 -0.00019 -0.00075
Br5 -0.00071 -0.00051 0.00025
Br6 -0.00296 0.00848 0.00536
Br7 0.03643 -0.03969 -0.00302
Br8 -0.00014 -0.00032 0.00001
Br9 0.00079 -0.00434 0.00033
Br10 -0.00002 -0.00018 -0.00026
Br11 -0.00024 -0.00033 0.00024
Br12 -0.00066 -0.00018 -0.00050
Br13 0.00028 0.00000 0.00047
Br14 -0.00051 -0.00065 -0.00150
Br15 -0.00471 0.00030 0.00112
Br16 -0.00001 0.00077 0.00034
Br17 -0.00023 0.00043 0.00086
Br18 -0.00012 -0.00031 0.00053
Pb1 -0.00239 -0.00381 -0.00447
Pb2 0.00034 0.00029 0.00013

Br7 moved by 0.00056 0.01499 0.00000; energy -79890.577114
Li1 -0.00096 0.00412 0.00183
Li2 0.00017 0.00033 -0.00007
Al1 -0.03123 0.09670 0.00038
Al2 0.00026 0.00201 0.00138
Sc1 0.00008 0.00024 -0.00130
Sc2 -0.00056 0.00085 -0.00052
Br1 -0.00280 0.00794 -0.00600
Br2 -0.00001 0.00049 0.00083
Br3 -0.00030 0.00047 0.00127
Br4 0.00043 -0.00021 -0.00055
Br5 -0.00070 -0.00065 0.00042
Br6 -0.00767 0.00809 0.00690
Br7 0.03961 -0.13319 -0.00381
Br8 -0.00010 -0.00033 0.00018
Br9 0.00277 0.01833 -0.00205
Br10 -0.00012 -0.00004 -0.00014
Br11 -0.00189 0.00041 0.00100
Br12 -0.00066 0.00082 -0.00249
Br13 0.00144 -0.00033 0.00229
Br14 0.00090 -0.00047 0.00203
Br15 -0.00045 -0.00039 -0.00170
Br16 0.00011 0.00064 0.00051
Br17 0.00042 0.00035 -0.00035
Br18 -0.00006 -0.00046 0.00020
Pb1 0.00071 -0.00523 0.00021
Pb2 0.00058 -0.00049 -0.00044

Br7 moved by -0.00056 -0.01499 0.00000; energy -79890.577147
Li1 0.00164 -0.00363 -0.00208
Li2 0.00009 -0.00012 0.00037
Al1 0.02884 -0.09126 0.00054
Al2 -0.00064 -0.00157 -0.00193
Sc1 0.00042 0.00027 0.00033
Sc2 0.00075 -0.00041 0.00016
Br1 0.00285 -0.00785 0.00590
Br2 0.00003 0.00014 -0.00061
Br3 0.00045 -0.00078 -0.00059
Br4 0.00038 -0.00009 -0.00099
Br5 -0.00071 -0.00031 -0.00008
Br6 0.00752 -0.00608 -0.00670
Br7 -0.03677 0.12635 0.00339
Br8 -0.00004 -0.00032 -0.00023
Br9 -0.00221 -0.01817 0.00184
Br10 0.00004 -0.00041 -0.00042
Br11 0.00178 -0.00101 -0.00041
Br12 0.00019 -0.00177 0.00251
Br13 -0.00146 0.00013 -0.00214
Br14 -0.00058 0.00058 -0.00136
Br15 -0.00086 -0.00013 0.00179
Br16 -0.00002 0.00095 -0.00014
Br17 -0.00056 -0.00023 0.00050
Br18 -0.00003 -0.00007 0.00040
Pb1 -0.00059 0.00505 -0.00071
Pb2 -0.00053 0.00074 0.00066

Br7 moved by 0.00248 0.00149 0.01472; energy -79890.577790
Li1 -0.00335 0.00206 0.00687
Li2 0.00000 0.00047 -0.00111
Al1 0.00144 -0.00058 0.01545
Al2 -0.00140 0.00142 -0.00159
Sc1 0.00020 0.00095 -0.00363
Sc2 0.00057 0.00094 -0.00210
Br1 0.00305 -0.00468 0.00030
Br2 0.00027 0.00055 0.00153
Br3 0.00046 0.00034 0.00191
Br4 0.00005 -0.00045 0.00027
Br5 -0.00060 -0.00092 0.00144
Br6 -0.00592 0.00812 0.00160
Br7 0.00054 -0.00976 -0.03985
Br8 0.00032 -0.00050 0.00136
Br9 0.00011 0.00212 -0.00323
Br10 -0.00059 -0.00035 0.00047
Br11 -0.00147 -0.00017 0.00125
Br12 0.00040 -0.00240 0.00240
Br13 0.00104 -0.00056 0.00231
Br14 0.00255 0.00222 0.00584
Br15 -0.00064 -0.00083 0.00124
Br16 0.00000 0.00040 0.00165
Br17 -0.00052 0.00052 0.00384
Br18 0.00027 -0.00072 0.00102
Pb1 0.00311 0.00186 0.00405
Pb2 0.00012 -0.00005 -0.00329

Br7 moved by -0.00248 -0.00149 -0.01472; energy -79890.577802
Li1 0.00370 -0.00153 -0.00657
Li2 0.00027 -0.00025 0.00140
Al1 -0.00097 -0.00129 -0.01420
Al2 0.00101 -0.00095 0.00106
Sc1 0.00031 -0.00043 0.00264
Sc2 -0.00040 -0.00047 0.00173
Br1 -0.00298 0.00476 -0.00035
Br2 -0.00024 0.00008 -0.00129
Br3 -0.00032 -0.00068 -0.00126
Br4 0.00075 0.00014 -0.00180
Br5 -0.00081 -0.00004 -0.00110
Br6 0.00584 -0.00615 -0.00153
Br7 -0.00020 0.01057 0.03878
Br8 -0.00045 -0.00015 -0.00141
Br9 0.00034 -0.00219 0.00305
Br10 0.00050 -0.00010 -0.00102
Br11 0.00135 -0.00044 -0.00065
Br12 -0.00086 0.00142 -0.00237
Br13 -0.00104 0.00035 -0.00213
Br14 -0.00215 -0.00201 -0.00498
Br15 -0.00065 0.00028 -0.00116
Br16 0.00010 0.00117 -0.00127
Br17 0.00040 -0.00041 -0.00385
Br18 -0.00036 0.00018 -0.00042
Pb1 -0.00307 -0.00216 -0.00477
Pb2 -0.00006 0.00028 0.00348

Br8 moved by 0.01500 0.00000 0.00000; energy -79890.577581
Li1 -0.00012 0.00068 -0.00020
Li2 0.00042 -0.00121 0.00097
Al1 -0.00012 -0.00046 0.00007
Al2 0.00129 -0.00019 0.00037
Sc1 0.02814 -0.01595 -0.00846
Sc2 0.00023 0.00092 -0.00200
Br1 0.00018 -0.00007 0.00019
Br2 -0.00036 -0.00192 -0.00608
Br3 0.00016 -0.00019 0.00078
Br4 0.01188 0.00048 -0.00078
Br5 0.00517 -0.00196 0.00343
Br6 0.00008 0.00093 0.00017
Br7 0.00011 0.00000 0.00002
Br8 -0.06840 0.02092 0.00391
Br9 0.00033 -0.00008 0.00013
Br10 0.01790 0.00259 -0.00357
Br11 -0.00006 -0.00018 0.00126
Br12 0.00031 -0.00170 0.00090
Br13 0.00075 -0.00077 0.00002
Br14 0.00017 0.00234 0.00146
Br15 -0.00095 -0.00016 0.00021
Br16 0.00008 -0.00370 0.00173
Br17 -0.00028 0.00031 -0.00006
Br18 -0.00029 -0.00044 -0.00019
Pb1 0.00001 -0.00007 -0.00086
Pb2 0.00337 -0.00012 0.00657

Br8 moved by -0.01500 0.00000 0.00000; energy -79890.577593
Li1 0.00082 -0.00017 -0.00007
Li2 -0.00023 0.00134 -0.00063
Al1 0.00041 -0.00095 0.00118
Al2 -0.00169 0.00065 -0.00094
Sc1 -0.02553 0.01508 0.00675
Sc2 -0.00003 -0.00042 0.00163
Br1 -0.00008 0.00015 -0.00027
Br2 0.00035 0.00254 0.00628
Br3 0.00000 -0.00014 -0.00011
Br4 -0.01100 -0.00090 -0.00081
Br5 -0.00651 0.00091 -0.00296
Br6 -0.00012 0.00104 -0.00006
Br7 -0.00004 0.00007 -0.00075
Br8 0.06631 -0.01999 -0.00274
Br9 0.00014 0.00013 -0.00031
Br10 -0.01791 -0.00291 0.00280
Br11 -0.00009 -0.00043 -0.00065
Br12 -0.00077 0.00074 -0.00091
Br13 -0.00074 0.00056 0.00020
Br14 0.00016 -0.00220 -0.00077
Br15 -0.00036 -0.00037 -0.00013
Br16 -0.00004 0.00527 -0.00134
Br17 0.00014 -0.00017 0.00016
Br18 0.00021 -0.00010 0.00082
Pb1 0.00011 -0.00004 0.00037
Pb2 -0.00350 0.00031 -0.00676

Br8 moved by 0.00056 0.01499 0.00000; energy -79890.577754
Li1 0.00037 0.00007 -0.00009
Li2 0.00082 0.00406 -0.00001
Al1 0.00022 -0.00076 0.00085
Al2 0.00063 0.00023 0.00052
Sc1 -0.01918 0.01875 0.00588
Sc2 0.00086 0.00041 0.00210
Br1 0.00002 0.00010 -0.00014
Br2 -0.00058 0.00047 0.00427
Br3 -0.00002 -0.00013 0.00006
Br4 0.00245 0.00337 0.00230
Br5 -0.00130 -0.00070 -0.00086
Br6 -0.00006 0.00101 0.00003
Br7 0.00003 0.00003 -0.00053
Br8 0.01758 -0.04531 -0.01533
Br9 0.00020 0.00007 -0.00020
Br10 0.00086 -0.00202 -0.00240
Br11 0.00045 0.00052 0.00082
Br12 -0.00041 -0.00047 -0.00010
Br13 -0.00063 0.00048 0.00003
Br14 -0.00011 -0.00014 -0.00002
Br15 -0.00053 -0.00033 -0.00045
Br16 -0.00410 0.01210 -0.00243
Br17 -0.00009 0.00070 -0.00152
Br18 -0.00105 0.00056 -0.00235
Pb1 0.00007 -0.00015 0.00008
Pb2 0.00351 0.00708 0.00947

Br8 moved by -0.00056 -0.01499 0.00000; energy -79890.577762
Li1 0.00033 0.00044 -0.00018
Li2 -0.00072 -0.00411 0.00046
Al1 0.00007 -0.00064 0.00039
Al2 -0.00099 0.00022 -0.00108
Sc1 0.02033 -0.01826 -0.00701
Sc2 -0.00069 0.00003 -0.00247
Br1 0.00008 -0.00002 0.00007
Br2 0.00063 0.00018 -0.00406
Br3 0.00018 -0.00019 0.00062
Br4 -0.00176 -0.00374 -0.00386
Br5 -0.00011 -0.00025 0.00119
Br6 0.00002 0.00095 0.00008
Br7 0.00004 0.00004 -0.00020
Br8 -0.01828 0.04508 0.01522
Br9 0.00028 -0.00003 0.00002
Br10 -0.00094 0.00153 0.00182
Br11 -0.00060 -0.00111 -0.00019
Br12 -0.00005 -0.00050 0.00010
Br13 0.00063 -0.00068 0.00020
Br14 0.00043 0.00030 0.00072
Br15 -0.00079 -0.00021 0.00053
Br16 0.00438 -0.01076 0.00286
Br17 -0.00005 -0.00058 0.00166
Br18 0.00095 -0.00107 0.00290
Pb1 0.00006 0.00004 -0.00059
Pb2 -0.00344 -0.00669 -0.00920

Br8 moved by 0.00248 0.00149 0.01472; energy -79890.577634
Li1 -0.00022 0.00063 -0.00140
Li2 0.00172 0.00303 0.00142
Al1 0.00023 -0.00039 -0.00241
Al2 0.00195 -0.00111 -0.00053
Sc1 -0.01368 0.00830 0.01611
Sc2 -0.00091 0.00144 -0.00067
Br1 0.00022 -0.00070 0.00118
Br2 -0.00388 0.00320 0.00257
Br3 0.00052 -0.00002 0.00134
Br4 0.00343 0.00243 -0.00206
Br5 0.00220 -0.00293 0.00051
Br6 -0.00042 0.00088 0.00141
Br7 0.00001 0.00023 0.00105
Br8 -0.00537 -0.01651 -0.05922
Br9 0.00042 -0.00043 0.00085
Br10 0.00234 -0.00082 -0.00265
Br11 0.00047 0.00107 0.00255
Br12 0.00047 -0.00220 0.00151
Br13 -0.00002 -0.00024 0.00063
Br14 0.00021 0.00366 0.00242
Br15 -0.00135 0.00008 0.00085
Br16 0.00104 -0.00045 -0.00168
Br17 0.00011 -0.00343 0.00409
Br18 -0.00009 -0.00111 0.00174
Pb1 0.00095 0.00123 -0.00300
Pb2 0.00963 0.00416 0.03338

Br8 moved by -0.00248 -0.00149 -0.01472; energy -79890.577626
Li1 0.00092 -0.00013 0.00114
Li2 -0.00148 -0.00281 -0.00108
Al1 0.00006 -0.00102 0.00368
Al2 -0.00239 0.00160 -0.00009
Sc1 0.01415 -0.00774 -0.01693
Sc2 0.00109 -0.00098 0.00038
Br1 -0.00013 0.00078 -0.00127
Br2 0.00400 -0.00265 -0.00242
Br3 -0.00037 -0.00031 -0.00068
Br4 -0.00271 -0.00274 0.00057
Br5 -0.00352 0.00193 -0.00016
Br6 0.00038 0.00109 -0.00131
Br7 0.00005 -0.00017 -0.00179
Br8 0.00633 0.01614 0.06106
Br9 0.00006 0.00048 -0.00104
Br10 -0.00248 0.00036 0.00214
Br11 -0.00057 -0.00161 -0.00186
Br12 -0.00095 0.00129 -0.00155
Br13 0.00003 0.00004 -0.00044
Br14 0.00012 -0.00359 -0.00177
Br15 0.00004 -0.00062 -0.00076
Br16 -0.00098 0.00211 0.00202
Br17 -0.00025 0.00346 -0.00386
Br18 0.00001 0.00061 -0.00115
Pb1 -0.00082 -0.00133 0.00254
Pb2 -0.01063 -0.00420 -0.03538

Br9 moved by 0.01500 0.00000 0.00000; energy -79890.577232
Li1 0.00084 -0.00093 0.00007
Li2 0.00020 0.00016 -0.00005
Al1 0.08973 0.05832 0.00157
Al2 -0.00097 -0.00029 -0.00080
Sc1 0.00025 0.00034 -0.00078
Sc2 -0.00039 -0.00064 0.00032
Br1 0.00961 0.00309 0.00708
Br2 0.00007 0.00027 -0.00002
Br3 0.00059 0.00000 -0.00013
Br4 0.00030 -0.00020 -0.00057
Br5 -0.00060 -0.00038 0.00036
Br6 0.00701 0.00601 -0.00529
Br7 -0.00050 0.00256 -0.00065
Br8 0.00003 -0.00037 0.00015
Br9 -0.11420 -0.06718 -0.00792
Br10 -0.00012 -0.00032 -0.00017
Br11 0.00022 0.00047 -0.00100
Br12 -0.00009 -0.00029 0.00005
Br13 0.00065 -0.00030 0.00082
Br14 0.00051 0.00011 0.00039
Br15 0.00018 0.00073 0.00054
Br16 0.00011 0.00092 0.00017
Br17 -0.00081 -0.00059 0.00070
Br18 0.00010 -0.00039 0.00057
Pb1 0.00743 -0.00149 0.00502
Pb2 -0.00017 0.00038 -0.00046

Br9 moved by -0.01500 0.00000 0.00000; energy -79890.577203
Li1 -0.00017 0.00145 -0.00033
Li2 0.00006 0.00007 0.00035
Al1 -0.09361 -0.06398 -0.00027
Al2 0.00060 0.00076 0.00021
Sc1 0.00026 0.00018 -0.00022
Sc2 0.00056 0.00112 -0.00067
Br1 -0.00964 -0.00311 -0.00734
Br2 -0.00004 0.00036 0.00026
Br3 -0.00040 -0.00033 0.00078
Br4 0.00051 -0.00011 -0.00095
Br5 -0.00081 -0.00058 -0.00001
Br6 -0.00712 -0.00415 0.00550
Br7 0.00064 -0.00247 -0.00009
Br8 -0.00016 -0.00028 -0.00019
Br9 0.11901 0.07152 0.00796
Br10 0.00004 -0.00013 -0.00039
Br11 -0.00038 -0.00108 0.00161
Br12 -0.00038 -0.00067 -0.00008
Br13 -0.00061 0.00008 -0.00059
Br14 -0.00018 0.00002 0.00029
Br15 -0.00148 -0.00124 -0.00043
Br16 -0.00002 0.00065 0.00021
Br17 0.00067 0.00070 -0.00056
Br18 -0.00019 -0.00015 0.00005
Pb1 -0.00740 0.00150 -0.00573
Pb2 0.00024 -0.00014 0.00064

Br9 moved by 0.00056 0.01499 0.00000; energy -79890.577527
Li1 0.00012 -0.00033 0.00105
Li2 0.00004 -0.00019 0.00052
Al1 0.05899 0.05228 -0.00072
Al2 -0.00022 -0.00075 0.00056
Sc1 0.00033 0.00009 0.00059
Sc2 0.00086 -0.00080 0.00014
Br1 0.00514 -0.00112 0.00328
Br2 -0.00005 0.00019 -0.00054
Br3 -0.00159 0.00058 0.00079
Br4 0.00049 -0.00001 -0.00114
Br5 -0.00067 -0.00022 -0.00026
Br6 0.00408 0.00155 -0.00218
Br7 0.00427 0.01813 -0.00075
Br8 -0.00016 -0.00027 -0.00047
Br9 -0.07164 -0.07246 0.00239
Br10 0.00011 -0.00030 -0.00054
Br11 0.00009 -0.00024 -0.00021
Br12 -0.00030 0.00058 0.00096
Br13 -0.00203 0.00004 -0.00261
Br14 -0.00001 0.00070 -0.00062
Br15 0.00007 0.00019 0.00000
Br16 -0.00007 0.00110 -0.00024
Br17 0.00072 0.00123 -0.00056
Br18 -0.00011 0.00000 -0.00008
Pb1 0.00174 -0.00023 -0.00061
Pb2 -0.00022 0.00027 0.00124

Br9 moved by -0.00056 -0.01499 0.00000; energy -79890.577517
Li1 0.00058 0.00083 -0.00133
Li2 0.00022 0.00041 -0.00022
Al1 -0.06205 -0.05535 0.00201
Al2 -0.00016 0.00121 -0.00114
Sc1 0.00018 0.00043 -0.00158
Sc2 -0.00067 0.00127 -0.00049
Br1 -0.00501 0.00123 -0.00331
Br2 0.00008 0.00044 0.00078
Br3 0.00174 -0.00089 -0.00013
Br4 0.00031 -0.00029 -0.00039
Br5 -0.00073 -0.00074 0.00060
Br6 -0.00411 0.00048 0.00227
Br7 -0.00436 -0.01823 0.00002
Br8 0.00003 -0.00038 0.00042
Br9 0.07559 0.07415 -0.00263
Br10 -0.00020 -0.00015 -0.00002
Br11 -0.00023 -0.00039 0.00083
Br12 -0.00017 -0.00153 -0.00095
Br13 0.00202 -0.00025 0.00277
Br14 0.00034 -0.00058 0.00132
Br15 -0.00137 -0.00070 0.00010
Br16 0.00016 0.00047 0.00062
Br17 -0.00085 -0.00111 0.00070
Br18 0.00002 -0.00053 0.00069
Pb1 -0.00164 0.00022 0.00009
Pb2 0.00027 -0.00003 -0.00105

Br9 moved by 0.00248 0.00149 0.01472; energy -79890.577840
Li1 0.00022 0.00076 0.00004
Li2 0.00016 0.00043 -0.00072
Al1 0.02520 0.01695 0.01228
Al2 -0.00158 0.00083 -0.00082
Sc1 0.00022 0.00075 -0.00287
Sc2 0.00004 0.00124 -0.00086
Br1 0.00876 0.00233 0.00270
Br2 0.00017 0.00049 0.00117
Br3 0.00215 -0.00077 -0.00037
Br4 0.00014 -0.00037 -0.00001
Br5 -0.00063 -0.00081 0.00113
Br6 -0.00493 -0.00161 0.00119
Br7 -0.00002 0.00039 -0.00333
Br8 0.00015 -0.00044 0.00088
Br9 -0.03371 -0.01602 -0.02695
Br10 -0.00040 -0.00036 0.00028
Br11 -0.00058 -0.00155 0.00310
Br12 -0.00008 0.00078 0.00264
Br13 0.00159 -0.00034 0.00243
Br14 0.00051 -0.00069 0.00135
Br15 -0.00030 -0.00027 0.00029
Br16 0.00011 0.00033 0.00116
Br17 -0.00120 -0.00130 0.00112
Br18 0.00032 -0.00074 0.00099
Pb1 0.00352 -0.00037 0.00542
Pb2 0.00015 0.00033 -0.00224

Br9 moved by -0.00248 -0.00149 -0.01472; energy -79890.577842
Li1 0.00048 -0.00026 -0.00029
Li2 0.00010 -0.00021 0.00101
Al1 -0.02460 -0.01813 -0.01066
Al2 0.00118 -0.00036 0.00027
Sc1 0.00029 -0.00023 0.00187
Sc2 0.00014 -0.00077 0.00049
Br1 -0.00880 -0.00229 -0.00280
Br2 -0.00013 0.00014 -0.00094
Br3 -0.00202 0.00045 0.00104
Br4 0.00066 0.00006 -0.00152
Br5 -0.00077 -0.00016 -0.00078
Br6 0.00490 0.00358 -0.00112
Br7 0.00013 -0.00026 0.00260
Br8 -0.00029 -0.00021 -0.00092
Br9 0.03420 0.01547 0.02671
Br10 0.00032 -0.00010 -0.00084
Br11 0.00045 0.00097 -0.00260
Br12 -0.00040 -0.00166 -0.00255
Br13 -0.00159 0.00012 -0.00225
Br14 -0.00017 0.00079 -0.00064
Br15 -0.00100 -0.00025 -0.00020
Br16 -0.00001 0.00125 -0.00078
Br17 0.00108 0.00143 -0.00099
Br18 -0.00041 0.00020 -0.00037
Pb1 -0.00361 0.00049 -0.00618
Pb2 -0.00010 -0.00008 0.00242

Br10 moved by 0.01500 0.00000 0.00000; energy -79890.577716
Li1 0.00068 0.00016 0.00030
Li2 -0.00029 -0.00032 -0.00019
Al1 0.00021 -0.00088 0.00177
Al2 -0.00115 0.00090 -0.00034
Sc1 0.01031 0.01425 -0.00846
Sc2 0.00033 -0.00033 0.00156
Br1 -0.00008 0.00024 -0.00049
Br2 0.01318 0.00189 0.00760
Br3 -0.00006 -0.00016 -0.00024
Br4 -0.00113 -0.00114 0.00136
Br5 -0.00139 0.00046 -0.00103
Br6 0.00005 0.00104 -0.00039
Br7 0.00001 -0.00005 -0.00092
Br8 0.01782 -0.00020 -0.00051
Br9 0.00016 0.00019 -0.00046
Br10 -0.05020 -0.00985 0.01548
Br11 0.00015 -0.00005 -0.00003
Br12 -0.00001 -0.00044 -0.00042
Br13 0.00000 0.00041 0.00057
Br14 0.00000 -0.00206 -0.00081
Br15 -0.00035 -0.00041 -0.00024
Br16 0.00339 0.00177 -0.00256
Br17 0.00007 0.00014 -0.00038
Br18 0.00181 0.00018 0.00146
Pb1 -0.00013 -0.00022 0.00085
Pb2 0.00662 -0.00554 -0.01347

Br10 moved by -0.01500 0.00000 0.00000; energy -79890.577720
Li1 0.00002 0.00035 -0.00056
Li2 0.00056 0.00056 0.00048
Al1 0.00008 -0.00053 -0.00050
Al2 0.00074 -0.00041 -0.00023
Sc1 -0.00990 -0.01437 0.00761
Sc2 -0.00017 0.00079 -0.00190
Br1 0.00018 -0.00016 0.00040
Br2 -0.01304 -0.00133 -0.00737
Br3 0.00022 -0.00017 0.00090
Br4 0.00192 0.00083 -0.00287
Br5 0.00001 -0.00138 0.00134
Br6 -0.00009 0.00093 0.00049
Br7 0.00006 0.00011 0.00017
Br8 -0.01798 -0.00067 0.00065
Br9 0.00032 -0.00013 0.00027
Br10 0.04951 0.01072 -0.01563
Br11 -0.00029 -0.00055 0.00063
Br12 -0.00046 -0.00051 0.00041
Br13 0.00001 -0.00063 -0.00037
Br14 0.00032 0.00215 0.00147
Br15 -0.00096 -0.00013 0.00032
Br16 -0.00332 -0.00012 0.00295
Br17 -0.00020 -0.00003 0.00052
Br18 -0.00193 -0.00069 -0.00090
Pb1 0.00025 0.00011 -0.00132
Pb2 -0.00586 0.00526 0.01301

Br10 moved by 0.00056 0.01499 0.00000; energy -79890.577368
Li1 0.00049 -0.00039 -0.00003
Li2 0.00030 0.00017 0.00060
Al1 0.00051 -0.00087 0.00094
Al2 -0.00117 -0.00138 0.00097
Sc1 0.02220 0.05636 -0.01089
Sc2 0.00068 -0.00128 0.00147
Br1 -0.00007 0.00013 -0.00020
Br2 0.00479 0.00475 0.00574
Br3 -0.00015 0.00004 -0.00012
Br4 -0.00319 0.00854 0.00055
Br5 -0.00065 0.00265 -0.00559
Br6 -0.00013 0.00103 0.00006
Br7 -0.00001 0.00022 -0.00052
Br8 0.00332 -0.00215 -0.00093
Br9 0.00014 -0.00004 -0.00021
Br10 -0.01136 -0.09537 0.00213
Br11 0.00018 0.00013 -0.00032
Br12 0.00025 0.00007 -0.00134
Br13 0.00010 0.00081 0.00139
Br14 0.00021 0.00088 0.00041
Br15 -0.00038 -0.00014 -0.00032
Br16 0.00125 0.00898 -0.00198
Br17 0.00012 0.00025 -0.00011
Br18 -0.00025 -0.00034 -0.00107
Pb1 -0.00039 -0.00009 -0.00029
Pb2 -0.01681 0.01707 0.00967

Br10 moved by -0.00056 -0.01499 0.00000; energy -79890.577356
Li1 0.00020 0.00091 -0.00024
Li2 -0.00002 0.00003 -0.00030
Al1 -0.00021 -0.00054 0.00030
Al2 0.00079 0.00183 -0.00152
Sc1 -0.02369 -0.05933 0.01101
Sc2 -0.00053 0.00174 -0.00187
Br1 0.00017 -0.00006 0.00013
Br2 -0.00496 -0.00414 -0.00563
Br3 0.00031 -0.00036 0.00080
Br4 0.00411 -0.00891 -0.00211
Br5 -0.00075 -0.00360 0.00600
Br6 0.00009 0.00093 0.00006
Br7 0.00008 -0.00015 -0.00020
Br8 -0.00351 0.00159 0.00086
Br9 0.00033 0.00008 0.00004
Br10 0.01295 0.09853 -0.00353
Br11 -0.00033 -0.00073 0.00093
Br12 -0.00073 -0.00103 0.00133
Br13 -0.00007 -0.00101 -0.00116
Br14 0.00012 -0.00072 0.00028
Br15 -0.00094 -0.00040 0.00040
Br16 -0.00123 -0.00740 0.00245
Br17 -0.00026 -0.00012 0.00025
Br18 0.00017 -0.00019 0.00167
Pb1 0.00051 -0.00001 -0.00021
Pb2 0.01739 -0.01694 -0.00973

Br10 moved by 0.00248 0.00149 0.01472; energy -79890.577891
Li1 0.00022 0.00034 -0.00081
Li2 -0.00010 0.00056 0.00072
Al1 0.00028 -0.00057 -0.00087
Al2 0.00064 0.00000 -0.00077
Sc1 0.00122 0.00332 0.00888
Sc2 0.00133 0.00223 -0.00070
Br1 0.00020 -0.00024 0.00053
Br2 -0.00106 0.00727 -0.00039
Br3 0.00014 -0.00031 0.00113
Br4 0.00117 -0.00025 -0.00325
Br5 -0.00233 -0.00736 0.00577
Br6 -0.00028 0.00094 0.00072
Br7 0.00001 0.00017 0.00027
Br8 0.00008 -0.00244 -0.00188
Br9 0.00032 -0.00022 0.00040
Br10 0.00578 -0.00944 -0.02705
Br11 -0.00036 -0.00084 0.00044
Br12 -0.00091 -0.00097 0.00204
Br13 0.00094 0.00054 0.00225
Br14 0.00043 0.00053 0.00080
Br15 -0.00100 -0.00017 0.00038
Br16 -0.00079 0.00193 0.00074
Br17 -0.00026 -0.00001 0.00028
Br18 0.00125 -0.00098 0.00128
Pb1 -0.00013 0.00034 -0.00176
Pb2 -0.00678 0.00559 0.01084

Br10 moved by -0.00248 -0.00149 -0.01472; energy -79890.577901
Li1 0.00047 0.00017 0.00054
Li2 0.00037 -0.00034 -0.00042
Al1 0.00002 -0.00084 0.00212
Al2 -0.00104 0.00046 0.00019
Sc1 -0.00056 -0.00245 -0.00993
Sc2 -0.00114 -0.00174 0.00036
Br1 -0.00010 0.00031 -0.00061
Br2 0.00102 -0.00675 0.00061
Br3 0.00001 -0.00002 -0.00046
Br4 -0.00038 -0.00003 0.00173
Br5 0.00090 0.00623 -0.00529
Br6 0.00024 0.00102 -0.00061
Br7 0.00006 -0.00011 -0.00100
Br8 -0.00015 0.00177 0.00182
Br9 0.00015 0.00027 -0.00058
Br10 -0.00620 0.00879 0.02647
Br11 0.00021 0.00022 0.00016
Br12 0.00048 0.00005 -0.00214
Br13 -0.00088 -0.00070 -0.00196
Br14 -0.00010 -0.00039 -0.00011
Br15 -0.00031 -0.00037 -0.00030
Br16 0.00090 -0.00028 -0.00040
Br17 0.00013 0.00013 -0.00015
Br18 -0.00137 0.00046 -0.00069
Pb1 0.00025 -0.00044 0.00127
Pb2 0.00703 -0.00543 -0.01064

Br11 moved by 0.01500 0.00000 0.00000; energy -79890.577721
Li1 0.00025 0.00014 0.00051
Li2 -0.00031 -0.00038 -0.00015
Al1 -0.00090 -0.00029 0.00073
Al2 -0.00008 0.00016 0.00082
Sc1 0.00057 -0.00029 0.00132
Sc2 0.01149 0.01635 -0.00821
Br1 0.00177 0.00065 0.00109
Br2 -0.00010 0.00029 -0.00049
Br3 0.01292 0.00136 0.00815
Br4 0.00055 -0.00006 -0.00122
Br5 0.00255 0.00023 -0.00282
Br6 0.00032 0.00089 -0.00037
Br7 0.00020 -0.00179 -0.00163
Br8 -0.00004 0.00020 0.00045
Br9 0.00054 0.00018 -0.00068
Br10 0.00017 0.00002 -0.00063
Br11 -0.04933 -0.01333 0.01573
Br12 -0.00036 -0.00033 -0.00033
Br13 0.01777 0.00029 -0.00082
Br14 0.00004 -0.00009 -0.00007
Br15 -0.00051 -0.00029 -0.00035
Br16 -0.00065 0.00170 -0.00097
Br17 -0.00159 -0.00068 0.00206
Br18 -0.00016 -0.00006 -0.00017
Pb1 0.00514 -0.00486 -0.01307
Pb2 -0.00025 0.00000 0.00112

Br11 moved by -0.01500 0.00000 0.00000; energy -79890.577720
Li1 0.00045 0.00037 -0.00079
Li2 0.00057 0.00059 0.00045
Al1 0.00121 -0.00114 0.00053
Al2 -0.00031 0.00031 -0.00140
Sc1 -0.00005 0.00082 -0.00233
Sc2 -0.01120 -0.01519 0.00771
Br1 -0.00164 -0.00059 -0.00112
Br2 0.00013 0.00034 0.00074
Br3 -0.01287 -0.00162 -0.00748
Br4 0.00025 -0.00025 -0.00030
Br5 -0.00393 -0.00127 0.00316
Br6 -0.00036 0.00107 0.00048
Br7 -0.00013 0.00189 0.00092
Br8 -0.00008 -0.00085 -0.00049
Br9 -0.00005 -0.00012 0.00050
Br10 -0.00026 -0.00048 0.00008
Br11 0.04972 0.01140 -0.01552
Br12 -0.00010 -0.00062 0.00032
Br13 -0.01772 -0.00028 0.00083
Br14 0.00029 0.00023 0.00076
Br15 -0.00080 -0.00024 0.00044
Br16 0.00072 -0.00018 0.00140
Br17 0.00147 0.00080 -0.00194
Br18 0.00007 -0.00048 0.00078
Pb1 -0.00568 0.00524 0.01323
Pb2 0.00030 0.00024 -0.00095

Br11 moved by 0.00056 0.01499 0.00000; energy -79890.577337
Li1 0.00032 0.00015 -0.00005
Li2 0.00034 0.00021 0.00064
Al1 -0.00082 -0.00233 0.00185
Al2 0.00015 0.00009 0.00005
Sc1 0.00083 -0.00127 0.00124
Sc2 0.02567 0.06222 -0.01054
Br1 -0.00014 -0.00026 -0.00115
Br2 -0.00021 0.00051 -0.00036
Br3 0.00513 0.00372 0.00600
Br4 0.00061 0.00005 -0.00093
Br5 0.00022 0.00757 -0.00218
Br6 0.00024 0.00122 -0.00038
Br7 0.00007 0.00066 -0.00036
Br8 0.00005 0.00050 0.00124
Br9 0.00104 0.00009 -0.00154
Br10 0.00021 0.00021 -0.00092
Br11 -0.01521 -0.10046 0.00279
Br12 -0.00032 -0.00052 -0.00012
Br13 0.00363 -0.00208 -0.00090
Br14 0.00009 0.00019 0.00029
Br15 -0.00073 -0.00020 -0.00001
Br16 0.00023 0.00417 -0.00583
Br17 -0.00377 0.00905 0.00142
Br18 -0.00015 -0.00017 0.00014
Pb1 -0.01703 0.01665 0.00964
Pb2 -0.00046 0.00004 -0.00004

Br11 moved by -0.00056 -0.01499 0.00000; energy -79890.577365
Li1 0.00037 0.00036 -0.00021
Li2 -0.00009 0.00004 -0.00034
Al1 0.00109 0.00093 -0.00061
Al2 -0.00054 0.00038 -0.00060
Sc1 -0.00030 0.00181 -0.00220
Sc2 -0.02341 -0.05813 0.00915
Br1 0.00024 0.00035 0.00109
Br2 0.00024 0.00012 0.00059
Br3 -0.00477 -0.00403 -0.00520
Br4 0.00020 -0.00036 -0.00060
Br5 -0.00155 -0.00855 0.00243
Br6 -0.00027 0.00074 0.00049
Br7 0.00000 -0.00062 -0.00039
Br8 -0.00019 -0.00116 -0.00131
Br9 -0.00054 -0.00002 0.00135
Br10 -0.00030 -0.00065 0.00036
Br11 0.01324 0.09615 -0.00141
Br12 -0.00015 -0.00043 0.00010
Br13 -0.00355 0.00178 0.00113
Br14 0.00024 -0.00006 0.00039
Br15 -0.00058 -0.00034 0.00009
Br16 -0.00014 -0.00260 0.00615
Br17 0.00353 -0.00888 -0.00126
Br18 0.00006 -0.00036 0.00047
Pb1 0.01666 -0.01667 -0.00988
Pb2 0.00053 0.00020 0.00025

Br11 moved by 0.00248 0.00149 0.01472; energy -79890.577889
Li1 0.00031 0.00036 -0.00082
Li2 -0.00009 0.00060 0.00070
Al1 0.00110 -0.00068 0.00013
Al2 -0.00013 0.00022 -0.00172
Sc1 0.00150 0.00226 -0.00097
Sc2 0.00123 0.00380 0.00960
Br1 0.00118 -0.00083 0.00091
Br2 0.00004 0.00022 0.00097
Br3 -0.00091 0.00659 -0.00064
Br4 0.00023 -0.00021 -0.00055
Br5 -0.00147 0.00100 0.00050
Br6 -0.00044 0.00097 0.00060
Br7 0.00013 0.00048 0.00030
Br8 0.00087 0.00028 0.00213
Br9 -0.00094 -0.00042 0.00285
Br10 -0.00031 -0.00074 -0.00014
Br11 0.00603 -0.01051 -0.02774
Br12 -0.00009 -0.00067 0.00041
Br13 0.00035 -0.00224 -0.00145
Br14 0.00027 0.00033 0.00081
Br15 -0.00093 -0.00018 0.00059
Br16 -0.00162 -0.00603 0.00567
Br17 0.00048 -0.00003 -0.00229
Br18 0.00008 -0.00055 0.00090
Pb1 -0.00677 0.00555 0.01065
Pb2 -0.00010 0.00042 -0.00137

Br11 moved by -0.00248 -0.00149 -0.01472; energy -79890.577881
Li1 0.00039 0.00015 0.00055
Li2 0.00036 -0.00037 -0.00042
Al1 -0.00080 -0.00072 0.00114
Al2 -0.00027 0.00025 0.00116
Sc1 -0.00101 -0.00176 -0.00005
Sc2 -0.00122 -0.00370 -0.00993
Br1 -0.00105 0.00089 -0.00097
Br2 -0.00001 0.00041 -0.00073
Br3 0.00114 -0.00680 0.00134
Br4 0.00058 -0.00010 -0.00097
Br5 0.00005 -0.00204 -0.00012
Br6 0.00039 0.00100 -0.00049
Br7 -0.00006 -0.00043 -0.00104
Br8 -0.00104 -0.00098 -0.00227
Br9 0.00137 0.00045 -0.00290
Br10 0.00022 0.00030 -0.00041
Br11 -0.00578 0.01011 0.02833
Br12 -0.00038 -0.00028 -0.00042
Br13 -0.00039 0.00203 0.00168
Br14 0.00006 -0.00021 -0.00013
Br15 -0.00038 -0.00036 -0.00050
Br16 0.00175 0.00778 -0.00543
Br17 -0.00060 0.00011 0.00242
Br18 -0.00016 0.00002 -0.00029
Pb1 0.00667 -0.00556 -0.01112
Pb2 0.00017 -0.00018 0.00157

Br12 moved by 0.01500 0.00000 0.00000; energy -79890.577254
Li1 -0.00059 0.00111 -0.00142
Li2 0.00020 0.00018 -0.00014
Al1 -0.00045 -0.00068 0.00016
Al2 0.08513 0.05187 0.00567
Sc1 -0.00010 -0.00026 -0.00035
Sc2 0.00007 0.00036 -0.00082
Br1 0.00023 -0.00016 0.00027
Br2 0.00046 0.00028 -0.00021
Br3 0.00015 -0.00017 0.00045
Br4 -0.00014 -0.00063 -0.00025
Br5 -0.00064 -0.00044 0.00032
Br6 0.00068 0.00179 0.00065
Br7 0.00047 -0.00041 0.00025
Br8 0.00047 -0.00052 0.00062
Br9 0.00039 -0.00004 0.00006
Br10 0.00019 0.00026 -0.00108
Br11 -0.00020 -0.00039 0.00048
Br12 -0.11232 -0.06316 -0.00988
Br13 0.00012 -0.00016 0.00040
Br14 -0.00065 0.00419 0.00005
Br15 0.01381 0.00343 -0.00364
Br16 0.00017 0.00085 0.00053
Br17 -0.00020 0.00000 0.00036
Br18 0.00939 0.00222 0.00700
Pb1 -0.00015 0.00017 -0.00110
Pb2 0.00351 0.00030 0.00161

Br12 moved by -0.01500 0.00000 0.00000; energy -79890.577284
Li1 0.00121 -0.00051 0.00110
Li2 0.00007 0.00004 0.00044
Al1 0.00072 -0.00073 0.00111
Al2 -0.08100 -0.04759 -0.00598
Sc1 0.00060 0.00077 -0.00065
Sc2 0.00010 0.00011 0.00047
Br1 -0.00013 0.00024 -0.00035
Br2 -0.00044 0.00035 0.00046
Br3 0.00000 -0.00016 0.00022
Br4 0.00095 0.00033 -0.00128
Br5 -0.00077 -0.00053 0.00003
Br6 -0.00073 0.00015 -0.00057
Br7 -0.00039 0.00047 -0.00098
Br8 -0.00061 -0.00013 -0.00068
Br9 0.00010 0.00010 -0.00023
Br10 -0.00026 -0.00071 0.00051
Br11 0.00005 -0.00022 0.00012
Br12 0.10730 0.05826 0.00955
Br13 -0.00010 -0.00005 -0.00019
Br14 0.00090 -0.00412 0.00063
Br15 -0.01508 -0.00385 0.00359
Br16 -0.00007 0.00073 -0.00015
Br17 0.00006 0.00011 -0.00023
Br18 -0.00936 -0.00268 -0.00623
Pb1 0.00026 -0.00027 0.00062
Pb2 -0.00340 -0.00010 -0.00131

Br12 moved by 0.00056 0.01499 0.00000; energy -79890.577519
Li1 -0.00133 0.00671 -0.00285
Li2 0.00010 -0.00006 0.00045
Al1 -0.00002 -0.00211 0.00158
Al2 0.05480 0.04905 0.00014
Sc1 0.00043 -0.00074 -0.00027
Sc2 0.00008 0.00012 0.00071
Br1 -0.00001 0.00033 -0.00041
Br2 -0.00125 0.00089 0.00082
Br3 0.00001 -0.00023 -0.00013
Br4 0.00107 0.00085 -0.00135
Br5 -0.00076 -0.00021 -0.00019
Br6 0.00043 0.00194 -0.00013
Br7 -0.00024 0.00132 -0.00238
Br8 -0.00125 -0.00027 -0.00155
Br9 0.00043 0.00107 0.00101
Br10 0.00000 0.00035 -0.00089
Br11 0.00007 -0.00036 0.00010
Br12 -0.06622 -0.07386 0.00136
Br13 -0.00007 -0.00006 -0.00028
Br14 0.00719 0.02000 0.00178
Br15 0.00191 -0.00107 -0.00048
Br16 0.00008 0.00098 -0.00016
Br17 0.00002 0.00012 -0.00028
Br18 0.00252 -0.00192 0.00186
Pb1 -0.00010 0.00018 0.00073
Pb2 0.00209 -0.00301 0.00082

Br12 moved by -0.00056 -0.01499 0.00000; energy -79890.577542
Li1 0.00178 -0.00579 0.00235
Li2 0.00017 0.00029 -0.00016
Al1 0.00030 0.00073 -0.00032
Al2 -0.05247 -0.04751 -0.00059
Sc1 0.00006 0.00127 -0.00074
Sc2 0.00009 0.00035 -0.00108
Br1 0.00011 -0.00025 0.00033
Br2 0.00130 -0.00028 -0.00057
Br3 0.00014 -0.00010 0.00080
Br4 -0.00028 -0.00117 -0.00017
Br5 -0.00064 -0.00075 0.00055
Br6 -0.00049 -0.00001 0.00022
Br7 0.00031 -0.00126 0.00163
Br8 0.00115 -0.00038 0.00155
Br9 0.00004 -0.00102 -0.00121
Br10 -0.00009 -0.00078 0.00033
Br11 -0.00022 -0.00025 0.00051
Br12 0.06322 0.07129 -0.00116
Br13 0.00009 -0.00016 0.00049
Br14 -0.00665 -0.01956 -0.00108
Br15 -0.00326 0.00048 0.00059
Br16 0.00001 0.00059 0.00055
Br17 -0.00016 -0.00001 0.00042
Br18 -0.00269 0.00136 -0.00132
Pb1 0.00022 -0.00029 -0.00123
Pb2 -0.00206 0.00320 -0.00069

Br12 moved by 0.00248 0.00149 0.01472; energy -79890.577856
Li1 0.00051 0.00080 0.00157
Li2 0.00013 0.00033 -0.00060
Al1 -0.00124 0.00072 0.00093
Al2 0.02368 0.01539 0.01236
Sc1 0.00044 0.00107 -0.00135
Sc2 0.00011 0.00062 -0.00222
Br1 0.00045 -0.00045 0.00047
Br2 0.00114 -0.00002 -0.00036
Br3 0.00025 -0.00007 0.00117
Br4 -0.00035 -0.00102 -0.00002
Br5 -0.00066 -0.00084 0.00103
Br6 0.00055 0.00079 0.00007
Br7 0.00056 -0.00235 0.00206
Br8 0.00080 -0.00048 0.00133
Br9 0.00035 0.00103 0.00249
Br10 -0.00042 -0.00140 0.00186
Br11 -0.00040 -0.00042 0.00079
Br12 -0.03394 -0.01578 -0.02459
Br13 0.00018 -0.00021 0.00090
Br14 0.00019 0.00114 -0.00289
Br15 -0.00277 -0.00214 -0.00032
Br16 0.00012 0.00054 0.00104
Br17 -0.00030 -0.00007 0.00077
Br18 0.00903 0.00161 0.00383
Pb1 0.00003 0.00008 -0.00236
Pb2 0.00157 0.00114 0.00204

Br12 moved by -0.00248 -0.00149 -0.01472; energy -79890.577857
Li1 0.00015 -0.00025 -0.00184
Li2 0.00013 -0.00011 0.00090
Al1 0.00154 -0.00214 0.00030
Al2 -0.02419 -0.01503 -0.01328
Sc1 0.00006 -0.00055 0.00036
Sc2 0.00006 -0.00015 0.00186
Br1 -0.00035 0.00053 -0.00055
Br2 -0.00109 0.00065 0.00059
Br3 -0.00009 -0.00026 -0.00050
Br4 0.00115 0.00070 -0.00150
Br5 -0.00075 -0.00012 -0.00069
Br6 -0.00060 0.00116 0.00003
Br7 -0.00050 0.00248 -0.00285
Br8 -0.00091 -0.00017 -0.00136
Br9 0.00014 -0.00103 -0.00277
Br10 0.00032 0.00093 -0.00234
Br11 0.00025 -0.00019 -0.00018
Br12 0.03349 0.01511 0.02488
Br13 -0.00016 0.00000 -0.00069
Br14 0.00010 -0.00111 0.00355
Br15 0.00138 0.00160 0.00042
Br16 -0.00002 0.00104 -0.00066
Br17 0.00017 0.00019 -0.00063
Br18 -0.00895 -0.00211 -0.00318
Pb1 0.00010 -0.00019 0.00188
Pb2 -0.00143 -0.00098 -0.00175

Br13 moved by 0.01500 0.00000 0.00000; energy -79890.577593
Li1 0.00048 0.00038 -0.00048
Li2 0.00098 -0.00034 0.00049
Al1 0.00190 -0.00055 0.00128
Al2 -0.00047 0.00041 -0.00076
Sc1 0.00043 0.00092 -0.00240
Sc2 0.02633 -0.01468 -0.00845
Br1 -0.00025 -0.00004 -0.00060
Br2 0.00007 0.00031 0.00056
Br3 -0.00047 -0.00214 -0.00574
Br4 0.00020 0.00017 -0.00092
Br5 -0.00056 -0.00482 0.00181
Br6 -0.00034 0.00102 0.00030
Br7 -0.00023 0.00149 0.00059
Br8 0.00069 -0.00099 -0.00011
Br9 0.00087 -0.00202 0.00163
Br10 -0.00004 -0.00013 0.00064
Br11 0.01764 0.00256 -0.00250
Br12 -0.00013 -0.00056 0.00016
Br13 -0.06624 0.01899 0.00558
Br14 0.00029 0.00009 0.00058
Br15 -0.00064 -0.00031 0.00016
Br16 0.00606 -0.00077 0.00345
Br17 0.01107 0.00037 0.00036
Br18 0.00007 -0.00036 0.00052
Pb1 0.00231 0.00098 0.00427
Pb2 -0.00002 0.00003 -0.00041

Br13 moved by -0.01500 0.00000 0.00000; energy -79890.577583
Li1 0.00021 0.00014 0.00021
Li2 -0.00064 0.00069 -0.00024
Al1 -0.00160 -0.00086 -0.00003
Al2 0.00008 0.00005 0.00018
Sc1 0.00004 -0.00044 0.00141
Sc2 -0.02826 0.01655 0.00886
Br1 0.00033 0.00012 0.00050
Br2 -0.00004 0.00033 -0.00033
Br3 0.00068 0.00182 0.00644
Br4 0.00062 -0.00051 -0.00058
Br5 -0.00078 0.00386 -0.00147
Br6 0.00030 0.00095 -0.00019
Br7 0.00030 -0.00143 -0.00132
Br8 -0.00081 0.00033 0.00005
Br9 -0.00039 0.00208 -0.00182
Br10 -0.00003 -0.00031 -0.00120
Br11 -0.01785 -0.00330 0.00331
Br12 -0.00034 -0.00039 -0.00017
Br13 0.06822 -0.02079 -0.00657
Br14 0.00004 0.00004 0.00011
Br15 -0.00068 -0.00023 -0.00008
Br16 -0.00603 0.00243 -0.00318
Br17 -0.01128 -0.00015 -0.00017
Br18 -0.00016 -0.00017 0.00009
Pb1 -0.00202 -0.00105 -0.00443
Pb2 0.00009 0.00021 0.00060

Br13 moved by 0.00056 0.01499 0.00000; energy -79890.577745
Li1 0.00034 0.00015 0.00004
Li2 0.00204 0.00645 -0.00093
Al1 0.00090 -0.00076 0.00138
Al2 -0.00013 0.00020 -0.00001
Sc1 0.00112 0.00038 0.00192
Sc2 -0.01992 0.01890 0.00665
Br1 -0.00095 0.00065 -0.00236
Br2 -0.00009 0.00035 -0.00018
Br3 -0.00039 -0.00027 0.00447
Br4 0.00039 0.00068 -0.00252
Br5 -0.00502 0.01104 -0.00260
Br6 0.00006 0.00101 -0.00045
Br7 -0.00009 -0.00015 -0.00076
Br8 -0.00069 0.00024 -0.00013
Br9 0.00007 0.00011 -0.00025
Br10 0.00048 0.00066 0.00020
Br11 0.00087 -0.00211 -0.00182
Br12 -0.00028 -0.00043 -0.00010
Br13 0.01762 -0.04690 -0.01349
Br14 0.00013 0.00002 0.00020
Br15 -0.00064 -0.00025 -0.00003
Br16 -0.00071 0.00063 -0.00081
Br17 0.00188 0.00347 0.00294
Br18 -0.00007 -0.00018 0.00016
Pb1 0.00309 0.00613 0.00806
Pb2 -0.00001 -0.00004 0.00041

Br13 moved by -0.00056 -0.01499 0.00000; energy -79890.577751
Li1 0.00036 0.00036 -0.00030
Li2 -0.00153 -0.00584 0.00102
Al1 -0.00064 -0.00064 -0.00013
Al2 -0.00027 0.00026 -0.00055
Sc1 -0.00061 0.00018 -0.00290
Sc2 0.01945 -0.01840 -0.00687
Br1 0.00107 -0.00060 0.00234
Br2 0.00012 0.00027 0.00041
Br3 0.00053 -0.00008 -0.00378
Br4 0.00042 -0.00099 0.00098
Br5 0.00344 -0.01177 0.00290
Br6 -0.00009 0.00095 0.00056
Br7 0.00016 0.00019 0.00001
Br8 0.00058 -0.00092 0.00006
Br9 0.00040 -0.00004 0.00005
Br10 -0.00057 -0.00113 -0.00078
Br11 -0.00102 0.00155 0.00245
Br12 -0.00018 -0.00052 0.00009
Br13 -0.01711 0.04615 0.01380
Br14 0.00020 0.00011 0.00048
Br15 -0.00067 -0.00029 0.00011
Br16 0.00080 0.00093 0.00121
Br17 -0.00191 -0.00329 -0.00278
Br18 -0.00003 -0.00035 0.00044
Pb1 -0.00296 -0.00639 -0.00862
Pb2 0.00006 0.00028 -0.00021

Br13 moved by 0.00248 0.00149 0.01472; energy -79890.577664
Li1 0.00039 0.00055 -0.00164
Li2 0.00156 0.00262 0.00179
Al1 0.00280 -0.00105 0.00013
Al2 -0.00023 0.00028 -0.00325
Sc1 -0.00072 0.00147 -0.00083
Sc2 -0.01327 0.00807 0.01656
Br1 -0.00003 -0.00066 0.00117
Br2 0.00038 0.00055 0.00121
Br3 -0.00389 0.00264 0.00280
Br4 0.00049 -0.00378 0.00325
Br5 0.00021 -0.00158 -0.00172
Br6 -0.00080 0.00110 0.00123
Br7 -0.00039 0.00246 0.00182
Br8 -0.00010 -0.00046 0.00052
Br9 0.00103 -0.00299 0.00269
Br10 0.00045 0.00108 0.00178
Br11 0.00210 -0.00097 -0.00173
Br12 0.00007 -0.00088 0.00080
Br13 -0.00363 -0.01527 -0.05637
Br14 0.00042 0.00047 0.00140
Br15 -0.00115 -0.00013 0.00118
Br16 0.00299 -0.00170 0.00056
Br17 0.00240 0.00265 -0.00111
Br18 0.00008 -0.00105 0.00160
Pb1 0.00761 0.00523 0.02868
Pb2 0.00120 0.00135 -0.00249

Br13 moved by -0.00248 -0.00149 -0.01472; energy -79890.577670
Li1 0.00030 -0.00003 0.00136
Li2 -0.00128 -0.00239 -0.00154
Al1 -0.00245 -0.00036 0.00117
Al2 -0.00017 0.00019 0.00267
Sc1 0.00122 -0.00095 -0.00025
Sc2 0.01346 -0.00763 -0.01709
Br1 0.00012 0.00071 -0.00123
Br2 -0.00035 0.00008 -0.00096
Br3 0.00395 -0.00289 -0.00204
Br4 0.00031 0.00357 -0.00487
Br5 -0.00157 0.00053 0.00212
Br6 0.00075 0.00087 -0.00112
Br7 0.00045 -0.00235 -0.00253
Br8 -0.00003 -0.00020 -0.00055
Br9 -0.00054 0.00298 -0.00282
Br10 -0.00058 -0.00160 -0.00242
Br11 -0.00220 0.00038 0.00229
Br12 -0.00053 -0.00008 -0.00081
Br13 0.00275 0.01483 0.05498
Br14 -0.00009 -0.00034 -0.00071
Br15 -0.00017 -0.00041 -0.00109
Br16 -0.00297 0.00331 -0.00018
Br17 -0.00246 -0.00254 0.00122
Br18 -0.00017 0.00052 -0.00098
Pb1 -0.00661 -0.00509 -0.02729
Pb2 -0.00115 -0.00112 0.00266

Br14 moved by 0.01500 0.00000 0.00000; energy -79890.577838
Li1 -0.00249 -0.00084 -0.00156
Li2 0.00021 0.00019 0.00002
Al1 -0.00007 -0.00001 0.00010
Al2 0.02104 -0.03339 0.00307
Sc1 0.00026 0.00062 -0.00083
Sc2 0.00014 0.00037 -0.00058
Br1 0.00013 -0.00007 0.00016
Br2 0.00277 0.00036 0.00111
Br3 0.00015 -0.00017 0.00038
Br4 0.00038 -0.00047 -0.00120
Br5 -0.00063 -0.00055 0.00035
Br6 0.00610 -0.00117 0.00172
Br7 0.00071 0.00075 0.00183
Br8 -0.00007 -0.00059 0.00004
Br9 0.00059 -0.00016 0.00022
Br10 -0.00020 -0.00018 0.00001
Br11 -0.00020 -0.00037 0.00044
Br12 -0.00098 0.00650 -0.00054
Br13 0.00013 -0.00015 0.00035
Br14 -0.03394 0.03922 -0.00679
Br15 0.00344 -0.00684 -0.00434
Br16 0.00007 0.00073 0.00042
Br17 -0.00017 0.00004 0.00030
Br18 0.00069 -0.00608 0.00349
Pb1 -0.00017 -0.00010 -0.00092
Pb2 0.00212 0.00238 0.00275

Br14 moved by -0.01500 0.00000 0.00000; energy -79890.577831
Li1 0.00308 0.00129 0.00125
Li2 0.00005 0.00003 0.00028
Al1 0.00038 -0.00139 0.00117
Al2 -0.02175 0.03337 -0.00362
Sc1 0.00024 -0.00011 -0.00018
Sc2 0.00003 0.00010 0.00023
Br1 -0.00003 0.00015 -0.00024
Br2 -0.00273 0.00031 -0.00078
Br3 0.00001 -0.00015 0.00028
Br4 0.00043 0.00016 -0.00034
Br5 -0.00077 -0.00041 0.00000
Br6 -0.00621 0.00323 -0.00174
Br7 -0.00064 -0.00069 -0.00258
Br8 -0.00007 -0.00005 -0.00010
Br9 -0.00011 0.00021 -0.00040
Br10 0.00012 -0.00027 -0.00057
Br11 0.00006 -0.00024 0.00017
Br12 0.00057 -0.00741 0.00052
Br13 -0.00011 -0.00006 -0.00014
Br14 0.03474 -0.03859 0.00760
Br15 -0.00476 0.00623 0.00437
Br16 0.00003 0.00085 -0.00004
Br17 0.00004 0.00008 -0.00016
Br18 -0.00079 0.00550 -0.00285
Pb1 0.00030 -0.00001 0.00045
Pb2 -0.00211 -0.00214 -0.00256

Br14 moved by 0.00056 0.01499 0.00000; energy -79890.577070
Li1 0.00119 0.00433 0.00031
Li2 0.00019 0.00044 -0.00026
Al1 -0.00005 0.00057 0.00196
Al2 -0.03051 0.10223 -0.00224
Sc1 -0.00076 0.00119 -0.00111
Sc2 -0.00002 0.00036 -0.00137
Br1 0.00021 -0.00020 0.00009
Br2 -0.00026 0.00084 0.00112
Br3 0.00015 -0.00002 0.00109
Br4 0.00084 0.00002 -0.00105
Br5 -0.00058 -0.00072 0.00070
Br6 -0.00164 0.00134 -0.00198
Br7 0.00078 -0.00048 0.00182
Br8 0.00224 -0.00065 0.00336
Br9 0.00029 0.00066 -0.00091
Br10 -0.00217 0.00066 0.00047
Br11 -0.00024 -0.00017 0.00060
Br12 0.00382 0.01926 -0.00157
Br13 0.00004 -0.00016 0.00053
Br14 0.03636 -0.13652 0.00168
Br15 -0.00732 0.00514 0.00374
Br16 0.00005 0.00049 0.00061
Br17 -0.00011 -0.00008 0.00049
Br18 -0.00290 0.00749 -0.00589
Pb1 0.00047 -0.00038 -0.00145
Pb2 -0.00005 -0.00562 -0.00075

Br14 moved by -0.00056 -0.01499 0.00000; energy -79890.577031
Li1 -0.00062 -0.00390 -0.00065
Li2 0.00008 -0.00021 0.00055
Al1 0.00035 -0.00194 -0.00073
Al2 0.03314 -0.10904 0.00211
Sc1 0.00124 -0.00063 0.00013
Sc2 0.00019 0.00011 0.00099
Br1 -0.00010 0.00027 -0.00017
Br2 0.00030 -0.00023 -0.00089
Br3 0.00001 -0.00030 -0.00041
Br4 -0.00003 -0.00035 -0.00051
Br5 -0.00082 -0.00025 -0.00035
Br6 0.00161 0.00059 0.00210
Br7 -0.00070 0.00056 -0.00253
Br8 -0.00231 -0.00002 -0.00332
Br9 0.00018 -0.00061 0.00071
Br10 0.00205 -0.00111 -0.00102
Br11 0.00009 -0.00043 0.00001
Br12 -0.00443 -0.02050 0.00156
Br13 -0.00002 -0.00006 -0.00031
Br14 -0.03892 0.14427 -0.00137
Br15 0.00608 -0.00570 -0.00370
Br16 0.00005 0.00108 -0.00023
Br17 -0.00002 0.00020 -0.00035
Br18 0.00286 -0.00801 0.00650
Pb1 -0.00035 0.00027 0.00094
Pb2 0.00009 0.00593 0.00092

Br14 moved by 0.00248 0.00149 0.01472; energy -79890.577861
Li1 -0.00123 0.00011 0.00068
Li2 0.00000 0.00043 -0.00089
Al1 -0.00011 0.00094 -0.00057
Al2 0.00455 -0.00251 0.01196
Sc1 0.00066 0.00093 -0.00157
Sc2 0.00008 0.00072 -0.00262
Br1 0.00029 -0.00036 0.00057
Br2 0.00062 0.00072 0.00128
Br3 0.00033 -0.00003 0.00142
Br4 0.00001 0.00033 0.00277
Br5 -0.00074 -0.00077 0.00134
Br6 0.00214 -0.00052 0.00181
Br7 0.00200 0.00165 0.00506
Br8 0.00127 -0.00080 0.00229
Br9 0.00035 -0.00089 0.00095
Br10 -0.00141 -0.00002 0.00048
Br11 -0.00052 -0.00034 0.00089
Br12 -0.00021 0.00410 -0.00355
Br13 0.00026 -0.00027 0.00121
Br14 -0.00860 -0.00632 -0.02978
Br15 -0.00529 0.00446 0.00058
Br16 0.00011 0.00043 0.00111
Br17 -0.00033 -0.00016 0.00095
Br18 0.00257 -0.00469 0.00049
Pb1 0.00012 -0.00028 -0.00303
Pb2 0.00311 0.00311 0.00615

Br14 moved by -0.00248 -0.00149 -0.01472; energy -79890.577851
Li1 0.00188 0.00038 -0.00097
Li2 0.00026 -0.00021 0.00118
Al1 0.00038 -0.00236 0.00178
Al2 -0.00515 0.00355 -0.01261
Sc1 -0.00015 -0.00041 0.00059
Sc2 0.00009 -0.00024 0.00225
Br1 -0.00018 0.00044 -0.00065
Br2 -0.00056 -0.00007 -0.00102
Br3 -0.00017 -0.00030 -0.00075
Br4 0.00079 -0.00064 -0.00417
Br5 -0.00067 -0.00020 -0.00099
Br6 -0.00223 0.00251 -0.00171
Br7 -0.00200 -0.00167 -0.00597
Br8 -0.00138 0.00015 -0.00230
Br9 0.00013 0.00096 -0.00115
Br10 0.00130 -0.00042 -0.00103
Br11 0.00037 -0.00027 -0.00029
Br12 -0.00022 -0.00494 0.00356
Br13 -0.00024 0.00005 -0.00101
Br14 0.00913 0.00556 0.03029
Br15 0.00399 -0.00500 -0.00047
Br16 -0.00001 0.00114 -0.00073
Br17 0.00020 0.00027 -0.00082
Br18 -0.00262 0.00415 0.00010
Pb1 0.00001 0.00019 0.00255
Pb2 -0.00296 -0.00263 -0.00568

Br15 moved by 0.01500 0.00000 0.00000; energy -79890.577495
Li1 0.00577 0.00563 0.00136
Li2 0.00013 -0.00002 0.00068
Al1 -0.00108 -0.00081 0.00197
Al2 0.04946 -0.01283 -0.05488
Sc1 0.00009 -0.00023 0.00066
Sc2 0.00040 0.00014 0.00175
Br1 0.00023 0.00008 -0.00024
Br2 -0.00006 0.00038 -0.00015
Br3 -0.00007 -0.00035 -0.00105
Br4 0.00058 -0.00008 -0.00120
Br5 -0.00073 -0.00024 -0.00053
Br6 0.00172 0.00212 -0.00046
Br7 0.00410 0.00013 -0.00109
Br8 -0.00036 -0.00019 -0.00070
Br9 0.00106 0.00070 0.00005
Br10 0.00026 0.00004 -0.00071
Br11 0.00007 -0.00038 0.00000
Br12 0.01417 0.00153 -0.00467
Br13 0.00003 -0.00010 -0.00040
Br14 0.00427 -0.00676 -0.00436
Br15 -0.07879 0.01028 0.06237
Br16 -0.00004 0.00097 -0.00055
Br17 -0.00003 0.00016 -0.00034
Br18 -0.00138 -0.00048 -0.00032
Pb1 -0.00053 0.00005 0.00083
Pb2 0.00071 0.00023 0.00199

Br15 moved by -0.01500 0.00000 0.00000; energy -79890.577511
Li1 -0.00446 -0.00469 -0.00143
Li2 0.00013 0.00025 -0.00038
Al1 0.00136 -0.00061 -0.00072
Al2 -0.05118 0.01394 0.05714
Sc1 0.00042 0.00075 -0.00165
Sc2 -0.00023 0.00033 -0.00210
Br1 -0.00013 0.00000 0.00015
Br2 0.00009 0.00025 0.00039
Br3 0.00023 0.00002 0.00173
Br4 0.00022 -0.00023 -0.00033
Br5 -0.00067 -0.00072 0.00088
Br6 -0.00177 -0.00016 0.00058
Br7 -0.00402 0.00002 0.00028
Br8 0.00023 -0.00046 0.00066
Br9 -0.00060 -0.00067 -0.00024
Br10 -0.00035 -0.00049 0.00015
Br11 -0.00022 -0.00022 0.00060
Br12 -0.01472 -0.00257 0.00485
Br13 -0.00001 -0.00012 0.00060
Br14 -0.00393 0.00695 0.00509
Br15 0.07825 -0.01193 -0.06537
Br16 0.00014 0.00060 0.00093
Br17 -0.00010 -0.00005 0.00047
Br18 0.00133 -0.00004 0.00083
Pb1 0.00064 -0.00016 -0.00130
Pb2 -0.00067 0.00001 -0.00181

Br15 moved by 0.00056 0.01499 0.00000; energy -79890.577870
Li1 0.00695 0.00589 0.00354
Li2 0.00011 0.00016 -0.00001
Al1 -0.00086 0.00044 0.00220
Al2 -0.01257 0.01352 0.01947
Sc1 0.00011 0.00028 -0.00110
Sc2 -0.00005 0.00023 -0.00080
Br1 0.00023 -0.00009 -0.00027
Br2 -0.00011 0.00036 0.00052
Br3 0.00007 -0.00014 0.00059
Br4 0.00044 -0.00012 -0.00060
Br5 -0.00069 -0.00055 0.00041
Br6 0.00114 0.00944 -0.00123
Br7 -0.00040 -0.00008 -0.00085
Br8 0.00003 -0.00038 0.00030
Br9 0.00124 0.00045 -0.00031
Br10 -0.00017 -0.00008 -0.00019
Br11 -0.00009 -0.00024 0.00038
Br12 0.00394 -0.00130 -0.00261
Br13 -0.00003 -0.00009 0.00023
Br14 -0.00627 0.00551 0.00554
Br15 0.00724 -0.02961 -0.02372
Br16 0.00005 0.00069 0.00037
Br17 -0.00003 0.00003 0.00016
Br18 -0.00043 -0.00285 -0.00122
Pb1 0.00021 -0.00028 -0.00045
Pb2 -0.00007 -0.00122 -0.00037

Br15 moved by -0.00056 -0.01499 0.00000; energy -79890.577877
Li1 -0.00601 -0.00535 -0.00375
Li2 0.00015 0.00006 0.00031
Al1 0.00117 -0.00183 -0.00094
Al2 0.01245 -0.01348 -0.02042
Sc1 0.00040 0.00023 0.00012
Sc2 0.00023 0.00024 0.00047
Br1 -0.00013 0.00017 0.00019
Br2 0.00013 0.00027 -0.00029
Br3 0.00008 -0.00019 0.00006
Br4 0.00037 -0.00019 -0.00093
Br5 -0.00071 -0.00041 -0.00007
Br6 -0.00104 -0.00747 0.00132
Br7 0.00047 0.00014 0.00012
Br8 -0.00016 -0.00026 -0.00035
Br9 -0.00079 -0.00042 0.00012
Br10 0.00008 -0.00037 -0.00037
Br11 -0.00005 -0.00037 0.00022
Br12 -0.00440 0.00038 0.00259
Br13 0.00005 -0.00013 -0.00003
Br14 0.00650 -0.00531 -0.00479
Br15 -0.00912 0.02938 0.02417
Br16 0.00005 0.00089 0.00000
Br17 -0.00010 0.00009 -0.00003
Br18 0.00037 0.00233 0.00175
Pb1 -0.00010 0.00017 -0.00002
Pb2 0.00013 0.00144 0.00056

Br15 moved by 0.00248 0.00149 0.01472; energy -79890.577366
Li1 0.00850 0.00554 0.00632
Li2 0.00019 0.00035 -0.00087
Al1 -0.00035 0.00076 0.00061
Al2 -0.05265 0.01979 0.08161
Sc1 0.00030 0.00075 -0.00258
Sc2 -0.00029 0.00060 -0.00341
Br1 0.00044 -0.00046 0.00047
Br2 0.00016 0.00027 0.00049
Br3 0.00036 -0.00017 0.00448
Br4 -0.00010 -0.00045 0.00003
Br5 -0.00061 -0.00083 0.00140
Br6 -0.00028 0.00181 -0.00162
Br7 -0.00037 -0.00163 0.00101
Br8 0.00006 -0.00079 0.00072
Br9 0.00093 0.00010 0.00009
Br10 -0.00028 -0.00051 0.00008
Br11 -0.00044 -0.00035 0.00087
Br12 -0.00100 -0.00062 -0.00079
Br13 0.00013 -0.00018 0.00115
Br14 -0.00409 0.00330 0.00093
Br15 0.05167 -0.02771 -0.10487
Br16 0.00028 0.00052 0.00160
Br17 -0.00029 -0.00015 0.00088
Br18 -0.00405 -0.00248 0.01496
Pb1 0.00044 0.00005 -0.00285
Pb2 0.00133 0.00246 -0.00072

Br15 moved by -0.00248 -0.00149 -0.01472; energy -79890.577380
Li1 -0.00761 -0.00490 -0.00668
Li2 0.00007 -0.00013 0.00117
Al1 0.00067 -0.00218 0.00059
Al2 0.04911 -0.01849 -0.07956
Sc1 0.00021 -0.00024 0.00161
Sc2 0.00046 -0.00013 0.00309
Br1 -0.00034 0.00054 -0.00055
Br2 -0.00013 0.00036 -0.00027
Br3 -0.00020 -0.00014 -0.00397
Br4 0.00091 0.00014 -0.00157
Br5 -0.00079 -0.00013 -0.00106
Br6 0.00021 0.00013 0.00178
Br7 0.00043 0.00173 -0.00174
Br8 -0.00020 0.00014 -0.00078
Br9 -0.00048 -0.00007 -0.00027
Br10 0.00020 0.00006 -0.00064
Br11 0.00029 -0.00026 -0.00027
Br12 0.00059 -0.00033 0.00073
Br13 -0.00011 -0.00004 -0.00096
Br14 0.00441 -0.00320 -0.00029
Br15 -0.04995 0.02627 0.10223
Br16 -0.00018 0.00106 -0.00123
Br17 0.00015 0.00027 -0.00075
Br18 0.00388 0.00191 -0.01397
Pb1 -0.00033 -0.00016 0.00239
Pb2 -0.00126 -0.00221 0.00095

Br16 moved by 0.01500 0.00000 0.00000; energy -79890.577750
Li1 0.00034 0.00029 -0.00019
Li2 0.00019 -0.00042 -0.00030
Al1 0.00006 -0.00061 0.00061
Al2 -0.00043 0.00046 -0.00066
Sc1 0.01170 0.01475 -0.00346
Sc2 0.00984 0.00365 0.01187
Br1 0.00027 0.00009 -0.00006
Br2 -0.00046 -0.00024 -0.00014
Br3 0.00154 0.00006 0.00259
Br4 0.01206 0.00104 -0.00316
Br5 0.00402 0.00561 0.00412
Br6 -0.00003 0.00097 0.00013
Br7 0.00010 0.00010 -0.00044
Br8 0.00001 -0.00458 0.00143
Br9 0.00030 -0.00009 -0.00003
Br10 0.00332 0.00087 -0.00182
Br11 -0.00075 -0.00008 -0.00133
Br12 -0.00012 -0.00044 0.00004
Br13 0.00607 -0.00111 0.00229
Br14 0.00018 0.00006 0.00040
Br15 -0.00075 -0.00026 0.00029
Br16 -0.04560 -0.01733 -0.00746
Br17 0.00009 -0.00146 -0.00510
Br18 0.00055 0.00002 0.00110
Pb1 -0.00115 -0.00064 -0.00010
Pb2 -0.00133 -0.00069 -0.00063

Br16 moved by -0.01500 0.00000 0.00000; energy -79890.577748
Li1 0.00036 0.00023 -0.00008
Li2 -0.00026 0.00085 0.00073
Al1 0.00024 -0.00080 0.00064
Al2 0.00004 0.00000 0.00010
Sc1 -0.01119 -0.01376 0.00226
Sc2 -0.00974 -0.00316 -0.01188
Br1 -0.00017 -0.00001 -0.00002
Br2 0.00049 0.00086 0.00040
Br3 -0.00138 -0.00039 -0.00195
Br4 -0.01119 -0.00120 0.00145
Br5 -0.00540 -0.00648 -0.00370
Br6 -0.00001 0.00100 -0.00002
Br7 -0.00003 -0.00003 -0.00030
Br8 -0.00011 0.00391 -0.00147
Br9 0.00017 0.00014 -0.00016
Br10 -0.00339 -0.00137 0.00126
Br11 0.00062 -0.00050 0.00191
Br12 -0.00035 -0.00051 -0.00005
Br13 -0.00601 0.00085 -0.00195
Br14 0.00015 0.00007 0.00029
Br15 -0.00057 -0.00027 -0.00021
Br16 0.04589 0.01810 0.00761
Br17 -0.00020 0.00158 0.00523
Br18 -0.00064 -0.00055 -0.00050
Pb1 0.00127 0.00052 -0.00039
Pb2 0.00140 0.00091 0.00082

Br16 moved by 0.00056 0.01499 0.00000; energy -79890.577543
Li1 0.00041 0.00022 0.00037
Li2 -0.00463 0.00523 0.00114
Al1 -0.00033 -0.00085 0.00154
Al2 -0.00058 0.00060 0.00044
Sc1 0.01537 0.03347 -0.01059
Sc2 0.00652 0.00847 0.01072
Br1 0.00008 0.00013 -0.00040
Br2 -0.00041 0.00067 -0.00337
Br3 -0.00014 -0.00019 -0.00076
Br4 0.00281 -0.00141 -0.00145
Br5 0.00569 0.00345 0.00635
Br6 0.00025 0.00100 -0.00048
Br7 0.00006 -0.00012 -0.00075
Br8 -0.00462 0.01123 -0.00171
Br9 0.00037 0.00033 -0.00061
Br10 0.00107 0.00797 -0.00022
Br11 0.00083 0.00304 -0.00721
Br12 -0.00017 -0.00028 -0.00029
Br13 -0.00137 -0.00022 -0.00208
Br14 0.00010 -0.00023 0.00002
Br15 -0.00047 -0.00038 -0.00026
Br16 -0.01993 -0.07368 0.00223
Br17 -0.00100 -0.00027 0.00350
Br18 0.00037 -0.00005 0.00066
Pb1 -0.00075 0.00106 0.00143
Pb2 0.00047 0.00078 0.00179

Br16 moved by -0.00056 -0.01499 0.00000; energy -79890.577530
Li1 0.00029 0.00029 -0.00063
Li2 0.00473 -0.00498 -0.00083
Al1 0.00062 -0.00055 -0.00026
Al2 0.00018 -0.00014 -0.00098
Sc1 -0.01360 -0.03095 0.00857
Sc2 -0.00635 -0.00815 -0.01115
Br1 0.00003 -0.00005 0.00031
Br2 0.00044 -0.00005 0.00358
Br3 0.00026 -0.00015 0.00136
Br4 -0.00198 0.00105 -0.00004
Br5 -0.00697 -0.00435 -0.00588
Br6 -0.00029 0.00096 0.00058
Br7 0.00001 0.00019 0.00001
Br8 0.00435 -0.01164 0.00163
Br9 0.00010 -0.00028 0.00042
Br10 -0.00107 -0.00842 -0.00039
Br11 -0.00099 -0.00368 0.00797
Br12 -0.00030 -0.00067 0.00027
Br13 0.00137 0.00003 0.00230
Br14 0.00022 0.00035 0.00066
Br15 -0.00084 -0.00016 0.00033
Br16 0.01890 0.07318 -0.00087
Br17 0.00088 0.00036 -0.00339
Br18 -0.00047 -0.00048 -0.00007
Pb1 0.00088 -0.00121 -0.00190
Pb2 -0.00043 -0.00051 -0.00159

Br16 moved by 0.00248 0.00149 0.01472; energy -79890.577528
Li1 0.00029 0.00044 -0.00173
Li2 -0.00289 0.00133 0.00615
Al1 0.00074 -0.00077 -0.00265
Al2 -0.00015 0.00045 -0.00362
Sc1 0.00380 0.00519 0.00868
Sc2 0.01205 0.00362 0.03458
Br1 0.00020 -0.00030 0.00117
Br2 -0.00018 -0.00368 0.00576
Br3 0.00277 0.00091 0.00699
Br4 -0.00031 -0.00252 -0.00001
Br5 0.00438 0.00667 -0.00181
Br6 -0.00071 0.00097 0.00165
Br7 -0.00010 0.00035 0.00104
Br8 0.00102 -0.00257 -0.00177
Br9 0.00024 -0.00039 0.00088
Br10 -0.00211 -0.00133 0.00072
Br11 -0.00127 -0.00584 0.00567
Br12 0.00013 -0.00082 0.00081
Br13 0.00414 -0.00140 0.00014
Br14 0.00039 0.00044 0.00117
Br15 -0.00138 -0.00007 0.00157
Br16 -0.01725 -0.00767 -0.07376
Br17 -0.00451 0.00422 0.00755
Br18 0.00096 -0.00049 0.00354
Pb1 0.00013 0.00143 -0.00155
Pb2 -0.00040 0.00180 -0.00119

Br16 moved by -0.00248 -0.00149 -0.01472; energy -79890.577536
Li1 0.00041 0.00007 0.00145
Li2 0.00308 -0.00109 -0.00585
Al1 -0.00045 -0.00064 0.00389
Al2 -0.00024 0.00001 0.00303
Sc1 -0.00332 -0.00477 -0.00964
Sc2 -0.01066 -0.00297 -0.03215
Br1 -0.00010 0.00038 -0.00125
Br2 0.00023 0.00443 -0.00566
Br3 -0.00257 -0.00121 -0.00619
Br4 0.00107 0.00222 -0.00150
Br5 -0.00571 -0.00754 0.00214
Br6 0.00066 0.00099 -0.00153
Br7 0.00017 -0.00028 -0.00177
Br8 -0.00112 0.00183 0.00177
Br9 0.00023 0.00044 -0.00106
Br10 0.00200 0.00083 -0.00127
Br11 0.00110 0.00511 -0.00496
Br12 -0.00060 -0.00014 -0.00081
Br13 -0.00405 0.00116 0.00003
Br14 -0.00005 -0.00031 -0.00047
Br15 0.00006 -0.00046 -0.00148
Br16 0.01623 0.00912 0.07114
Br17 0.00427 -0.00399 -0.00726
Br18 -0.00109 -0.00009 -0.00302
Pb1 -0.00002 -0.00153 0.00110
Pb2 0.00047 -0.00156 0.00133

Br17 moved by 0.01500 0.00000 0.00000; energy -79890.577625
Li1 0.00029 0.00013 0.00024
Li2 0.00234 0.00104 0.00286
Al1 0.00051 -0.00144 0.00271
Al2 0.00002 0.00010 0.00042
Sc1 0.00061 -0.00088 0.00044
Sc2 0.02292 -0.01598 -0.00740
Br1 0.00297 0.00220 -0.00277
Br2 -0.00002 0.00037 -0.00029
Br3 0.01194 -0.00401 0.00800
Br4 0.00066 -0.00013 -0.00097
Br5 0.01077 0.00145 -0.00283
Br6 0.00012 0.00111 -0.00052
Br7 0.00020 0.00052 -0.00092
Br8 -0.00028 -0.00034 0.00021
Br9 -0.00050 0.00083 -0.00120
Br10 0.00009 -0.00004 -0.00052
Br11 -0.00163 -0.00390 0.00148
Br12 -0.00036 -0.00038 -0.00023
Br13 0.01121 0.00133 0.00053
Br14 0.00006 0.00002 0.00009
Br15 -0.00062 -0.00023 -0.00019
Br16 0.00017 -0.00016 -0.00421
Br17 -0.06255 0.01730 0.00802
Br18 -0.00016 -0.00012 0.00001
Pb1 0.00137 0.00122 -0.00362
Pb2 -0.00016 -0.00001 0.00068

Br17 moved by -0.01500 0.00000 0.00000; energy -79890.577636
Li1 0.00040 0.00038 -0.00050
Li2 -0.00214 -0.00087 -0.00279
Al1 -0.00022 0.00005 -0.00143
Al2 -0.00041 0.00037 -0.00099
Sc1 -0.00007 0.00140 -0.00141
Sc2 -0.02105 0.01505 0.00644
Br1 -0.00289 -0.00205 0.00272
Br2 0.00005 0.00026 0.00053
Br3 -0.01156 0.00355 -0.00714
Br4 0.00015 -0.00018 -0.00056
Br5 -0.01209 -0.00234 0.00298
Br6 -0.00016 0.00085 0.00062
Br7 -0.00012 -0.00045 0.00016
Br8 0.00014 -0.00032 -0.00023
Br9 0.00098 -0.00079 0.00103
Br10 -0.00018 -0.00041 -0.00004
Br11 0.00144 0.00329 -0.00087
Br12 -0.00011 -0.00057 0.00022
Br13 -0.01115 -0.00163 -0.00036
Br14 0.00027 0.00011 0.00059
Br15 -0.00069 -0.00030 0.00028
Br16 -0.00012 0.00174 0.00459
Br17 0.06063 -0.01548 -0.00718
Br18 0.00007 -0.00042 0.00060
Pb1 -0.00136 -0.00150 0.00323
Pb2 0.00021 0.00025 -0.00050

Br17 moved by 0.00056 0.01499 0.00000; energy -79890.577607
Li1 0.00052 0.00014 -0.00005
Li2 0.00272 0.00365 0.00600
Al1 0.00071 -0.00236 0.00154
Al2 -0.00028 0.00029 0.00022
Sc1 0.00012 0.00193 0.00115
Sc2 -0.02162 0.02462 0.00516
Br1 0.00053 0.00614 -0.00062
Br2 0.00005 0.00007 -0.00023
Br3 -0.00155 -0.00144 -0.00066
Br4 0.00044 -0.00054 -0.00099
Br5 0.00075 -0.00163 -0.00244
Br6 0.00006 0.00116 -0.00035
Br7 -0.00033 0.00035 0.00011
Br8 0.00016 0.00030 -0.00365
Br9 -0.00043 0.00125 -0.00153
Br10 0.00005 -0.00004 -0.00039
Br11 -0.00080 0.00853 -0.00052
Br12 -0.00029 -0.00041 -0.00014
Br13 0.00065 0.00329 0.00235
Br14 0.00014 -0.00008 0.00013
Br15 -0.00055 -0.00030 -0.00019
Br16 -0.00147 0.00050 0.00450
Br17 0.01383 -0.06513 -0.00126
Br18 -0.00012 -0.00018 -0.00002
Pb1 0.00611 0.01935 -0.00939
Pb2 0.00062 0.00049 0.00128

Br17 moved by -0.00056 -0.01499 0.00000; energy -79890.577599
Li1 0.00018 0.00037 -0.00022
Li2 -0.00248 -0.00334 -0.00573
Al1 -0.00042 0.00097 -0.00033
Al2 -0.00011 0.00017 -0.00080
Sc1 0.00039 -0.00138 -0.00216
Sc2 0.02272 -0.02444 -0.00573
Br1 -0.00048 -0.00607 0.00059
Br2 -0.00002 0.00055 0.00047
Br3 0.00167 0.00115 0.00130
Br4 0.00037 0.00022 -0.00053
Br5 -0.00214 0.00064 0.00278
Br6 -0.00010 0.00080 0.00047
Br7 0.00041 -0.00030 -0.00086
Br8 -0.00030 -0.00096 0.00356
Br9 0.00091 -0.00120 0.00136
Br10 -0.00013 -0.00041 -0.00017
Br11 0.00079 -0.00920 0.00111
Br12 -0.00017 -0.00055 0.00013
Br13 -0.00071 -0.00357 -0.00219
Br14 0.00019 0.00020 0.00055
Br15 -0.00076 -0.00023 0.00028
Br16 0.00156 0.00109 -0.00411
Br17 -0.01433 0.06651 0.00104
Br18 0.00003 -0.00036 0.00064
Pb1 -0.00652 -0.02045 0.00962
Pb2 -0.00055 -0.00025 -0.00109

Br17 moved by 0.00248 0.00149 0.01472; energy -79890.577771
Li1 0.00046 0.00042 -0.00134
Li2 0.00443 0.00302 0.01140
Al1 0.00016 -0.00110 -0.00164
Al2 -0.00027 0.00027 -0.00245
Sc1 0.00140 0.00196 -0.00151
Sc2 -0.00501 0.00340 0.01167
Br1 -0.00247 -0.00270 0.00220
Br2 0.00013 0.00038 0.00099
Br3 0.00781 -0.00373 0.00070
Br4 0.00023 -0.00043 -0.00010
Br5 -0.00102 -0.00086 0.00063
Br6 -0.00041 0.00105 0.00099
Br7 -0.00077 -0.00025 0.00369
Br8 -0.00018 -0.00179 0.00376
Br9 0.00067 -0.00035 0.00059
Br10 -0.00045 -0.00034 -0.00002
Br11 0.00156 0.00126 -0.00241
Br12 0.00003 -0.00081 0.00063
Br13 0.00210 0.00327 -0.00109
Br14 0.00037 0.00045 0.00109
Br15 -0.00104 -0.00016 0.00085
Br16 -0.00509 0.00412 0.00772
Br17 -0.00090 -0.00516 -0.04291
Br18 0.00018 -0.00071 0.00128
Pb1 -0.00183 -0.00148 0.00741
Pb2 -0.00010 0.00026 -0.00212

Br17 moved by -0.00248 -0.00149 -0.01472; energy -79890.577764
Li1 0.00024 0.00009 0.00107
Li2 -0.00468 -0.00299 -0.01202
Al1 0.00013 -0.00033 0.00291
Al2 -0.00013 0.00020 0.00188
Sc1 -0.00090 -0.00145 0.00048
Sc2 0.00512 -0.00283 -0.01192
Br1 0.00255 0.00280 -0.00227
Br2 -0.00010 0.00025 -0.00075
Br3 -0.00751 0.00334 -0.00002
Br4 0.00058 0.00012 -0.00143
Br5 -0.00041 -0.00011 -0.00025
Br6 0.00037 0.00091 -0.00088
Br7 0.00080 0.00031 -0.00426
Br8 0.00006 0.00120 -0.00390
Br9 -0.00020 0.00042 -0.00079
Br10 0.00037 -0.00011 -0.00054
Br11 -0.00171 -0.00183 0.00300
Br12 -0.00049 -0.00015 -0.00064
Br13 -0.00217 -0.00349 0.00130
Br14 -0.00004 -0.00032 -0.00040
Br15 -0.00027 -0.00037 -0.00077
Br16 0.00530 -0.00265 -0.00752
Br17 0.00130 0.00549 0.04394
Br18 -0.00027 0.00017 -0.00066
Pb1 0.00190 0.00134 -0.00788
Pb2 0.00016 -0.00002 0.00230

Br18 moved by 0.01500 0.00000 0.00000; energy -79890.577623
Li1 -0.00109 0.00073 0.00035
Li2 0.00052 0.00027 0.00023
Al1 -0.00026 -0.00067 0.00005
Al2 0.04111 -0.01174 0.05376
Sc1 -0.00192 0.00053 -0.00135
Sc2 -0.00014 0.00036 -0.00099
Br1 0.00015 -0.00007 0.00017
Br2 0.00063 0.00262 0.00155
Br3 0.00019 -0.00014 0.00055
Br4 0.00375 -0.00006 -0.00415
Br5 -0.00048 -0.00047 0.00025
Br6 0.00023 0.00116 0.00031
Br7 0.00011 0.00001 -0.00005
Br8 -0.00032 -0.00131 0.00006
Br9 0.00038 -0.00005 0.00027
Br10 0.00185 -0.00053 0.00079
Br11 -0.00019 -0.00040 0.00046
Br12 0.00908 0.00175 0.00726
Br13 0.00012 -0.00013 0.00021
Br14 0.00092 -0.00283 0.00315
Br15 -0.00203 -0.00062 -0.00369
Br16 0.00065 0.00119 0.00110
Br17 -0.00018 -0.00002 0.00033
Br18 -0.06245 0.00054 -0.06178
Pb1 0.00000 0.00014 -0.00089
Pb2 0.00935 0.00974 0.00206

Br18 moved by -0.01500 0.00000 0.00000; energy -79890.577622
Li1 0.00178 -0.00023 -0.00059
Li2 -0.00025 -0.00005 0.00006
Al1 0.00056 -0.00073 0.00121
Al2 -0.04174 0.01265 -0.05618
Sc1 0.00239 -0.00001 0.00034
Sc2 0.00030 0.00011 0.00061
Br1 -0.00005 0.00015 -0.00025
Br2 -0.00060 -0.00195 -0.00129
Br3 -0.00003 -0.00019 0.00012
Br4 -0.00296 -0.00021 0.00264
Br5 -0.00092 -0.00049 0.00010
Br6 -0.00026 0.00081 -0.00020
Br7 -0.00004 0.00005 -0.00068
Br8 0.00018 0.00067 -0.00012
Br9 0.00009 0.00010 -0.00045
Br10 -0.00188 0.00003 -0.00130
Br11 0.00004 -0.00020 0.00015
Br12 -0.00968 -0.00277 -0.00745
Br13 -0.00010 -0.00008 -0.00001
Br14 -0.00057 0.00298 -0.00248
Br15 0.00069 0.00008 0.00386
Br16 -0.00054 0.00040 -0.00070
Br17 0.00004 0.00013 -0.00019
Br18 0.06274 -0.00119 0.06418
Pb1 0.00012 -0.00025 0.00040
Pb2 -0.00932 -0.00982 -0.00179

Br18 moved by 0.00056 0.01499 0.00000; energy -79890.577781
Li1 -0.00010 0.00067 0.00054
Li2 0.00026 0.00021 0.00098
Al1 0.00023 -0.00072 0.00200
Al2 -0.00490 0.01155 -0.01270
Sc1 -0.00146 0.00170 -0.00118
Sc2 0.00016 0.00017 0.00140
Br1 -0.00007 0.00023 -0.00052
Br2 0.00190 0.00856 0.00194
Br3 -0.00004 -0.00025 -0.00035
Br4 0.00247 0.00627 -0.00440
Br5 -0.00064 -0.00041 -0.00015
Br6 -0.00021 0.00097 -0.00064
Br7 0.00008 -0.00016 -0.00080
Br8 -0.00025 0.00045 -0.00094
Br9 0.00012 0.00029 -0.00056
Br10 0.00046 -0.00032 -0.00103
Br11 0.00013 -0.00022 -0.00002
Br12 0.00259 -0.00211 0.00194
Br13 -0.00008 -0.00002 -0.00068
Br14 -0.00564 0.00793 -0.00393
Br15 -0.00093 -0.00288 -0.00198
Br16 0.00035 0.00101 -0.00004
Br17 0.00008 0.00014 -0.00040
Br18 -0.00132 -0.04101 0.01937
Pb1 0.00007 -0.00027 0.00121
Pb2 0.00674 0.00820 0.00095

Br18 moved by -0.00056 -0.01499 0.00000; energy -79890.577785
Li1 0.00081 -0.00014 -0.00081
Li2 0.00000 0.00001 -0.00070
Al1 0.00006 -0.00069 -0.00076
Al2 0.00460 -0.01132 0.01235
Sc1 0.00202 -0.00120 0.00017
Sc2 0.00001 0.00031 -0.00179
Br1 0.00017 -0.00016 0.00045
Br2 -0.00172 -0.00776 -0.00167
Br3 0.00020 -0.00008 0.00104
Br4 -0.00178 -0.00666 0.00300
Br5 -0.00076 -0.00056 0.00052
Br6 0.00016 0.00099 0.00076
Br7 -0.00001 0.00023 0.00007
Br8 0.00011 -0.00112 0.00092
Br9 0.00036 -0.00024 0.00039
Br10 -0.00054 -0.00011 0.00049
Br11 -0.00028 -0.00039 0.00063
Br12 -0.00301 0.00118 -0.00192
Br13 0.00010 -0.00019 0.00090
Br14 0.00589 -0.00779 0.00452
Br15 -0.00039 0.00232 0.00217
Br16 -0.00026 0.00056 0.00043
Br17 -0.00021 -0.00002 0.00055
Br18 0.00162 0.04133 -0.01934
Pb1 0.00006 0.00016 -0.00172
Pb2 -0.00720 -0.00868 -0.00064

Br18 moved by 0.00248 0.00149 0.01472; energy -79890.577090
Li1 0.00128 0.00161 0.00059
Li2 0.00024 0.00051 -0.00104
Al1 -0.00013 -0.00025 -0.00130
Al2 0.05229 -0.01796 0.09855
Sc1 0.00077 0.00096 -0.00181
Sc2 -0.00021 0.00080 -0.00382
Br1 0.00031 -0.00042 0.00086
Br2 0.00092 0.00080 -0.00082
Br3 0.00039 0.00007 0.00226
Br4 -0.00186 0.00030 0.00113
Br5 -0.00065 -0.00083 0.00146
Br6 -0.00004 0.00080 0.00060
Br7 -0.00017 -0.00008 0.00041
Br8 -0.00062 -0.00301 0.00172
Br9 0.00050 -0.00035 0.00060
Br10 0.00150 -0.00169 0.00075
Br11 -0.00054 -0.00045 0.00099
Br12 0.00798 0.00103 0.00364
Br13 0.00023 -0.00025 0.00131
Br14 0.00281 -0.00580 0.00069
Br15 -0.00145 -0.00200 0.01374
Br16 0.00099 0.00123 0.00348
Br17 -0.00036 -0.00026 0.00111
Br18 -0.07016 0.01605 -0.12527
Pb1 0.00037 0.00034 -0.00333
Pb2 0.00562 0.00886 0.00349

Br18 moved by -0.00248 -0.00149 -0.01472; energy -79890.577051
Li1 -0.00058 -0.00109 -0.00088
Li2 0.00003 -0.00028 0.00134
Al1 0.00043 -0.00116 0.00254
Al2 -0.05663 0.02038 -0.10491
Sc1 -0.00029 -0.00041 0.00086
Sc2 0.00037 -0.00032 0.00346
Br1 -0.00021 0.00050 -0.00094
Br2 -0.00091 -0.00018 0.00102
Br3 -0.00023 -0.00039 -0.00159
Br4 0.00269 -0.00054 -0.00271
Br5 -0.00075 -0.00013 -0.00112
Br6 0.00000 0.00117 -0.00049
Br7 0.00024 0.00015 -0.00114
Br8 0.00049 0.00227 -0.00169
Br9 -0.00003 0.00040 -0.00078
Br10 -0.00152 0.00119 -0.00130
Br11 0.00039 -0.00015 -0.00038
Br12 -0.00858 -0.00200 -0.00368
Br13 -0.00021 0.00003 -0.00111
Br14 -0.00250 0.00597 0.00001
Br15 0.00017 0.00151 -0.01403
Br16 -0.00084 0.00040 -0.00300
Br17 0.00022 0.00038 -0.00098
Br18 0.07403 -0.01867 0.13178
Pb1 -0.00024 -0.00044 0.00284
Pb2 -0.00554 -0.00857 -0.00315

Pb1 moved by 0.01500 0.00000 0.00000; energy -79890.577701
Li1 -0.00022 0.00018 -0.00006
Li2 -0.00207 -0.00185 -0.00077
Al1 -0.01264 -0.00189 -0.00767
Al2 0.00103 -0.00014 -0.00114
Sc1 0.00186 0.00064 -0.00104
Sc2 0.02903 0.01168 0.00802
Br1 0.01161 0.00764 0.00356
Br2 -0.00014 0.00030 0.00032
Br3 0.00850 -0.00987 -0.01187
Br4 0.00030 0.00048 -0.00104
Br5 -0.00196 0.00008 -0.00017
Br6 0.00131 0.00077 0.00096
Br7 0.00250 0.00063 0.00233
Br8 -0.00012 -0.00032 0.00089
Br9 0.00771 0.00139 0.00222
Br10 -0.00023 -0.00067 -0.00039
Br11 0.00577 -0.01760 -0.00604
Br12 -0.00044 -0.00063 0.00001
Br13 0.00210 0.00285 0.00656
Br14 -0.00006 0.00048 0.00040
Br15 -0.00124 -0.00009 0.00051
Br16 -0.00117 0.00001 0.00056
Br17 0.00136 0.00641 -0.00278
Br18 -0.00010 -0.00026 0.00063
Pb1 -0.05211 -0.00013 0.00638
Pb2 -0.00058 -0.00009 -0.00039

Pb1 moved by -0.01500 0.00000 0.00000; energy -79890.577697
Li1 0.00093 0.00034 -0.00022
Li2 0.00234 0.00207 0.00108
Al1 0.01300 0.00048 0.00894
Al2 -0.00144 0.00061 0.00057
Sc1 -0.00135 -0.00012 0.00003
Sc2 -0.02890 -0.01113 -0.00874
Br1 -0.01167 -0.00788 -0.00360
Br2 0.00017 0.00033 -0.00007
Br3 -0.00963 0.01012 0.01280
Br4 0.00051 -0.00079 -0.00049
Br5 0.00057 -0.00105 0.00054
Br6 -0.00136 0.00120 -0.00085
Br7 -0.00248 -0.00048 -0.00302
Br8 -0.00002 -0.00033 -0.00093
Br9 -0.00712 -0.00144 -0.00226
Br10 0.00015 0.00021 -0.00016
Br11 -0.00505 0.01652 0.00602
Br12 -0.00003 -0.00032 -0.00002
Br13 -0.00223 -0.00305 -0.00659
Br14 0.00040 -0.00036 0.00029
Br15 -0.00007 -0.00045 -0.00043
Br16 0.00126 0.00156 -0.00016
Br17 -0.00137 -0.00612 0.00276
Br18 0.00002 -0.00028 -0.00001
Pb1 0.05274 0.00002 -0.00604
Pb2 0.00064 0.00033 0.00057

Pb1 moved by 0.00056 0.01499 0.00000; energy -79890.577715
Li1 -0.00075 0.00084 0.00119
Li2 -0.00193 -0.00138 -0.00386
Al1 -0.00576 0.01770 -0.01396
Al2 -0.00051 0.00036 -0.00063
Sc1 0.00049 0.00014 -0.00264
Sc2 0.00675 -0.01985 -0.01023
Br1 0.01127 0.00991 0.00496
Br2 0.00007 0.00047 0.00096
Br3 -0.00622 0.00606 0.00480
Br4 0.00024 0.00010 -0.00048
Br5 -0.00146 0.00002 0.00200
Br6 0.00031 -0.00138 0.00275
Br7 0.00391 -0.00517 0.00172
Br8 -0.00009 -0.00042 0.00133
Br9 -0.00097 -0.00015 -0.00012
Br10 -0.00022 -0.00028 0.00014
Br11 -0.00479 0.01589 0.00479
Br12 -0.00002 -0.00025 0.00007
Br13 0.00107 0.00627 0.00479
Br14 0.00011 -0.00025 0.00014
Br15 -0.00057 -0.00049 0.00017
Br16 -0.00058 0.00193 0.00169
Br17 0.00156 0.02065 -0.00402
Br18 0.00014 -0.00048 0.00070
Pb1 -0.00200 -0.05023 0.00499
Pb2 -0.00005 -0.00001 -0.00127

Pb1 moved by -0.00056 -0.01499 0.00000; energy -79890.577715
Li1 0.00144 -0.00033 -0.00144
Li2 0.00217 0.00157 0.00413
Al1 0.00613 -0.01914 0.01542
Al2 0.00013 0.00010 0.00009
Sc1 0.00002 0.00037 0.00165
Sc2 -0.00643 0.02014 0.00986
Br1 -0.01177 -0.01084 -0.00490
Br2 -0.00004 0.00016 -0.00074
Br3 0.00618 -0.00633 -0.00411
Br4 0.00057 -0.00040 -0.00105
Br5 0.00006 -0.00097 -0.00165
Br6 -0.00035 0.00335 -0.00268
Br7 -0.00380 0.00534 -0.00238
Br8 -0.00005 -0.00023 -0.00138
Br9 0.00147 0.00008 0.00004
Br10 0.00013 -0.00018 -0.00071
Br11 0.00490 -0.01655 -0.00435
Br12 -0.00045 -0.00069 -0.00009
Br13 -0.00112 -0.00639 -0.00460
Br14 0.00022 0.00037 0.00054
Br15 -0.00074 -0.00005 -0.00010
Br16 0.00066 -0.00033 -0.00131
Br17 -0.00127 -0.01951 0.00356
Br18 -0.00024 -0.00005 -0.00010
Pb1 0.00208 0.05026 -0.00520
Pb2 0.00010 0.00025 0.00148

Pb1 moved by 0.00248 0.00149 0.01472; energy -79890.577631
Li1 -0.00010 -0.00026 0.00385
Li2 -0.00147 -0.00400 0.00339
Al1 -0.01311 -0.00176 -0.00252
Al2 0.00039 -0.00002 0.00664
Sc1 0.00085 -0.00109 0.00552
Sc2 0.00728 -0.01196 -0.01239
Br1 0.00540 0.00298 0.00490
Br2 -0.00047 -0.00028 -0.00321
Br3 0.00403 0.00128 0.01307
Br4 0.00104 0.00117 -0.00328
Br5 -0.00167 0.00131 -0.00144
Br6 0.00249 0.00059 -0.00176
Br7 0.00503 -0.00002 0.00409
Br8 -0.00068 0.00002 -0.00245
Br9 0.00671 -0.00041 0.00540
Br10 0.00098 -0.00038 -0.00195
Br11 -0.01243 0.00856 0.01180
Br12 -0.00109 0.00051 -0.00208
Br13 0.00428 0.00892 0.02709
Br14 -0.00055 -0.00105 -0.00223
Br15 0.00031 -0.00051 -0.00265
Br16 -0.00007 0.00241 -0.00113
Br17 -0.00304 -0.00610 0.00839
Br18 -0.00067 0.00117 -0.00273
Pb1 -0.00241 -0.00018 -0.06180
Pb2 -0.00102 -0.00092 0.00751

Pb1 moved by -0.00248 -0.00149 -0.01472; energy -79890.577630
Li1 0.00079 0.00078 -0.00409
Li2 0.00176 0.00427 -0.00311
Al1 0.01326 0.00039 0.00365
Al2 -0.00077 0.00049 -0.00718
Sc1 -0.00034 0.00160 -0.00648
Sc2 -0.00722 0.01249 0.01219
Br1 -0.00520 -0.00285 -0.00489
Br2 0.00050 0.00091 0.00344
Br3 -0.00380 -0.00167 -0.01246
Br4 -0.00022 -0.00149 0.00175
Br5 0.00029 -0.00228 0.00176
Br6 -0.00252 0.00137 0.00188
Br7 -0.00484 0.00025 -0.00455
Br8 0.00054 -0.00067 0.00239
Br9 -0.00599 0.00024 -0.00525
Br10 -0.00106 -0.00007 0.00139
Br11 0.01258 -0.00929 -0.01123
Br12 0.00062 -0.00146 0.00206
Br13 -0.00518 -0.00937 -0.02888
Br14 0.00088 0.00117 0.00291
Br15 -0.00162 -0.00003 0.00272
Br16 0.00016 -0.00083 0.00148
Br17 0.00297 0.00628 -0.00825
Br18 0.00058 -0.00170 0.00334
Pb1 0.00278 0.00032 0.06272
Pb2 0.00107 0.00115 -0.00730

Pb2 moved by 0.01500 0.00000 0.00000; energy -79890.577690
Li1 0.00180 -0.00125 -0.00101
Li2 -0.00208 -0.00180 -0.00107
Al1 0.00130 -0.00101 -0.00072
Al2 -0.01013 0.00088 -0.00787
Sc1 0.02979 0.01129 0.00706
Sc2 0.00179 0.00072 -0.00110
Br1 0.00007 -0.00003 0.00042
Br2 0.01058 -0.00975 -0.01115
Br3 -0.00005 -0.00017 0.00069
Br4 0.00196 0.00695 -0.00389
Br5 -0.00193 -0.00133 0.00078
Br6 -0.00075 0.00095 0.00094
Br7 -0.00028 0.00060 -0.00028
Br8 0.00345 0.00302 0.00952
Br9 0.00003 -0.00021 0.00010
Br10 0.00575 -0.01732 -0.00629
Br11 -0.00035 -0.00078 0.00026
Br12 0.00319 0.00149 0.00071
Br13 -0.00004 -0.00014 0.00131
Br14 0.00229 -0.00013 0.00307
Br15 0.00003 -0.00040 0.00126
Br16 -0.00132 0.00129 -0.00008
Br17 -0.00025 0.00065 -0.00009
Br18 0.00936 0.00649 0.00374
Pb1 -0.00055 -0.00011 -0.00119
Pb2 -0.05368 0.00008 0.00490

Pb2 moved by -0.01500 0.00000 0.00000; energy -79890.577692
Li1 -0.00108 0.00175 0.00074
Li2 0.00234 0.00202 0.00135
Al1 -0.00099 -0.00041 0.00196
Al2 0.00967 -0.00039 0.00728
Sc1 -0.02927 -0.01084 -0.00770
Sc2 -0.00162 -0.00025 0.00076
Br1 0.00003 0.00011 -0.00050
Br2 -0.00921 0.00979 0.01114
Br3 0.00020 -0.00015 -0.00003
Br4 -0.00128 -0.00743 0.00253
Br5 0.00053 0.00037 -0.00045
Br6 0.00069 0.00101 -0.00081
Br7 0.00035 -0.00053 -0.00046
Br8 -0.00342 -0.00368 -0.00927
Br9 0.00044 0.00026 -0.00028
Br10 -0.00673 0.01739 0.00637
Br11 0.00020 0.00018 0.00034
Br12 -0.00372 -0.00240 -0.00078
Br13 0.00006 -0.00008 -0.00111
Br14 -0.00194 0.00016 -0.00242
Br15 -0.00134 -0.00014 -0.00118
Br16 0.00141 0.00029 0.00044
Br17 0.00012 -0.00053 0.00023
Br18 -0.00931 -0.00676 -0.00315
Pb1 0.00067 0.00000 0.00072
Pb2 0.05318 0.00026 -0.00572

Pb2 moved by 0.00056 0.01499 0.00000; energy -79890.577720
Li1 0.00155 0.00350 -0.00042
Li2 -0.00202 -0.00154 -0.00385
Al1 -0.00024 -0.00056 0.00085
Al2 -0.00676 0.01704 -0.01371
Sc1 0.00837 -0.02114 -0.01049
Sc2 0.00043 -0.00001 -0.00204
Br1 0.00024 -0.00006 0.00015
Br2 -0.00655 0.00629 0.00426
Br3 0.00014 -0.00007 0.00094
Br4 0.00251 0.02317 -0.00600
Br5 -0.00146 0.00086 0.00160
Br6 -0.00008 0.00090 -0.00021
Br7 -0.00014 -0.00055 -0.00043
Br8 -0.00012 0.00665 0.00391
Br9 0.00049 0.00015 0.00007
Br10 -0.00533 0.01637 0.00435
Br11 -0.00021 -0.00040 0.00064
Br12 0.00010 -0.00349 0.00137
Br13 -0.00008 -0.00027 0.00144
Br14 0.00250 -0.00586 0.00353
Br15 -0.00053 -0.00161 0.00260
Br16 -0.00080 0.00147 0.00196
Br17 -0.00021 0.00045 0.00019
Br18 0.01034 0.00850 0.00681
Pb1 -0.00017 -0.00018 -0.00130
Pb2 -0.00197 -0.04961 0.00377

Pb2 moved by -0.00056 -0.01499 0.00000; energy -79890.577715
Li1 -0.00086 -0.00298 0.00014
Li2 0.00230 0.00180 0.00417
Al1 0.00053 -0.00084 0.00037
Al2 0.00630 -0.01652 0.01293
Sc1 -0.00800 0.02182 0.00949
Sc2 -0.00026 0.00049 0.00167
Br1 -0.00013 0.00014 -0.00021
Br2 0.00679 -0.00573 -0.00406
Br3 0.00002 -0.00025 -0.00026
Br4 -0.00225 -0.02468 0.00521
Br5 0.00007 -0.00185 -0.00126
Br6 0.00004 0.00107 0.00033
Br7 0.00021 0.00062 -0.00029
Br8 0.00005 -0.00738 -0.00397
Br9 -0.00001 -0.00011 -0.00024
Br10 0.00499 -0.01674 -0.00473
Br11 0.00006 -0.00020 -0.00003
Br12 -0.00056 0.00260 -0.00141
Br13 0.00010 0.00005 -0.00123
Br14 -0.00218 0.00586 -0.00295
Br15 -0.00079 0.00107 -0.00248
Br16 0.00090 0.00008 -0.00158
Br17 0.00007 -0.00034 -0.00005
Br18 -0.00991 -0.00816 -0.00627
Pb1 0.00030 0.00008 0.00078
Pb2 0.00222 0.05011 -0.00409

Pb2 moved by 0.00248 0.00149 0.01472; energy -79890.577601
Li1 0.00279 -0.00107 0.00190
Li2 -0.00147 -0.00394 0.00312
Al1 0.00050 -0.00166 0.00738
Al2 -0.01096 0.00327 -0.00409
Sc1 0.00813 -0.01222 -0.01356
Sc2 0.00064 -0.00094 0.00520
Br1 -0.00063 0.00135 -0.00273
Br2 0.00532 0.00169 0.01284
Br3 -0.00057 -0.00052 -0.00256
Br4 -0.00411 -0.00859 0.00956
Br5 -0.00076 0.00109 -0.00085
Br6 0.00045 0.00120 -0.00270
Br7 -0.00007 -0.00047 -0.00367
Br8 0.00759 0.01000 0.03544
Br9 -0.00030 0.00114 -0.00239
Br10 -0.01267 0.00868 0.01108
Br11 0.00088 -0.00057 -0.00129
Br12 0.00174 0.00027 0.00177
Br13 -0.00050 0.00019 -0.00209
Br14 0.00329 -0.00155 0.00652
Br15 0.00133 -0.00094 -0.00061
Br16 -0.00098 0.00263 -0.00098
Br17 0.00047 0.00134 -0.00237
Br18 0.00432 0.00233 0.00440
Pb1 -0.00053 -0.00141 0.00710
Pb2 -0.00389 -0.00129 -0.06642

Pb2 moved by -0.00248 -0.00149 -0.01472; energy -79890.577608
Li1 -0.00212 0.00158 -0.00217
Li2 0.00172 0.00412 -0.00281
Al1 -0.00021 0.00026 -0.00616
Al2 0.01072 -0.00288 0.00366
Sc1 -0.00752 0.01271 0.01243
Sc2 -0.00047 0.00142 -0.00560
Br1 0.00074 -0.00127 0.00266
Br2 -0.00542 -0.00099 -0.01257
Br3 0.00073 0.00020 0.00325
Br4 0.00483 0.00822 -0.01112
Br5 -0.00063 -0.00206 0.00123
Br6 -0.00049 0.00077 0.00282
Br7 0.00014 0.00054 0.00296
Br8 -0.00660 -0.01034 -0.03313
Br9 0.00078 -0.00110 0.00223
Br10 0.01232 -0.00903 -0.01162
Br11 -0.00103 -0.00004 0.00190
Br12 -0.00231 -0.00113 -0.00192
Br13 0.00053 -0.00041 0.00231
Br14 -0.00308 0.00150 -0.00615
Br15 -0.00266 0.00041 0.00068
Br16 0.00105 -0.00105 0.00138
Br17 -0.00061 -0.00122 0.00251
Br18 -0.00449 -0.00290 -0.00388
Pb1 0.00066 0.00130 -0.00762
Pb2 0.00341 0.00137 0.06473
```

The force constants are Φ(iα, jβ) = −ΔF(jβ)/Δu(iα), with the forces at rest taken off. In the first cell the force on Li1 changes by -0.02037 eV/Å along its shift, so its spring that way is 0.02037/0.015 = 1.358 eV/Å² from this one sense. The two senses are averaged, and symmetry supplies the other atoms.

An exact Φ is symmetric, and each row sums to zero over the atoms, since moving the whole crystal costs nothing. The raw one is asymmetric by 0.00029 eV/Å² in root mean square and 0.0035 at most, and its sums miss zero by up to 0.00032. Both faults were taken out. That repair, weighted by the masses and applied to a mode's eigenvector, measures the mode's noise, which is taken as no less than the root-mean-square asymmetry divided by the mode's mean mass, weighted by the squared displacements. For the lowest mode its size is 1.09e-05 eV/Å²/amu, which is worth 521.47 × √1.09e-05 = 1.7 cm⁻¹. A mode whose frequency is under its own noise can't be told from zero.

Each site's own block of Φ gives the springs that hold it when all other atoms stand still, and the frequencies at which it would rattle alone:

| Site | Atoms | Principal springs (eV/Å²) | Lone frequencies (cm⁻¹) |
| --- | --- | --- | --- |
| Li1 | 1 | 0.94 1.37 1.80 | 191 232 265 |
| Li2 | 1 | 0.74 1.10 2.14 | 171 208 290 |
| Al1 | 1 | 11.60 12.96 14.68 | 342 361 385 |
| Al2 | 1 | 11.80 13.68 13.84 | 345 371 373 |
| Sc1 | 1 | 7.52 8.12 9.24 | 213 222 236 |
| Sc2 | 1 | 7.67 8.21 9.31 | 215 223 237 |
| Br1 | 1 | 1.03 3.14 10.89 | 59 103 192 |
| Br2 | 1 | 1.20 3.17 6.37 | 64 104 147 |
| Br3 | 1 | 1.14 3.18 6.81 | 62 104 152 |
| Br4 | 1 | 2.61 3.73 5.49 | 94 113 137 |
| Br5 | 1 | 2.37 4.89 5.52 | 90 129 137 |
| Br6 | 1 | 1.21 2.60 11.18 | 64 94 195 |
| Br7 | 1 | 1.48 2.67 9.72 | 71 95 182 |
| Br8 | 1 | 1.94 3.97 5.67 | 81 116 139 |
| Br9 | 1 | 1.06 2.06 11.13 | 60 84 195 |
| Br10 | 1 | 1.43 3.73 6.62 | 70 113 150 |
| Br11 | 1 | 1.47 3.70 6.75 | 71 112 152 |
| Br12 | 1 | 1.18 2.13 10.28 | 63 85 187 |
| Br13 | 1 | 2.10 3.61 5.68 | 85 111 139 |
| Br14 | 1 | 1.21 2.20 10.31 | 64 86 187 |
| Br15 | 1 | 1.31 2.31 11.19 | 67 89 195 |
| Br16 | 1 | 2.36 4.93 5.46 | 90 130 136 |
| Br17 | 1 | 2.73 3.39 5.44 | 96 107 136 |
| Br18 | 1 | 1.15 2.92 11.02 | 63 100 194 |
| Pb1 | 1 | 3.18 3.42 4.58 | 65 67 78 |
| Pb2 | 1 | 3.26 3.47 4.70 | 65 68 79 |

### The modes

Dividing Φ by the square roots of the two masses gives the dynamical matrix, whose eigenvalues are the squared frequencies. Three are the crystal's rigid translations, which leaves 75 optical modes. The matrix was first split by the point group's representations, so that each mode has a label however close two frequencies lie. By symmetry the optical modes are 75A, allowed in both Raman and infrared spectra.

For the highest mode the eigenvalue is 0.6525 eV/Å²/amu, and 521.47 × √0.6525 = 421.2 cm⁻¹. These are transverse frequencies, without the field of a long polar wave. The number of atoms that take part is the inverse of the sum of the squares of their shares of the kinetic energy.

| Mode | cm⁻¹ | THz | Symmetry | Allowed in | Atoms taking part | Kinetic energy and motion |
| --- | --- | --- | --- | --- | --- | --- |
| 1 | 21.2 | 0.64 | A | Raman and infrared | 11.7 | Br 78%, Pb 16% |
| 2 | 22.6 | 0.68 | A | Raman and infrared | 13.3 | Br 72%, Pb 23% |
| 3 | 25.7 | 0.77 | A | Raman and infrared | 13.5 | Br 68%, Pb 27% |
| 4 | 27.9 | 0.84 | A | Raman and infrared | 11.3 | Br 90% |
| 5 | 29.6 | 0.89 | A | Raman and infrared | 8.1 | Br 89%; turns AlBr₄ groups |
| 6 | 33.6 | 1.01 | A | Raman and infrared | 10.0 | Br 90% |
| 7 | 36.0 | 1.08 | A | Raman and infrared | 11.5 | Br 74%, Pb 21% |
| 8 | 38.7 | 1.16 | A | Raman and infrared | 7.8 | Br 79%, Pb 17% |
| 9 | 43.3 | 1.30 | A | Raman and infrared | 11.6 | Br 65%, Pb 31% |
| 10 | 45.6 | 1.37 | A | Raman and infrared | 12.0 | Br 65%, Pb 31% |
| 11 | 48.0 | 1.44 | A | Raman and infrared | 12.9 | Br 82% |
| 12 | 49.0 | 1.47 | A | Raman and infrared | 8.7 | Br 69%, Pb 28% |
| 13 | 50.0 | 1.50 | A | Raman and infrared | 6.4 | Br 88% |
| 14 | 52.7 | 1.58 | A | Raman and infrared | 7.0 | Br 71%, Pb 28% |
| 15 | 57.7 | 1.73 | A | Raman and infrared | 9.0 | Br 56%, Pb 38% |
| 16 | 60.4 | 1.81 | A | Raman and infrared | 12.3 | Br 80% |
| 17 | 63.7 | 1.91 | A | Raman and infrared | 20.1 | Br 71%, Pb 15% |
| 18 | 66.3 | 1.99 | A | Raman and infrared | 14.1 | Br 76%, Pb 21% |
| 19 | 67.1 | 2.01 | A | Raman and infrared | 14.1 | Br 69%, Pb 27% |
| 20 | 68.7 | 2.06 | A | Raman and infrared | 14.9 | Br 81%, Pb 16% |
| 21 | 70.3 | 2.11 | A | Raman and infrared | 12.8 | Br 81% |
| 22 | 72.9 | 2.19 | A | Raman and infrared | 9.9 | Br 93% |
| 23 | 74.1 | 2.22 | A | Raman and infrared | 7.4 | Br 87% |
| 24 | 75.0 | 2.25 | A | Raman and infrared | 14.3 | Br 89% |
| 25 | 77.2 | 2.31 | A | Raman and infrared | 9.6 | Br 91% |
| 26 | 78.6 | 2.36 | A | Raman and infrared | 15.2 | Br 91% |
| 27 | 79.3 | 2.38 | A | Raman and infrared | 9.6 | Br 87% |
| 28 | 85.6 | 2.57 | A | Raman and infrared | 8.3 | Br 91%; bends AlBr₄ groups |
| 29 | 89.4 | 2.68 | A | Raman and infrared | 7.5 | Br 88%; bends AlBr₄ groups |
| 30 | 96.7 | 2.90 | A | Raman and infrared | 11.7 | Br 84% |
| 31 | 97.9 | 2.94 | A | Raman and infrared | 13.3 | Br 89% |
| 32 | 99.4 | 2.98 | A | Raman and infrared | 10.8 | Br 84% |
| 33 | 100.5 | 3.01 | A | Raman and infrared | 7.2 | Br 93%; bends AlBr₄ groups |
| 34 | 102.0 | 3.06 | A | Raman and infrared | 10.9 | Br 86% |
| 35 | 103.9 | 3.12 | A | Raman and infrared | 10.0 | Br 92% |
| 36 | 105.0 | 3.15 | A | Raman and infrared | 9.6 | Br 90%; bends AlBr₄ groups |
| 37 | 105.6 | 3.17 | A | Raman and infrared | 9.6 | Br 88%; bends AlBr₄ groups |
| 38 | 108.4 | 3.25 | A | Raman and infrared | 10.1 | Br 95% |
| 39 | 109.6 | 3.29 | A | Raman and infrared | 9.2 | Br 90% |
| 40 | 111.4 | 3.34 | A | Raman and infrared | 12.0 | Br 87% |
| 41 | 113.4 | 3.40 | A | Raman and infrared | 10.5 | Br 90% |
| 42 | 114.8 | 3.44 | A | Raman and infrared | 5.2 | Br 94%; bends AlBr₄ groups |
| 43 | 117.5 | 3.52 | A | Raman and infrared | 10.9 | Br 92% |
| 44 | 119.4 | 3.58 | A | Raman and infrared | 9.8 | Br 95% |
| 45 | 121.3 | 3.64 | A | Raman and infrared | 11.9 | Br 91% |
| 46 | 122.3 | 3.67 | A | Raman and infrared | 10.8 | Br 95%; bends AlBr₄ groups |
| 47 | 126.9 | 3.80 | A | Raman and infrared | 7.2 | Br 95% |
| 48 | 129.2 | 3.87 | A | Raman and infrared | 5.5 | Br 93% |
| 49 | 131.4 | 3.94 | A | Raman and infrared | 12.1 | Br 95% |
| 50 | 134.4 | 4.03 | A | Raman and infrared | 10.1 | Br 92% |
| 51 | 136.5 | 4.09 | A | Raman and infrared | 9.6 | Br 92% |
| 52 | 137.0 | 4.11 | A | Raman and infrared | 12.5 | Br 97% |
| 53 | 141.3 | 4.23 | A | Raman and infrared | 7.0 | Br 86% |
| 54 | 162.3 | 4.87 | A | Raman and infrared | 4.5 | Br 51%, Li 41% |
| 55 | 165.4 | 4.96 | A | Raman and infrared | 9.1 | Br 95% |
| 56 | 170.4 | 5.11 | A | Raman and infrared | 7.9 | Br 72%, Li 24% |
| 57 | 189.5 | 5.68 | A | Raman and infrared | 1.7 | Li 80% |
| 58 | 198.5 | 5.95 | A | Raman and infrared | 2.0 | Li 75%, Br 15% |
| 59 | 207.8 | 6.23 | A | Raman and infrared | 7.0 | Br 100%; stretches Al–Br symmetrically |
| 60 | 208.1 | 6.24 | A | Raman and infrared | 7.1 | Br 99%; stretches Al–Br symmetrically |
| 61 | 227.4 | 6.82 | A | Raman and infrared | 1.7 | Li 77% |
| 62 | 231.3 | 6.93 | A | Raman and infrared | 4.2 | Sc 66%, Br 21%; stretches Sc–Br |
| 63 | 238.6 | 7.15 | A | Raman and infrared | 4.0 | Sc 62%, Br 20%, Li 17%; stretches Sc–Br |
| 64 | 241.2 | 7.23 | A | Raman and infrared | 3.7 | Sc 70%, Br 24%; stretches Sc–Br |
| 65 | 243.9 | 7.31 | A | Raman and infrared | 5.0 | Sc 57%, Li 24%, Br 17%; stretches Sc–Br |
| 66 | 263.1 | 7.89 | A | Raman and infrared | 1.7 | Li 80% |
| 67 | 275.5 | 8.26 | A | Raman and infrared | 3.1 | Sc 80%, Br 19%; stretches Sc–Br |
| 68 | 281.0 | 8.42 | A | Raman and infrared | 4.0 | Sc 66%, Li 18%; stretches Sc–Br |
| 69 | 304.6 | 9.13 | A | Raman and infrared | 1.6 | Li 79% |
| 70 | 376.8 | 11.30 | A | Raman and infrared | 2.8 | Al 80%, Br 18%; stretches Al–Br out of phase |
| 71 | 385.5 | 11.56 | A | Raman and infrared | 2.9 | Al 79%, Br 17%; stretches Al–Br out of phase |
| 72 | 398.5 | 11.95 | A | Raman and infrared | 1.8 | Al 81%, Br 18%; stretches Al–Br out of phase |
| 73 | 408.1 | 12.23 | A | Raman and infrared | 1.9 | Al 82%, Br 17%; stretches Al–Br out of phase |
| 74 | 413.0 | 12.38 | A | Raman and infrared | 1.7 | Al 80%, Br 16%; stretches Al–Br out of phase |
| 75 | 421.2 | 12.63 | A | Raman and infrared | 1.8 | Al 82%, Br 15%; stretches Al–Br out of phase |

The eigenvectors of the lowest and highest modes follow, weighted by mass and of unit length, with one partner of any degenerate set:

| Atom | 21 cm⁻¹ (A) | 23 cm⁻¹ (A) | 26 cm⁻¹ (A) | 413 cm⁻¹ (A) | 421 cm⁻¹ (A) |
| --- | --- | --- | --- | --- | --- |
| Li1 | 0.105 0.025 0.025 | 0.081 0.037 0.032 | -0.002 -0.075 -0.042 | -0.165 -0.042 -0.064 | -0.060 0.125 -0.070 |
| Li2 | -0.026 -0.004 -0.001 | -0.025 0.004 0.001 | -0.004 0.002 0.001 | 0.009 -0.002 0.045 | -0.002 0.001 -0.022 |
| Al1 | 0.046 0.072 0.020 | 0.087 -0.077 -0.051 | -0.072 -0.035 0.028 | -0.016 0.062 -0.224 | -0.381 -0.387 0.670 |
| Al2 | 0.141 -0.100 -0.030 | 0.102 0.032 0.038 | 0.066 0.010 -0.035 | 0.712 -0.275 -0.408 | 0.131 0.094 -0.226 |
| Sc1 | -0.039 -0.051 -0.013 | -0.076 0.064 0.021 | 0.099 0.070 0.025 | -0.006 -0.006 0.036 | -0.006 0.000 -0.031 |
| Sc2 | -0.085 0.044 0.018 | -0.046 -0.040 -0.015 | -0.103 -0.007 -0.015 | 0.000 -0.001 0.037 | 0.008 0.006 -0.006 |
| Br1 | -0.062 0.138 0.134 | 0.066 -0.202 -0.057 | -0.274 -0.013 0.158 | 0.043 -0.007 0.059 | -0.075 0.023 -0.122 |
| Br2 | -0.044 -0.156 -0.004 | -0.086 0.212 0.005 | 0.182 0.107 0.025 | -0.002 -0.002 -0.010 | 0.000 0.004 0.016 |
| Br3 | -0.112 0.164 0.010 | -0.062 -0.187 0.001 | -0.164 -0.040 -0.003 | -0.002 -0.002 -0.015 | 0.003 -0.002 -0.004 |
| Br4 | -0.049 -0.091 0.015 | -0.105 0.119 -0.021 | 0.127 0.077 0.018 | 0.002 -0.003 -0.008 | 0.000 0.001 0.004 |
| Br5 | -0.096 0.035 -0.023 | -0.072 -0.027 0.038 | -0.019 -0.003 0.079 | -0.001 0.002 -0.013 | 0.002 -0.001 0.008 |
| Br6 | 0.204 0.065 0.126 | 0.224 0.064 -0.062 | 0.009 -0.219 0.157 | -0.027 0.008 0.057 | 0.155 -0.037 -0.214 |
| Br7 | 0.139 0.137 -0.051 | 0.076 -0.149 0.000 | -0.026 -0.036 -0.094 | 0.012 -0.015 0.008 | -0.016 0.065 -0.024 |
| Br8 | -0.048 -0.047 -0.046 | -0.101 0.064 0.080 | 0.136 0.106 0.003 | -0.003 -0.001 -0.011 | 0.001 0.000 0.005 |
| Br9 | 0.065 0.137 -0.062 | 0.185 -0.180 -0.221 | -0.184 0.012 -0.003 | -0.006 -0.007 0.008 | 0.162 0.119 -0.009 |
| Br10 | -0.039 -0.082 -0.082 | -0.097 0.117 0.119 | 0.186 0.064 0.064 | 0.005 0.004 -0.006 | -0.003 0.002 0.003 |
| Br11 | -0.128 0.087 0.078 | -0.061 -0.077 -0.131 | -0.160 -0.003 -0.050 | 0.002 0.001 -0.004 | 0.000 -0.006 0.002 |
| Br12 | 0.299 -0.234 -0.203 | 0.244 -0.045 -0.059 | 0.058 0.073 0.086 | -0.119 -0.072 0.004 | -0.040 -0.038 0.004 |
| Br13 | -0.117 0.033 0.067 | -0.063 -0.032 -0.063 | -0.148 -0.039 -0.019 | 0.001 0.000 -0.006 | 0.000 -0.001 0.002 |
| Br14 | 0.086 -0.210 0.007 | 0.066 0.014 0.013 | 0.252 0.044 -0.084 | -0.063 0.152 -0.006 | 0.004 -0.020 0.010 |
| Br15 | 0.354 0.056 -0.011 | 0.283 0.080 0.153 | -0.010 -0.227 -0.108 | -0.174 0.074 0.254 | -0.055 0.014 0.075 |
| Br16 | -0.069 -0.039 0.023 | -0.098 0.069 -0.029 | 0.022 0.078 -0.055 | 0.000 0.003 -0.011 | 0.000 -0.002 0.005 |
| Br17 | -0.115 0.093 -0.037 | -0.060 -0.088 0.027 | -0.143 -0.031 -0.005 | 0.002 0.000 -0.008 | -0.003 -0.002 0.004 |
| Br18 | 0.119 -0.194 0.004 | 0.027 0.130 0.167 | 0.208 0.055 -0.100 | -0.024 0.004 -0.007 | 0.025 -0.012 0.049 |
| Pb1 | -0.198 0.263 0.091 | -0.073 -0.251 -0.099 | -0.360 -0.116 -0.063 | -0.006 -0.006 0.005 | -0.001 0.022 -0.004 |
| Pb2 | -0.067 -0.187 -0.060 | -0.177 0.321 0.120 | 0.333 0.105 0.024 | 0.007 0.008 0.014 | 0.002 -0.008 -0.006 |

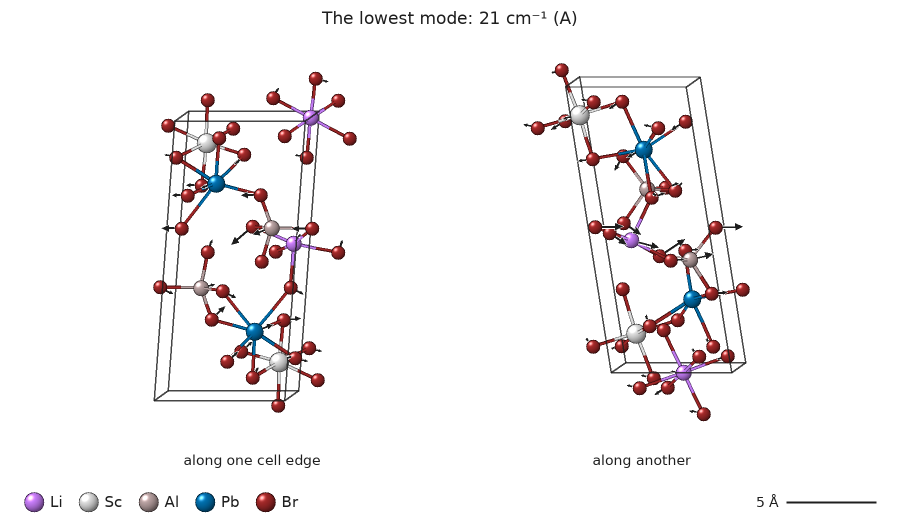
The lowest mode of polymorph F1 of LiScAlPbBr9, at 21 cm⁻¹ (A). Its kinetic energy and motion: Br 78%, Pb 16%. The arrows give the atoms' displacements, much enlarged and seen along two edges of the cell. Those under 15% of the largest are left out.

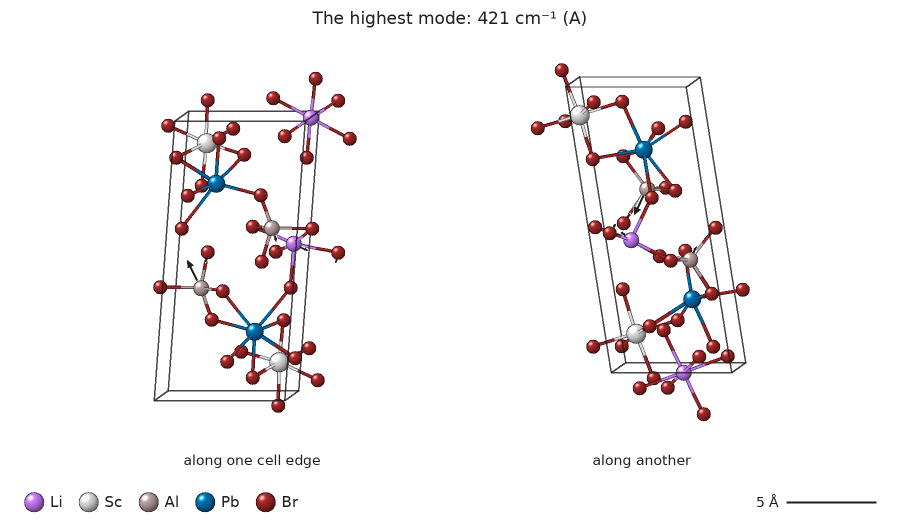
The highest mode of polymorph F1 of LiScAlPbBr9, at 421 cm⁻¹ (A). Its kinetic energy and motion: Al 82%, Br 15%; stretches Al–Br out of phase. The arrows give the atoms' displacements, much enlarged and seen along two edges of the cell. Those under 15% of the largest are left out.

### Convergence and error bars

To test the settings, a mode was frozen in, by 0.03 Å for the atom that moves most, in both senses. The table has its normal coordinate Q in Å √amu, and the returned forces projected on it, in eV/(Å √amu). The frequency is 521.47 times the root of (F₋ − F₊)/2Q.

| Mode | k-mesh | Cutoff (eV) | Q | F₊ | F₋ | cm⁻¹ |
| --- | --- | --- | --- | --- | --- | --- |
| 244 cm⁻¹ (A) | 4×3×2 | 500 | 0.22629 | -0.049533 | 0.049507 | 243.94 |
| 244 cm⁻¹ (A) | 5×5×2 | 500 | 0.22629 | -0.049533 | 0.049509 | 243.95 |
| 244 cm⁻¹ (A) | 4×3×2 | 650 | 0.22629 | -0.049533 | 0.049500 | 243.94 |
| 421 cm⁻¹ (A) | 4×3×2 | 500 | 0.18081 | -0.119805 | 0.116281 | 421.35 |
| 421 cm⁻¹ (A) | 5×5×2 | 500 | 0.18081 | -0.119812 | 0.116275 | 421.35 |
| 421 cm⁻¹ (A) | 4×3×2 | 650 | 0.18081 | -0.119775 | 0.116278 | 421.32 |

So the mode at 244 cm⁻¹ (A) moves by 0.00 for the finer mesh, 0.01 for the higher cutoff, 0.05 for freezing the mode in place of single atoms and 0.02 for the noise in the force constants, which add in quadrature to ±0.1 cm⁻¹.

So the mode at 421 cm⁻¹ (A) moves by 0.00 for the finer mesh, 0.03 for the higher cutoff, 0.12 for freezing the mode in place of single atoms and 0.02 for the noise in the force constants, which add in quadrature to ±0.2 cm⁻¹.

The error bars are numerical, and rounded up. They leave out the functional's own error, which is usually the larger, and all effects of temperature.

### Against the learned potential

The search for structures calculated the same modes in its learned interatomic potential, which is neither PET-MAD nor PET-OMat, and returned the frequencies in the last column.

| Place | DFT (cm⁻¹) | Potential (cm⁻¹) |
| --- | --- | --- |
| 1 | 21 | 19 |
| 2 | 23 | 22 |
| 3 | 26 | 24 |
| 4 | 28 | 28 |
| 5 | 30 | 28 |
| 6 | 34 | 32 |
| 7 | 36 | 35 |
| 8 | 39 | 37 |
| 9 | 43 | 42 |
| 10 | 46 | 45 |
| 11 | 48 | 46 |
| 12 | 49 | 48 |
| 13 | 50 | 49 |
| 14 | 53 | 52 |
| 15 | 58 | 58 |
| 16 | 60 | 60 |
| 17 | 64 | 63 |
| 18 | 66 | 65 |
| 19 | 67 | 67 |
| 20 | 69 | 68 |
| 21 | 70 | 69 |
| 22 | 73 | 72 |
| 23 | 74 | 73 |
| 24 | 75 | 74 |
| 25 | 77 | 76 |
| 26 | 79 | 78 |
| 27 | 79 | 79 |
| 28 | 86 | 85 |
| 29 | 89 | 89 |
| 30 | 97 | 97 |
| 31 | 98 | 98 |
| 32 | 99 | 100 |
| 33 | 100 | 101 |
| 34 | 102 | 103 |
| 35 | 104 | 105 |
| 36 | 105 | 106 |
| 37 | 106 | 106 |
| 38 | 108 | 110 |
| 39 | 110 | 110 |
| 40 | 111 | 112 |
| 41 | 113 | 114 |
| 42 | 115 | 116 |
| 43 | 117 | 118 |
| 44 | 119 | 121 |
| 45 | 121 | 122 |
| 46 | 122 | 124 |
| 47 | 127 | 130 |
| 48 | 129 | 132 |
| 49 | 131 | 134 |
| 50 | 134 | 137 |
| 51 | 137 | 139 |
| 52 | 137 | 140 |
| 53 | 141 | 145 |
| 54 | 162 | 165 |
| 55 | 165 | 169 |
| 56 | 170 | 173 |
| 57 | 190 | 195 |
| 58 | 198 | 198 |
| 59 | 208 | 212 |
| 60 | 208 | 212 |
| 61 | 227 | 234 |
| 62 | 231 | 242 |
| 63 | 239 | 248 |
| 64 | 241 | 252 |
| 65 | 244 | 253 |
| 66 | 263 | 270 |
| 67 | 275 | 288 |
| 68 | 281 | 291 |
| 69 | 305 | 315 |
| 70 | 377 | 387 |
| 71 | 385 | 396 |
| 72 | 399 | 406 |
| 73 | 408 | 417 |
| 74 | 413 | 423 |
| 75 | 421 | 432 |

Paired in order of frequency, the learned potential's 75 optical modes differ from DFT's by 5 cm⁻¹ in root mean square, and by 12 at most. Above 100 cm⁻¹ the potential is 2.0% higher at the median. Its lowest is 19 cm⁻¹ and its highest 432. Each method is on its own relaxed cell.

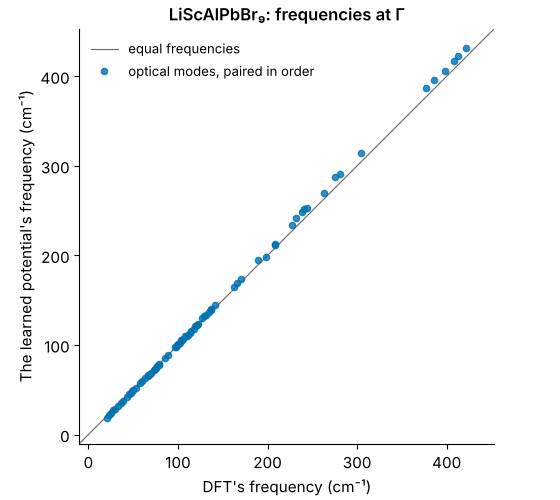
The optical frequencies at Γ of polymorph F1 of LiScAlPbBr9, in the learned potential against DFT, paired in order of frequency and not by symmetry. An imaginary frequency is drawn as negative.


```
Our DFT code, r²SCAN+rVV10, a relaxation of the cell and the atoms: 26 atoms (P1 at rest), 4×3×2 k-points, 500 eV, 9 s on one NVIDIA H100 GPU
Our DFT code, r²SCAN+rVV10, the forces and stress at rest: 26 atoms (P1 at rest), 4×3×2 k-points, 500 eV, 6 s on one NVIDIA H100 GPU
Our DFT code, r²SCAN+rVV10, the forces of a displaced cell: 26 atoms (P1 at rest), 4×3×2 k-points, 500 eV, 5 s (median of 156 runs) on one NVIDIA H100 GPU
Our DFT code, r²SCAN+rVV10, the forces of a frozen mode: 26 atoms (P1 at rest), 4×3×2 k-points, 500 eV, 5 s (median of 4 runs) on one NVIDIA H100 GPU
Our DFT code, r²SCAN+rVV10, the forces of a frozen mode: 26 atoms (P1 at rest), 5×5×2 k-points, 500 eV, 6 s (median of 4 runs) on one NVIDIA H100 GPU
Our DFT code, r²SCAN+rVV10, the forces of a frozen mode: 26 atoms (P1 at rest), 4×3×2 k-points, 650 eV, 6 s (median of 4 runs) on one NVIDIA H100 GPU
```

### Limits

Only Γ was calculated, so these modes say nothing of distortions that enlarge the cell. They are harmonic, at 0 K.

## The vibrations under pressure: polymorph F1 of LiScAlPbBr9

The state of this polymorph that was run is F1-1.

The modes are from r²SCAN+rVV10, in our DFT code.

Pressure shortens bonds and usually raises their frequencies, and a mode that falls instead may point to a coming distortion. The elastic constants and the atoms' shifts under strain, from strained cells, gave the cell and the atoms for a small pressure of each sign. Each of those cells then had its force constants calculated as the relaxed one had, by displacements of 0.015 Å in r²SCAN+rVV10, in our DFT code.

### The squeezed cell

Its vectors, as rows in Å, are:

```
 6.7850  -0.0006   0.0052
 0.2732   7.3564  -0.0122
 2.6883   1.5835  15.8813
```

It returned this stress in GPa, positive in tension:

```
-0.1541   0.0001   0.0002
 0.0001  -0.1556  -0.0008
 0.0002  -0.0008  -0.1550
```

So its pressure is +0.1549 GPa from the relaxed cell's 0.0000, at a volume -1.20% from it. The largest force left on an atom is 1.6 meV/Å. Its displaced cells returned these forces in eV/Å, with the shifts in Å:

```
at rest
Li1 0.00006 0.00017 0.00007
Li2 0.00011 0.00010 0.00016
Al1 0.00019 -0.00047 0.00052
Al2 -0.00024 -0.00025 -0.00014
Sc1 0.00027 0.00026 -0.00045
Sc2 0.00011 0.00024 -0.00014
Br1 0.00030 0.00035 0.00032
Br2 0.00007 0.00048 0.00110
Br3 0.00003 -0.00033 -0.00080
Br4 0.00043 0.00029 -0.00080
Br5 -0.00091 -0.00106 -0.00022
Br6 0.00035 0.00047 -0.00083
Br7 -0.00011 0.00089 0.00009
Br8 0.00001 -0.00077 -0.00040
Br9 -0.00029 -0.00050 -0.00029
Br10 -0.00012 -0.00122 -0.00050
Br11 -0.00001 0.00066 0.00058
Br12 0.00052 0.00034 -0.00009
Br13 -0.00007 0.00034 0.00042
Br14 0.00041 -0.00062 0.00018
Br15 -0.00070 0.00034 0.00137
Br16 0.00024 0.00134 0.00049
Br17 -0.00001 -0.00046 0.00006
Br18 -0.00073 -0.00046 -0.00053
Pb1 -0.00014 -0.00046 -0.00089
Pb2 0.00025 0.00032 0.00074

Li1 moved by 0.01500 0.00000 0.00001
Li1 -0.02067 0.00225 0.00034
Li2 0.00011 0.00005 0.00026
Al1 -0.00429 0.00373 0.00289
Al2 0.01476 -0.00529 -0.00505
Sc1 -0.00008 0.00000 -0.00072
Sc2 0.00036 0.00023 0.00037
Br1 0.00065 0.00021 -0.00036
Br2 -0.00020 0.00070 0.00162
Br3 0.00004 -0.00040 -0.00122
Br4 0.00054 0.00023 -0.00097
Br5 -0.00089 -0.00100 -0.00034
Br6 0.00494 -0.00437 -0.00216
Br7 0.00421 -0.00056 -0.00416
Br8 -0.00047 -0.00073 -0.00092
Br9 0.00020 -0.00075 -0.00046
Br10 0.00023 -0.00107 -0.00071
Br11 -0.00012 0.00064 0.00056
Br12 -0.00031 -0.00128 0.00045
Br13 0.00007 0.00033 0.00045
Br14 -0.00217 0.00049 -0.00099
Br15 0.00412 0.00641 0.00806
Br16 0.00022 0.00140 0.00042
Br17 -0.00007 -0.00028 0.00017
Br18 -0.00220 -0.00089 0.00071
Pb1 -0.00074 -0.00156 -0.00115
Pb2 0.00174 0.00152 0.00295

Li1 moved by -0.01500 0.00000 -0.00001
Li1 0.02121 -0.00143 0.00002
Li2 0.00011 0.00014 0.00008
Al1 0.00465 -0.00470 -0.00181
Al2 -0.01523 0.00468 0.00484
Sc1 0.00061 0.00051 -0.00017
Sc2 -0.00013 0.00025 -0.00064
Br1 -0.00006 0.00049 0.00100
Br2 0.00034 0.00027 0.00058
Br3 0.00001 -0.00026 -0.00037
Br4 0.00032 0.00035 -0.00064
Br5 -0.00093 -0.00112 -0.00010
Br6 -0.00422 0.00538 0.00048
Br7 -0.00441 0.00233 0.00418
Br8 0.00049 -0.00081 0.00011
Br9 -0.00078 -0.00024 -0.00012
Br10 -0.00046 -0.00136 -0.00030
Br11 0.00010 0.00069 0.00060
Br12 0.00141 0.00190 -0.00058
Br13 -0.00021 0.00036 0.00039
Br14 0.00312 -0.00167 0.00136
Br15 -0.00618 -0.00615 -0.00553
Br16 0.00025 0.00128 0.00055
Br17 0.00004 -0.00063 -0.00005
Br18 0.00075 -0.00001 -0.00178
Pb1 0.00045 0.00063 -0.00062
Pb2 -0.00124 -0.00087 -0.00146

Li1 moved by 0.00056 0.01499 -0.00002
Li1 0.00133 -0.02380 0.00572
Li2 0.00014 0.00017 -0.00006
Al1 0.00571 -0.00105 -0.00897
Al2 -0.00245 -0.01026 -0.00371
Sc1 0.00091 0.00082 0.00013
Sc2 0.00017 0.00044 -0.00048
Br1 -0.00003 0.00022 0.00176
Br2 0.00049 -0.00014 -0.00014
Br3 0.00008 -0.00040 -0.00082
Br4 -0.00002 -0.00005 -0.00052
Br5 -0.00093 -0.00115 -0.00009
Br6 -0.00608 0.01303 -0.00052
Br7 -0.00154 0.00474 0.00165
Br8 0.00042 -0.00097 -0.00010
Br9 -0.00145 -0.00102 0.00047
Br10 -0.00020 -0.00187 -0.00035
Br11 -0.00012 0.00056 0.00071
Br12 0.00132 0.00647 -0.00029
Br13 0.00005 0.00024 0.00070
Br14 -0.00062 0.00362 -0.00023
Br15 0.00453 0.00595 0.00555
Br16 0.00027 0.00132 0.00065
Br17 -0.00014 -0.00056 0.00025
Br18 -0.00034 -0.00011 0.00076
Pb1 -0.00025 0.00009 -0.00145
Pb2 -0.00124 0.00372 -0.00061

Li1 moved by -0.00056 -0.01499 0.00002
Li1 -0.00081 0.02356 -0.00545
Li2 0.00008 0.00003 0.00039
Al1 -0.00531 0.00009 0.00993
Al2 0.00199 0.00979 0.00339
Sc1 -0.00037 -0.00031 -0.00102
Sc2 0.00006 0.00005 0.00021
Br1 0.00062 0.00047 -0.00110
Br2 -0.00034 0.00111 0.00233
Br3 -0.00002 -0.00027 -0.00078
Br4 0.00088 0.00063 -0.00109
Br5 -0.00089 -0.00097 -0.00035
Br6 0.00640 -0.01117 -0.00140
Br7 0.00126 -0.00292 -0.00139
Br8 -0.00040 -0.00057 -0.00071
Br9 0.00087 0.00003 -0.00104
Br10 -0.00004 -0.00056 -0.00066
Br11 0.00010 0.00076 0.00045
Br12 -0.00008 -0.00616 0.00031
Br13 -0.00019 0.00045 0.00014
Br14 0.00146 -0.00481 0.00059
Br15 -0.00618 -0.00533 -0.00288
Br16 0.00021 0.00136 0.00032
Br17 0.00011 -0.00036 -0.00013
Br18 -0.00113 -0.00080 -0.00182
Pb1 -0.00003 -0.00100 -0.00033
Pb2 0.00174 -0.00309 0.00208

Li1 moved by 0.00249 0.00147 0.01472
Li1 -0.00323 0.00367 -0.01629
Li2 0.00018 -0.00020 0.00148
Al1 0.00176 -0.00926 0.00176
Al2 0.00593 -0.00412 -0.00746
Sc1 0.00068 -0.00039 0.00390
Sc2 0.00007 -0.00027 0.00345
Br1 -0.00022 0.00122 -0.00011
Br2 0.00035 -0.00036 -0.00130
Br3 -0.00013 -0.00058 -0.00237
Br4 0.00066 0.00049 -0.00178
Br5 -0.00104 -0.00058 -0.00191
Br6 -0.00032 0.00037 0.00226
Br7 -0.00442 0.00307 0.00654
Br8 -0.00007 -0.00074 -0.00172
Br9 -0.00012 0.00055 -0.00023
Br10 0.00034 -0.00119 -0.00128
Br11 0.00061 0.00070 -0.00022
Br12 -0.00071 -0.00193 0.00217
Br13 -0.00037 0.00050 -0.00103
Br14 -0.00139 0.00056 0.00101
Br15 0.00205 0.00549 0.00897
Br16 0.00018 0.00184 -0.00115
Br17 0.00033 -0.00037 -0.00119
Br18 -0.00039 0.00016 0.00045
Pb1 -0.00016 0.00075 0.00292
Pb2 -0.00058 0.00060 0.00312

Li1 moved by -0.00249 -0.00147 -0.01472
Li1 0.00301 -0.00318 0.01698
Li2 0.00004 0.00040 -0.00115
Al1 -0.00140 0.00841 -0.00069
Al2 -0.00640 0.00361 0.00711
Sc1 -0.00015 0.00090 -0.00477
Sc2 0.00016 0.00076 -0.00372
Br1 0.00081 -0.00053 0.00075
Br2 -0.00019 0.00131 0.00347
Br3 0.00019 -0.00009 0.00078
Br4 0.00020 0.00009 0.00017
Br5 -0.00078 -0.00154 0.00147
Br6 0.00106 0.00049 -0.00394
Br7 0.00451 -0.00131 -0.00693
Br8 0.00009 -0.00080 0.00092
Br9 -0.00045 -0.00155 -0.00035
Br10 -0.00058 -0.00124 0.00027
Br11 -0.00063 0.00062 0.00138
Br12 0.00179 0.00256 -0.00234
Br13 0.00023 0.00018 0.00186
Br14 0.00224 -0.00176 -0.00063
Br15 -0.00361 -0.00491 -0.00621
Br16 0.00029 0.00084 0.00212
Br17 -0.00036 -0.00054 0.00131
Br18 -0.00104 -0.00108 -0.00149
Pb1 -0.00012 -0.00168 -0.00469
Pb2 0.00106 0.00004 -0.00167

Li2 moved by 0.01500 0.00000 0.00001
Li1 0.00007 0.00020 0.00013
Li2 -0.02048 0.00103 -0.00618
Al1 -0.00005 -0.00020 0.00060
Al2 -0.00049 0.00000 -0.00010
Sc1 0.00997 0.00280 0.00199
Sc2 0.01007 0.00218 0.00201
Br1 0.00072 0.00049 0.00034
Br2 -0.00041 0.00037 0.00122
Br3 -0.00049 -0.00044 -0.00067
Br4 0.00225 0.00250 0.00230
Br5 -0.00050 -0.00569 -0.00329
Br6 0.00035 0.00044 -0.00077
Br7 -0.00001 0.00094 -0.00007
Br8 0.00038 0.00005 0.00106
Br9 -0.00022 -0.00059 -0.00026
Br10 -0.00054 -0.00103 -0.00068
Br11 -0.00045 0.00090 0.00040
Br12 0.00058 0.00031 -0.00010
Br13 0.00074 0.00214 0.00153
Br14 0.00049 -0.00056 0.00002
Br15 -0.00070 0.00032 0.00144
Br16 0.00104 -0.00368 -0.00233
Br17 0.00227 0.00208 0.00420
Br18 -0.00033 -0.00035 -0.00050
Pb1 -0.00232 -0.00244 -0.00198
Pb2 -0.00193 -0.00177 -0.00031

Li2 moved by -0.01500 0.00000 -0.00001
Li1 0.00006 0.00014 0.00000
Li2 0.02071 -0.00082 0.00648
Al1 0.00043 -0.00074 0.00045
Al2 0.00001 -0.00050 -0.00018
Sc1 -0.00944 -0.00225 -0.00296
Sc2 -0.00984 -0.00174 -0.00221
Br1 -0.00013 0.00020 0.00030
Br2 0.00055 0.00059 0.00098
Br3 0.00055 -0.00023 -0.00093
Br4 -0.00142 -0.00192 -0.00399
Br5 -0.00170 0.00378 0.00298
Br6 0.00034 0.00051 -0.00090
Br7 -0.00022 0.00084 0.00025
Br8 -0.00032 -0.00157 -0.00188
Br9 -0.00036 -0.00041 -0.00032
Br10 0.00031 -0.00140 -0.00032
Br11 0.00043 0.00042 0.00075
Br12 0.00045 0.00038 -0.00008
Br13 -0.00093 -0.00150 -0.00066
Br14 0.00032 -0.00067 0.00033
Br15 -0.00070 0.00035 0.00131
Br16 -0.00018 0.00615 0.00317
Br17 -0.00226 -0.00298 -0.00396
Br18 -0.00112 -0.00057 -0.00055
Pb1 0.00204 0.00152 0.00018
Pb2 0.00243 0.00240 0.00179

Li2 moved by 0.00056 0.01499 -0.00002
Li1 0.00002 0.00024 -0.00024
Li2 0.00032 -0.01187 -0.00192
Al1 0.00037 -0.00044 0.00003
Al2 -0.00012 -0.00034 -0.00062
Sc1 0.00352 -0.00676 -0.00307
Sc2 0.00392 -0.00704 -0.00271
Br1 0.00050 0.00045 0.00065
Br2 -0.00055 0.00113 0.00156
Br3 -0.00063 0.00032 -0.00035
Br4 0.00130 0.00352 0.00136
Br5 -0.00195 0.00411 0.00085
Br6 0.00021 0.00046 -0.00051
Br7 -0.00010 0.00113 0.00044
Br8 -0.00113 0.00368 0.00231
Br9 -0.00024 -0.00079 0.00006
Br10 -0.00059 -0.00113 0.00002
Br11 -0.00052 0.00076 0.00114
Br12 0.00059 0.00016 0.00014
Br13 -0.00058 0.00654 0.00247
Br14 0.00049 -0.00028 0.00046
Br15 -0.00083 0.00040 0.00163
Br16 -0.00057 0.00639 0.00129
Br17 0.00104 0.00305 0.00280
Br18 -0.00055 -0.00035 -0.00016
Pb1 -0.00216 -0.00194 -0.00466
Pb2 -0.00174 -0.00138 -0.00294

Li2 moved by -0.00056 -0.01499 0.00002
Li1 0.00011 0.00009 0.00037
Li2 0.00000 0.01221 0.00218
Al1 0.00001 -0.00050 0.00102
Al2 -0.00036 -0.00016 0.00034
Sc1 -0.00294 0.00721 0.00218
Sc2 -0.00374 0.00758 0.00243
Br1 0.00009 0.00024 -0.00001
Br2 0.00069 -0.00015 0.00064
Br3 0.00069 -0.00100 -0.00125
Br4 -0.00042 -0.00288 -0.00291
Br5 0.00003 -0.00621 -0.00127
Br6 0.00048 0.00048 -0.00116
Br7 -0.00012 0.00065 -0.00026
Br8 0.00127 -0.00494 -0.00321
Br9 -0.00034 -0.00020 -0.00064
Br10 0.00035 -0.00130 -0.00103
Br11 0.00050 0.00056 0.00002
Br12 0.00044 0.00053 -0.00032
Br13 0.00024 -0.00625 -0.00148
Br14 0.00032 -0.00095 -0.00011
Br15 -0.00057 0.00028 0.00111
Br16 0.00113 -0.00372 -0.00033
Br17 -0.00109 -0.00403 -0.00272
Br18 -0.00090 -0.00056 -0.00089
Pb1 0.00189 0.00104 0.00290
Pb2 0.00223 0.00199 0.00439

Li2 moved by 0.00249 0.00147 0.01472
Li1 0.00015 -0.00004 0.00137
Li2 -0.00946 -0.00280 -0.02968
Al1 -0.00012 -0.00040 0.00347
Al2 -0.00046 0.00003 0.00269
Sc1 0.00436 -0.00278 -0.00711
Sc2 0.00454 -0.00286 -0.00677
Br1 0.00044 0.00118 -0.00088
Br2 -0.00059 0.00090 0.00105
Br3 -0.00069 0.00016 -0.00079
Br4 0.00284 0.00621 0.00887
Br5 -0.00138 -0.00040 0.00558
Br6 0.00081 0.00050 -0.00209
Br7 0.00007 0.00069 -0.00117
Br8 0.00069 -0.00054 0.00126
Br9 -0.00047 -0.00018 -0.00112
Br10 -0.00055 -0.00073 0.00010
Br11 -0.00042 0.00120 0.00117
Br12 0.00025 0.00064 -0.00080
Br13 0.00034 0.00027 0.00251
Br14 0.00030 -0.00097 -0.00080
Br15 -0.00020 0.00016 0.00031
Br16 -0.00042 0.00215 0.00615
Br17 0.00359 0.00612 0.01232
Br18 -0.00056 0.00039 -0.00177
Pb1 -0.00161 -0.00483 0.00238
Pb2 -0.00147 -0.00405 0.00378

Li2 moved by -0.00249 -0.00147 -0.01472
Li1 -0.00002 0.00038 -0.00124
Li2 0.00960 0.00293 0.02994
Al1 0.00050 -0.00054 -0.00242
Al2 -0.00002 -0.00053 -0.00298
Sc1 -0.00388 0.00331 0.00628
Sc2 -0.00426 0.00332 0.00644
Br1 0.00015 -0.00048 0.00152
Br2 0.00074 0.00007 0.00114
Br3 0.00074 -0.00082 -0.00080
Br4 -0.00241 -0.00580 -0.01132
Br5 -0.00041 -0.00176 -0.00606
Br6 -0.00012 0.00045 0.00043
Br7 -0.00029 0.00109 0.00135
Br8 -0.00068 -0.00103 -0.00208
Br9 -0.00011 -0.00082 0.00054
Br10 0.00032 -0.00170 -0.00111
Br11 0.00039 0.00013 0.00000
Br12 0.00078 0.00005 0.00062
Br13 -0.00047 0.00046 -0.00167
Br14 0.00051 -0.00026 0.00115
Br15 -0.00121 0.00052 0.00243
Br16 0.00087 0.00057 -0.00514
Br17 -0.00312 -0.00682 -0.01127
Br18 -0.00090 -0.00131 0.00072
Pb1 0.00131 0.00386 -0.00414
Pb2 0.00199 0.00473 -0.00232

Al1 moved by 0.01500 0.00000 0.00001
Li1 -0.00439 0.00585 0.00186
Li2 -0.00013 0.00029 -0.00013
Al1 -0.19810 -0.01340 0.00475
Al2 0.00254 0.00009 0.00054
Sc1 -0.00012 0.00019 -0.00164
Sc2 0.00093 0.00184 -0.00107
Br1 0.04992 -0.00483 0.05179
Br2 -0.00010 0.00084 0.00290
Br3 0.00064 -0.00036 -0.00072
Br4 0.00063 0.00018 -0.00084
Br5 -0.00113 -0.00148 0.00004
Br6 0.04842 -0.01047 -0.05551
Br7 0.02038 -0.03024 0.00119
Br8 -0.00027 -0.00068 -0.00028
Br9 0.09434 0.05890 0.00363
Br10 -0.00004 -0.00084 -0.00042
Br11 -0.00108 -0.00027 0.00183
Br12 -0.00006 0.00021 -0.00142
Br13 0.00167 0.00105 0.00272
Br14 0.00015 -0.00078 0.00000
Br15 -0.00192 -0.00063 0.00113
Br16 0.00014 0.00087 0.00116
Br17 0.00034 0.00010 -0.00002
Br18 -0.00114 -0.00035 -0.00076
Pb1 -0.01306 -0.00596 -0.01167
Pb2 0.00144 -0.00011 0.00096

Al1 moved by -0.01500 0.00000 -0.00001
Li1 0.00454 -0.00550 -0.00175
Li2 0.00035 -0.00009 0.00046
Al1 0.19606 0.00763 -0.00379
Al2 -0.00301 -0.00061 -0.00083
Sc1 0.00065 0.00032 0.00075
Sc2 -0.00070 -0.00136 0.00079
Br1 -0.05004 0.00605 -0.05334
Br2 0.00024 0.00013 -0.00070
Br3 -0.00058 -0.00030 -0.00087
Br4 0.00023 0.00040 -0.00077
Br5 -0.00069 -0.00065 -0.00047
Br6 -0.04856 0.01177 0.05621
Br7 -0.02093 0.03179 -0.00103
Br8 0.00029 -0.00086 -0.00052
Br9 -0.09063 -0.05572 -0.00429
Br10 -0.00019 -0.00159 -0.00058
Br11 0.00105 0.00159 -0.00067
Br12 0.00109 0.00047 0.00124
Br13 -0.00182 -0.00036 -0.00189
Br14 0.00064 -0.00044 0.00034
Br15 0.00053 0.00131 0.00161
Br16 0.00033 0.00181 -0.00019
Br17 -0.00037 -0.00101 0.00016
Br18 -0.00031 -0.00056 -0.00030
Pb1 0.01277 0.00503 0.00995
Pb2 -0.00093 0.00074 0.00051

Al1 moved by 0.00056 0.01499 -0.00002
Li1 0.00410 -0.00034 -0.00945
Li2 0.00037 0.00012 0.00017
Al1 -0.02102 -0.18441 0.01875
Al2 -0.00066 -0.00067 -0.00328
Sc1 0.00024 0.00039 -0.00106
Sc2 0.00034 0.00149 0.00101
Br1 -0.00960 0.01066 -0.01258
Br2 0.00020 0.00037 0.00098
Br3 0.00107 -0.00103 -0.00251
Br4 0.00025 0.00028 -0.00055
Br5 -0.00071 -0.00090 0.00018
Br6 -0.00719 0.01363 0.00781
Br7 -0.03172 0.09165 -0.00383
Br8 0.00025 -0.00084 -0.00011
Br9 0.06592 0.05346 0.00203
Br10 -0.00029 -0.00136 -0.00032
Br11 0.00041 -0.00102 0.00072
Br12 0.00051 -0.00108 0.00145
Br13 0.00010 0.00031 0.00007
Br14 0.00111 0.00061 0.00160
Br15 -0.00082 0.00147 0.00274
Br16 0.00032 0.00118 0.00043
Br17 -0.00076 -0.00207 -0.00003
Br18 -0.00072 -0.00046 -0.00009
Pb1 -0.00168 0.01812 -0.00393
Pb2 -0.00002 0.00044 -0.00019

Al1 moved by -0.00056 -0.01499 0.00002
Li1 -0.00400 0.00069 0.00970
Li2 -0.00015 0.00007 0.00015
Al1 0.01461 0.18947 -0.01776
Al2 0.00017 0.00019 0.00304
Sc1 0.00029 0.00012 0.00016
Sc2 -0.00011 -0.00102 -0.00131
Br1 0.01055 -0.01029 0.01370
Br2 -0.00006 0.00060 0.00123
Br3 -0.00102 0.00038 0.00095
Br4 0.00061 0.00030 -0.00106
Br5 -0.00110 -0.00122 -0.00061
Br6 0.00838 -0.01297 -0.01018
Br7 0.03421 -0.09686 0.00432
Br8 -0.00023 -0.00070 -0.00069
Br9 -0.06329 -0.05289 -0.00266
Br10 0.00006 -0.00107 -0.00069
Br11 -0.00044 0.00236 0.00045
Br12 0.00051 0.00177 -0.00165
Br13 -0.00025 0.00038 0.00076
Br14 -0.00030 -0.00186 -0.00127
Br15 -0.00056 -0.00080 -0.00002
Br16 0.00015 0.00150 0.00055
Br17 0.00073 0.00116 0.00016
Br18 -0.00074 -0.00045 -0.00097
Pb1 0.00144 -0.01905 0.00206
Pb2 0.00052 0.00019 0.00167

Al1 moved by 0.00249 0.00147 0.01472
Li1 0.00203 -0.00836 0.00119
Li2 0.00016 -0.00036 0.00310
Al1 -0.02508 -0.00427 -0.19812
Al2 0.00069 -0.00395 0.00190
Sc1 0.00096 -0.00091 0.00839
Sc2 -0.00162 -0.00016 0.00536
Br1 0.06314 -0.00898 0.09033
Br2 -0.00028 -0.00035 -0.00302
Br3 -0.00056 -0.00003 -0.00167
Br4 0.00116 0.00076 -0.00316
Br5 -0.00139 -0.00032 -0.00374
Br6 -0.05160 0.01413 0.08130
Br7 -0.00012 0.00511 0.01464
Br8 -0.00054 -0.00052 -0.00335
Br9 0.02155 0.01239 0.01177
Br10 0.00099 -0.00091 -0.00220
Br11 -0.00007 0.00154 0.00014
Br12 -0.00006 0.00114 0.00019
Br13 0.00088 0.00115 0.00004
Br14 -0.00005 0.00084 -0.00090
Br15 0.00040 0.00178 0.00118
Br16 0.00022 0.00212 -0.00278
Br17 0.00200 0.00029 -0.00267
Br18 -0.00137 0.00092 -0.00244
Pb1 -0.01053 -0.01368 -0.00321
Pb2 -0.00091 0.00060 0.00773

Al1 moved by -0.00249 -0.00147 -0.01472
Li1 -0.00192 0.00862 -0.00106
Li2 0.00005 0.00055 -0.00278
Al1 0.03378 0.00085 0.20146
Al2 -0.00115 0.00340 -0.00222
Sc1 -0.00043 0.00142 -0.00927
Sc2 0.00188 0.00062 -0.00563
Br1 -0.06683 0.01129 -0.09500
Br2 0.00043 0.00132 0.00522
Br3 0.00061 -0.00063 0.00007
Br4 -0.00029 -0.00018 0.00155
Br5 -0.00043 -0.00180 0.00330
Br6 0.04908 -0.01271 -0.07964
Br7 -0.00041 -0.00258 -0.01452
Br8 0.00056 -0.00102 0.00255
Br9 -0.02265 -0.01376 -0.01265
Br10 -0.00123 -0.00152 0.00119
Br11 0.00004 -0.00021 0.00101
Br12 0.00109 -0.00045 -0.00036
Br13 -0.00104 -0.00046 0.00077
Br14 0.00084 -0.00204 0.00125
Br15 -0.00180 -0.00109 0.00158
Br16 0.00025 0.00056 0.00376
Br17 -0.00204 -0.00118 0.00280
Br18 -0.00009 -0.00183 0.00139
Pb1 0.01029 0.01280 0.00153
Pb2 0.00142 0.00004 -0.00625

Al2 moved by 0.01500 0.00000 0.00001
Li1 0.01503 -0.00257 0.00404
Li2 -0.00014 0.00022 -0.00003
Al1 0.00296 -0.00099 0.00105
Al2 -0.20253 0.01276 0.00397
Sc1 0.00122 0.00174 -0.00114
Sc2 -0.00022 0.00010 -0.00103
Br1 -0.00016 0.00059 0.00011
Br2 0.00031 0.00040 0.00101
Br3 -0.00007 -0.00009 0.00053
Br4 0.00089 0.00098 -0.00093
Br5 -0.00102 -0.00145 0.00032
Br6 -0.00119 -0.00024 -0.00084
Br7 -0.00121 0.00139 -0.00099
Br8 0.00152 -0.00002 0.00151
Br9 -0.00106 -0.00048 -0.00159
Br10 -0.00108 -0.00218 0.00063
Br11 0.00011 0.00102 0.00060
Br12 0.08177 0.04921 0.00450
Br13 -0.00035 0.00043 0.00043
Br14 0.02187 -0.03310 0.00495
Br15 0.05006 -0.01433 -0.05922
Br16 0.00000 0.00096 0.00061
Br17 0.00020 -0.00055 -0.00004
Br18 0.04179 -0.00711 0.05015
Pb1 0.00113 -0.00082 -0.00046
Pb2 -0.00983 -0.00586 -0.00815

Al2 moved by -0.01500 0.00000 -0.00001
Li1 -0.01494 0.00297 -0.00400
Li2 0.00036 -0.00003 0.00036
Al1 -0.00259 0.00006 0.00000
Al2 0.20482 -0.00874 -0.00292
Sc1 -0.00069 -0.00123 0.00026
Sc2 0.00045 0.00038 0.00075
Br1 0.00076 0.00010 0.00053
Br2 -0.00016 0.00056 0.00117
Br3 0.00013 -0.00057 -0.00212
Br4 -0.00003 -0.00040 -0.00068
Br5 -0.00080 -0.00067 -0.00076
Br6 0.00188 0.00117 -0.00082
Br7 0.00099 0.00038 0.00119
Br8 -0.00149 -0.00153 -0.00231
Br9 0.00049 -0.00051 0.00102
Br10 0.00085 -0.00025 -0.00165
Br11 -0.00013 0.00030 0.00056
Br12 -0.08537 -0.05227 -0.00490
Br13 0.00021 0.00026 0.00041
Br14 -0.02076 0.03215 -0.00460
Br15 -0.05020 0.01435 0.05926
Br16 0.00047 0.00172 0.00036
Br17 -0.00023 -0.00036 0.00017
Br18 -0.04294 0.00573 -0.04951
Pb1 -0.00142 -0.00011 -0.00132
Pb2 0.01034 0.00651 0.00957

Al2 moved by 0.00056 0.01499 -0.00002
Li1 -0.00437 -0.00980 -0.00190
Li2 0.00036 0.00000 0.00040
Al1 0.00064 -0.00094 -0.00324
Al2 0.00607 -0.18727 0.00774
Sc1 0.00074 0.00104 0.00136
Sc2 0.00011 0.00028 -0.00009
Br1 0.00015 0.00037 0.00071
Br2 0.00094 -0.00026 -0.00110
Br3 0.00010 -0.00044 -0.00118
Br4 -0.00025 -0.00107 -0.00114
Br5 -0.00087 -0.00108 -0.00058
Br6 0.00162 0.00099 0.00158
Br7 0.00066 0.00267 0.00096
Br8 -0.00037 -0.00072 -0.00166
Br9 -0.00085 -0.00147 0.00048
Br10 0.00053 -0.00290 -0.00065
Br11 -0.00009 0.00052 0.00059
Br12 0.05220 0.04799 0.00206
Br13 0.00010 0.00031 0.00044
Br14 -0.03381 0.10865 -0.00844
Br15 -0.01228 0.01383 0.01973
Br16 0.00046 0.00169 0.00065
Br17 -0.00014 -0.00039 0.00011
Br18 -0.01172 0.01123 -0.01754
Pb1 -0.00048 -0.00034 -0.00110
Pb2 0.00053 0.01712 0.00181

Al2 moved by -0.00056 -0.01499 0.00002
Li1 0.00446 0.01008 0.00201
Li2 -0.00013 0.00020 -0.00007
Al1 -0.00026 -0.00001 0.00425
Al2 -0.00034 0.17970 -0.00770
Sc1 -0.00021 -0.00052 -0.00222
Sc2 0.00012 0.00021 -0.00018
Br1 0.00044 0.00032 -0.00006
Br2 -0.00079 0.00121 0.00326
Br3 -0.00005 -0.00022 -0.00042
Br4 0.00111 0.00164 -0.00048
Br5 -0.00095 -0.00104 0.00014
Br6 -0.00094 -0.00006 -0.00321
Br7 -0.00088 -0.00087 -0.00076
Br8 0.00039 -0.00082 0.00086
Br9 0.00027 0.00047 -0.00105
Br10 -0.00076 0.00046 -0.00037
Br11 0.00007 0.00080 0.00057
Br12 -0.05366 -0.04829 -0.00230
Br13 -0.00024 0.00038 0.00039
Br14 0.03160 -0.10254 0.00838
Br15 0.01049 -0.01273 -0.01648
Br16 0.00001 0.00099 0.00033
Br17 0.00011 -0.00052 0.00001
Br18 0.01000 -0.01179 0.01608
Pb1 0.00019 -0.00058 -0.00068
Pb2 -0.00007 -0.01646 -0.00027

Al2 moved by 0.00249 0.00147 0.01472
Li1 -0.00278 -0.00456 -0.00557
Li2 0.00014 -0.00036 0.00304
Al1 0.00134 -0.00370 0.00252
Al2 -0.03339 -0.00763 -0.20021
Sc1 -0.00139 -0.00009 0.00479
Sc2 0.00062 -0.00085 0.00819
Br1 -0.00048 0.00158 -0.00154
Br2 -0.00072 0.00077 0.00065
Br3 -0.00053 -0.00087 -0.00441
Br4 0.00254 0.00115 -0.00337
Br5 -0.00099 -0.00034 -0.00339
Br6 0.00151 0.00134 -0.00062
Br7 0.00021 0.00275 -0.00152
Br8 0.00088 0.00008 -0.00062
Br9 -0.00098 0.00025 -0.00092
Br10 -0.00027 -0.00033 -0.00094
Br11 0.00109 0.00097 -0.00109
Br12 0.02447 0.01312 0.01271
Br13 -0.00054 0.00063 -0.00251
Br14 0.00420 0.00160 0.01204
Br15 -0.04754 0.02066 0.08098
Br16 -0.00016 0.00202 -0.00282
Br17 0.00070 0.00000 -0.00230
Br18 0.06172 -0.01562 0.10248
Pb1 -0.00083 -0.00076 0.00632
Pb2 -0.00880 -0.01183 -0.00189

Al2 moved by -0.00249 -0.00147 -0.01472
Li1 0.00291 0.00491 0.00577
Li2 0.00009 0.00055 -0.00270
Al1 -0.00099 0.00282 -0.00143
Al2 0.02512 0.01052 0.19630
Sc1 0.00190 0.00062 -0.00569
Sc2 -0.00040 0.00133 -0.00847
Br1 0.00107 -0.00090 0.00218
Br2 0.00086 0.00019 0.00155
Br3 0.00058 0.00020 0.00282
Br4 -0.00166 -0.00059 0.00176
Br5 -0.00082 -0.00178 0.00295
Br6 -0.00081 -0.00041 -0.00107
Br7 -0.00040 -0.00101 0.00170
Br8 -0.00084 -0.00163 -0.00016
Br9 0.00041 -0.00125 0.00033
Br10 0.00004 -0.00211 -0.00006
Br11 -0.00112 0.00035 0.00225
Br12 -0.02314 -0.01223 -0.01255
Br13 0.00040 0.00006 0.00334
Br14 -0.00306 -0.00363 -0.01157
Br15 0.04924 -0.02082 -0.08093
Br16 0.00063 0.00066 0.00380
Br17 -0.00073 -0.00091 0.00242
Br18 -0.05910 0.01279 -0.09768
Pb1 0.00055 -0.00018 -0.00810
Pb2 0.00927 0.01244 0.00327

Sc1 moved by 0.01500 0.00000 0.00001
Li1 -0.00028 0.00082 0.00049
Li2 0.00982 0.00294 0.00249
Al1 -0.00021 -0.00048 0.00131
Al2 0.00071 0.00018 -0.00202
Sc1 -0.11733 -0.00496 0.00076
Sc2 -0.00891 -0.00763 -0.00560
Br1 0.00002 0.00045 0.00000
Br2 0.00613 0.00355 0.01324
Br3 0.00046 0.00047 -0.00073
Br4 0.02237 -0.02349 -0.00731
Br5 0.00976 0.00537 0.01171
Br6 0.00086 0.00045 -0.00160
Br7 -0.00004 0.00071 0.00003
Br8 0.02642 -0.02122 -0.01680
Br9 -0.00029 -0.00042 -0.00033
Br10 0.01002 0.02176 -0.00371
Br11 0.00030 0.00120 0.00174
Br12 0.00016 0.00055 0.00015
Br13 0.00011 0.00121 -0.00070
Br14 0.00043 -0.00167 0.00068
Br15 -0.00086 0.00020 0.00146
Br16 0.01177 0.01548 0.00070
Br17 0.00032 -0.00060 0.00118
Br18 -0.00292 -0.00210 0.00058
Pb1 0.00145 -0.00029 -0.00056
Pb2 0.02972 0.00754 0.00286

Sc1 moved by -0.01500 0.00000 -0.00001
Li1 0.00041 -0.00048 -0.00035
Li2 -0.00959 -0.00281 -0.00205
Al1 0.00057 -0.00046 -0.00025
Al2 -0.00120 -0.00069 0.00173
Sc1 0.11824 0.00501 -0.00167
Sc2 0.00916 0.00815 0.00530
Br1 0.00057 0.00025 0.00063
Br2 -0.00594 -0.00257 -0.01107
Br3 -0.00041 -0.00114 -0.00086
Br4 -0.01967 0.02270 0.00512
Br5 -0.01162 -0.00748 -0.01194
Br6 -0.00016 0.00049 -0.00008
Br7 -0.00018 0.00107 0.00014
Br8 -0.02865 0.02116 0.01678
Br9 -0.00029 -0.00057 -0.00025
Br10 -0.01019 -0.02361 0.00254
Br11 -0.00033 0.00011 -0.00059
Br12 0.00087 0.00015 -0.00033
Br13 -0.00025 -0.00052 0.00152
Br14 0.00037 0.00044 -0.00032
Br15 -0.00054 0.00048 0.00128
Br16 -0.01133 -0.01313 0.00038
Br17 -0.00036 -0.00030 -0.00107
Br18 0.00147 0.00118 -0.00163
Pb1 -0.00174 -0.00065 -0.00120
Pb2 -0.02921 -0.00677 -0.00175

Sc1 moved by 0.00056 0.01499 -0.00002
Li1 -0.00020 0.00077 -0.00059
Li2 0.00295 -0.00684 -0.00255
Al1 0.00010 -0.00033 -0.00064
Al2 0.00128 0.00049 -0.00091
Sc1 -0.00962 -0.12260 0.00689
Sc2 -0.00805 -0.00406 -0.01651
Br1 0.00042 0.00027 0.00085
Br2 -0.00307 0.00969 0.00970
Br3 0.00081 0.00026 0.00095
Br4 -0.01347 0.02477 0.00180
Br5 0.00305 0.00744 0.00266
Br6 0.00032 0.00039 -0.00041
Br7 -0.00009 0.00087 0.00079
Br8 -0.01509 0.01776 0.00796
Br9 -0.00021 -0.00066 0.00021
Br10 0.01567 0.05916 -0.00646
Br11 -0.00056 -0.00085 0.00294
Br12 -0.00003 -0.00064 0.00095
Br13 0.00061 0.00042 0.00146
Br14 0.00079 0.00030 0.00075
Br15 -0.00120 0.00038 0.00196
Br16 0.01455 0.03280 0.00026
Br17 -0.00114 0.00122 0.00184
Br18 -0.00054 0.00096 -0.00001
Pb1 0.00030 -0.00060 -0.00227
Pb2 0.01241 -0.02138 -0.01160

Sc1 moved by -0.00056 -0.01499 0.00002
Li1 0.00033 -0.00043 0.00074
Li2 -0.00280 0.00710 0.00291
Al1 0.00026 -0.00060 0.00170
Al2 -0.00176 -0.00098 0.00062
Sc1 0.00923 0.12161 -0.00758
Sc2 0.00835 0.00462 0.01639
Br1 0.00017 0.00043 -0.00021
Br2 0.00324 -0.00851 -0.00720
Br3 -0.00076 -0.00094 -0.00256
Br4 0.01502 -0.02441 -0.00360
Br5 -0.00500 -0.00964 -0.00342
Br6 0.00038 0.00056 -0.00127
Br7 -0.00013 0.00090 -0.00062
Br8 0.01457 -0.01919 -0.00862
Br9 -0.00037 -0.00034 -0.00079
Br10 -0.01405 -0.05797 0.00447
Br11 0.00054 0.00217 -0.00179
Br12 0.00106 0.00133 -0.00113
Br13 -0.00075 0.00024 -0.00064
Br14 0.00002 -0.00154 -0.00040
Br15 -0.00020 0.00029 0.00079
Br16 -0.01524 -0.03224 0.00151
Br17 0.00112 -0.00215 -0.00175
Br18 -0.00092 -0.00189 -0.00104
Pb1 -0.00058 -0.00033 0.00051
Pb2 -0.01172 0.02190 0.01301

Sc1 moved by 0.00249 0.00147 0.01472
Li1 -0.00029 0.00091 0.00440
Li2 0.00445 -0.00281 -0.00662
Al1 -0.00107 -0.00100 0.00963
Al2 -0.00063 0.00168 0.00467
Sc1 -0.01838 -0.00536 -0.13233
Sc2 -0.00750 -0.01757 0.00538
Br1 -0.00073 0.00192 -0.00329
Br2 0.00765 0.01309 0.05978
Br3 -0.00058 0.00079 -0.00440
Br4 -0.00480 0.00485 0.01079
Br5 0.01563 0.01207 0.03953
Br6 0.00249 0.00056 -0.00546
Br7 0.00025 0.00001 -0.00301
Br8 -0.00454 0.00423 0.01465
Br9 -0.00056 0.00057 -0.00269
Br10 -0.00499 -0.00254 0.01022
Br11 0.00180 0.00223 0.00007
Br12 0.00057 0.00051 -0.00085
Br13 -0.00184 0.00295 0.00013
Br14 0.00016 -0.00127 -0.00064
Br15 0.00037 -0.00034 -0.00081
Br16 0.00078 -0.00236 0.01094
Br17 0.00081 0.00130 -0.00090
Br18 -0.00192 -0.00124 -0.00144
Pb1 -0.00039 -0.00249 0.00541
Pb2 0.01325 -0.01070 -0.01314

Sc1 moved by -0.00249 -0.00147 -0.01472
Li1 0.00042 -0.00058 -0.00426
Li2 -0.00414 0.00298 0.00686
Al1 0.00144 0.00006 -0.00857
Al2 0.00014 -0.00219 -0.00493
Sc1 0.01924 0.00655 0.13290
Sc2 0.00764 0.01785 -0.00563
Br1 0.00132 -0.00123 0.00392
Br2 -0.00897 -0.01289 -0.06226
Br3 0.00064 -0.00144 0.00281
Br4 0.00543 -0.00407 -0.01223
Br5 -0.01608 -0.01387 -0.03676
Br6 -0.00180 0.00038 0.00380
Br7 -0.00047 0.00177 0.00318
Br8 0.00479 -0.00595 -0.01567
Br9 -0.00002 -0.00157 0.00211
Br10 0.00460 -0.00036 -0.01117
Br11 -0.00181 -0.00090 0.00109
Br12 0.00045 0.00018 0.00065
Br13 0.00169 -0.00223 0.00071
Br14 0.00064 0.00003 0.00096
Br15 -0.00176 0.00102 0.00354
Br16 -0.00017 0.00528 -0.01009
Br17 -0.00083 -0.00220 0.00104
Br18 0.00048 0.00035 0.00037
Pb1 0.00010 0.00156 -0.00718
Pb2 -0.01299 0.01144 0.01481

Sc2 moved by 0.01500 0.00000 0.00001
Li1 0.00031 0.00021 -0.00002
Li2 0.01007 0.00360 0.00256
Al1 0.00100 -0.00027 -0.00141
Al2 -0.00057 -0.00025 0.00043
Sc1 -0.00878 -0.00765 -0.00583
Sc2 -0.11972 -0.00362 0.00059
Br1 -0.00194 -0.00124 0.00132
Br2 0.00048 0.00129 0.00114
Br3 0.00703 0.00350 0.01418
Br4 0.00069 0.00003 0.00027
Br5 0.00996 0.01151 0.00059
Br6 0.00021 0.00038 -0.00072
Br7 -0.00034 0.00020 0.00068
Br8 0.00013 0.00000 -0.00151
Br9 -0.00076 0.00026 -0.00031
Br10 0.00014 -0.00061 0.00065
Br11 0.01133 0.02465 -0.00251
Br12 0.00050 0.00034 -0.00006
Br13 0.02905 -0.02152 -0.01632
Br14 0.00046 -0.00073 0.00018
Br15 -0.00039 0.00018 0.00094
Br16 0.01009 0.00743 0.00996
Br17 0.02127 -0.02299 -0.00621
Br18 -0.00096 -0.00037 -0.00079
Pb1 0.02876 0.00506 0.00126
Pb2 0.00195 0.00061 0.00098

Sc2 moved by -0.01500 0.00000 -0.00001
Li1 -0.00018 0.00012 0.00015
Li2 -0.00985 -0.00333 -0.00234
Al1 -0.00063 -0.00066 0.00246
Al2 0.00010 -0.00026 -0.00073
Sc1 0.00929 0.00813 0.00496
Sc2 0.11963 0.00463 -0.00089
Br1 0.00253 0.00194 -0.00068
Br2 -0.00033 -0.00032 0.00107
Br3 -0.00703 -0.00419 -0.01571
Br4 0.00017 0.00054 -0.00186
Br5 -0.01174 -0.01334 -0.00111
Br6 0.00048 0.00057 -0.00094
Br7 0.00012 0.00159 -0.00050
Br8 -0.00011 -0.00154 0.00073
Br9 0.00018 -0.00127 -0.00026
Br10 -0.00037 -0.00180 -0.00165
Br11 -0.01143 -0.02397 0.00382
Br12 0.00053 0.00034 -0.00012
Br13 -0.02693 0.02073 0.01632
Br14 0.00035 -0.00050 0.00018
Br15 -0.00102 0.00050 0.00181
Br16 -0.00958 -0.00476 -0.00913
Br17 -0.02318 0.02348 0.00692
Br18 -0.00050 -0.00055 -0.00025
Pb1 -0.02907 -0.00611 -0.00269
Pb2 -0.00144 0.00004 0.00047

Sc2 moved by 0.00056 0.01499 -0.00002
Li1 0.00006 0.00036 -0.00049
Li2 0.00247 -0.00719 -0.00249
Al1 0.00182 0.00072 -0.00033
Al2 -0.00038 -0.00022 -0.00123
Sc1 -0.00797 -0.00412 -0.01703
Sc2 -0.00792 -0.12099 0.00522
Br1 0.00044 0.00173 0.00070
Br2 0.00078 0.00113 0.00282
Br3 -0.00271 0.00901 0.00799
Br4 -0.00068 0.00192 0.00090
Br5 0.01308 0.02913 0.00013
Br6 -0.00019 0.00031 -0.00002
Br7 0.00007 0.00157 0.00077
Br8 0.00068 -0.00059 0.00066
Br9 -0.00118 -0.00145 0.00098
Br10 -0.00067 -0.00269 0.00183
Br11 0.01544 0.05979 -0.00405
Br12 0.00064 0.00022 0.00029
Br13 -0.01469 0.01888 0.00848
Br14 0.00054 -0.00050 0.00063
Br15 -0.00077 0.00033 0.00174
Br16 0.00408 0.00970 0.00297
Br17 -0.01525 0.02404 0.00319
Br18 -0.00061 -0.00052 0.00001
Pb1 0.01214 -0.02065 -0.01316
Pb2 0.00079 0.00005 -0.00050

Sc2 moved by -0.00056 -0.01499 0.00002
Li1 0.00006 -0.00003 0.00062
Li2 -0.00218 0.00732 0.00279
Al1 -0.00144 -0.00168 0.00139
Al2 -0.00009 -0.00029 0.00093
Sc1 0.00843 0.00456 0.01599
Sc2 0.00934 0.12332 -0.00565
Br1 0.00016 -0.00103 -0.00006
Br2 -0.00063 -0.00016 -0.00060
Br3 0.00273 -0.00991 -0.00990
Br4 0.00153 -0.00132 -0.00248
Br5 -0.01385 -0.02930 -0.00130
Br6 0.00088 0.00063 -0.00164
Br7 -0.00030 0.00022 -0.00059
Br8 -0.00065 -0.00094 -0.00144
Br9 0.00061 0.00045 -0.00156
Br10 0.00044 0.00026 -0.00283
Br11 -0.01743 -0.06224 0.00612
Br12 0.00039 0.00046 -0.00047
Br13 0.01509 -0.01832 -0.00780
Br14 0.00027 -0.00072 -0.00028
Br15 -0.00064 0.00035 0.00102
Br16 -0.00348 -0.00696 -0.00168
Br17 0.01451 -0.02472 -0.00288
Br18 -0.00084 -0.00040 -0.00106
Pb1 -0.01262 0.01985 0.01143
Pb2 -0.00030 0.00059 0.00195

Sc2 moved by 0.00249 0.00147 0.01472
Li1 0.00060 -0.00016 0.00353
Li2 0.00399 -0.00265 -0.00635
Al1 -0.00043 0.00087 0.00565
Al2 -0.00119 -0.00016 0.00831
Sc1 -0.00732 -0.01729 0.00505
Sc2 -0.01978 -0.00776 -0.13696
Br1 -0.00093 -0.00010 -0.00060
Br2 -0.00036 0.00134 -0.00272
Br3 0.01112 0.01481 0.07141
Br4 0.00124 0.00196 -0.00179
Br5 -0.00033 -0.00486 0.01040
Br6 0.00151 0.00031 -0.00363
Br7 -0.00015 0.00054 -0.00159
Br8 -0.00168 0.00166 -0.00094
Br9 0.00004 -0.00017 -0.00094
Br10 0.00157 0.00031 -0.00107
Br11 -0.00430 0.00140 0.01156
Br12 -0.00009 0.00125 -0.00208
Br13 -0.00582 0.00591 0.01622
Br14 0.00003 -0.00180 -0.00205
Br15 0.00124 -0.00041 -0.00220
Br16 0.01343 0.01337 0.03144
Br17 -0.00458 0.00374 0.01155
Br18 -0.00155 0.00115 -0.00420
Pb1 0.01407 -0.01182 -0.01448
Pb2 -0.00035 -0.00142 0.00648

Sc2 moved by -0.00249 -0.00147 -0.01472
Li1 -0.00047 0.00050 -0.00341
Li2 -0.00385 0.00287 0.00676
Al1 0.00082 -0.00179 -0.00462
Al2 0.00070 -0.00034 -0.00861
Sc1 0.00794 0.01800 -0.00597
Sc2 0.01922 0.00740 0.13430
Br1 0.00151 0.00076 0.00125
Br2 0.00050 -0.00038 0.00492
Br3 -0.00940 -0.01465 -0.06784
Br4 -0.00038 -0.00140 0.00017
Br5 -0.00161 0.00253 -0.01071
Br6 -0.00082 0.00063 0.00198
Br7 -0.00007 0.00124 0.00179
Br8 0.00170 -0.00323 0.00014
Br9 -0.00062 -0.00084 0.00039
Br10 -0.00182 -0.00275 0.00006
Br11 0.00444 0.00041 -0.01042
Br12 0.00112 -0.00056 0.00190
Br13 0.00548 -0.00505 -0.01515
Br14 0.00078 0.00057 0.00241
Br15 -0.00265 0.00109 0.00494
Br16 -0.01416 -0.01096 -0.03334
Br17 0.00480 -0.00486 -0.01158
Br18 0.00010 -0.00207 0.00315
Pb1 -0.01413 0.01080 0.01252
Pb2 0.00086 0.00206 -0.00502

Br1 moved by 0.01500 0.00000 0.00001
Li1 0.00042 -0.00018 -0.00048
Li2 0.00054 0.00028 0.00022
Al1 0.05049 -0.01258 0.06070
Al2 -0.00070 -0.00038 -0.00084
Sc1 -0.00001 0.00039 -0.00145
Sc2 -0.00210 0.00046 -0.00102
Br1 -0.07510 -0.00229 -0.06834
Br2 0.00018 0.00054 0.00141
Br3 0.00068 0.00125 0.00060
Br4 0.00030 0.00020 -0.00050
Br5 -0.00033 -0.00074 0.00064
Br6 -0.00120 0.00062 -0.00318
Br7 0.00045 -0.00191 0.00335
Br8 0.00014 -0.00081 -0.00024
Br9 0.00951 0.00420 0.00654
Br10 -0.00025 -0.00133 -0.00032
Br11 0.00176 0.00039 0.00151
Br12 0.00069 0.00027 0.00030
Br13 -0.00035 -0.00066 0.00050
Br14 0.00049 -0.00046 0.00039
Br15 -0.00051 0.00052 0.00173
Br16 0.00046 0.00136 0.00059
Br17 0.00306 -0.00018 -0.00317
Br18 -0.00063 -0.00058 -0.00027
Pb1 0.01174 0.01111 0.00132
Pb2 0.00026 0.00050 0.00001

Br1 moved by -0.01500 0.00000 -0.00001
Li1 -0.00029 0.00050 0.00062
Li2 -0.00032 -0.00009 0.00010
Al1 -0.04945 0.01113 -0.05728
Al2 0.00022 -0.00013 0.00056
Sc1 0.00055 0.00012 0.00058
Sc2 0.00236 0.00002 0.00076
Br1 0.07483 0.00305 0.06662
Br2 -0.00004 0.00043 0.00078
Br3 -0.00062 -0.00196 -0.00222
Br4 0.00056 0.00038 -0.00111
Br5 -0.00149 -0.00139 -0.00110
Br6 0.00189 0.00034 0.00144
Br7 -0.00069 0.00367 -0.00316
Br8 -0.00012 -0.00073 -0.00056
Br9 -0.00994 -0.00510 -0.00693
Br10 0.00001 -0.00110 -0.00069
Br11 -0.00184 0.00097 -0.00039
Br12 0.00034 0.00042 -0.00048
Br13 0.00022 0.00133 0.00035
Br14 0.00032 -0.00077 -0.00004
Br15 -0.00089 0.00016 0.00101
Br16 0.00001 0.00132 0.00038
Br17 -0.00308 -0.00077 0.00328
Br18 -0.00082 -0.00034 -0.00079
Pb1 -0.01195 -0.01162 -0.00319
Pb2 0.00023 0.00014 0.00147

Br1 moved by 0.00056 0.01499 -0.00002
Li1 -0.00006 0.00002 0.00097
Li2 0.00027 0.00021 0.00099
Al1 -0.00356 0.00988 -0.00802
Al2 -0.00002 -0.00024 0.00107
Sc1 0.00035 0.00018 0.00113
Sc2 -0.00159 0.00170 -0.00048
Br1 -0.00527 -0.04235 0.01702
Br2 0.00000 0.00036 0.00034
Br3 0.00154 0.00753 0.00035
Br4 0.00057 0.00037 -0.00125
Br5 -0.00064 -0.00083 -0.00056
Br6 -0.00009 -0.00140 -0.00353
Br7 -0.00544 0.00887 -0.00432
Br8 -0.00009 -0.00071 -0.00115
Br9 0.00306 -0.00162 0.00185
Br10 0.00008 -0.00113 -0.00082
Br11 0.00065 0.00033 -0.00037
Br12 0.00033 0.00064 -0.00057
Br13 -0.00015 0.00095 -0.00034
Br14 0.00030 -0.00084 -0.00017
Br15 -0.00067 0.00021 0.00088
Br16 0.00030 0.00143 0.00013
Br17 0.00213 0.00575 -0.00382
Br18 -0.00083 -0.00026 -0.00098
Pb1 0.00863 0.01073 -0.00043
Pb2 0.00018 0.00024 0.00208

Br1 moved by -0.00056 -0.01499 0.00002
Li1 0.00020 0.00030 -0.00084
Li2 -0.00004 -0.00001 -0.00064
Al1 0.00375 -0.01061 0.00878
Al2 -0.00046 -0.00026 -0.00133
Sc1 0.00018 0.00033 -0.00199
Sc2 0.00176 -0.00120 0.00021
Br1 0.00546 0.04211 -0.01570
Br2 0.00014 0.00060 0.00184
Br3 -0.00163 -0.00834 -0.00199
Br4 0.00030 0.00021 -0.00037
Br5 -0.00118 -0.00129 0.00010
Br6 0.00077 0.00238 0.00177
Br7 0.00529 -0.00712 0.00459
Br8 0.00011 -0.00083 0.00033
Br9 -0.00368 0.00057 -0.00246
Br10 -0.00031 -0.00129 -0.00019
Br11 -0.00067 0.00097 0.00151
Br12 0.00070 0.00005 0.00038
Br13 0.00002 -0.00026 0.00116
Br14 0.00051 -0.00039 0.00052
Br15 -0.00073 0.00047 0.00186
Br16 0.00018 0.00125 0.00083
Br17 -0.00205 -0.00659 0.00382
Br18 -0.00062 -0.00065 -0.00008
Pb1 -0.00830 -0.01081 -0.00152
Pb2 0.00032 0.00040 -0.00058

Br1 moved by 0.00249 0.00147 0.01472
Li1 -0.00056 0.00153 -0.00039
Li2 0.00022 0.00046 -0.00098
Al1 0.06161 -0.01690 0.09729
Al2 -0.00050 0.00011 -0.00199
Sc1 -0.00008 0.00080 -0.00407
Sc2 0.00059 0.00074 -0.00146
Br1 -0.08070 0.01503 -0.12086
Br2 0.00026 0.00083 0.00323
Br3 0.00083 0.00019 -0.00142
Br4 0.00014 -0.00001 0.00017
Br5 -0.00010 -0.00075 0.00274
Br6 0.00160 -0.00250 0.01228
Br7 0.00261 -0.00476 0.00049
Br8 0.00024 -0.00088 0.00075
Br9 0.00863 0.00305 0.00226
Br10 -0.00056 -0.00137 0.00016
Br11 0.00148 -0.00056 0.00156
Br12 0.00083 -0.00002 0.00040
Br13 -0.00068 -0.00201 0.00187
Br14 0.00060 -0.00049 0.00073
Br15 -0.00084 0.00014 0.00193
Br16 0.00026 0.00101 0.00172
Br17 -0.00212 -0.00023 0.00199
Br18 -0.00052 -0.00093 0.00036
Pb1 0.00606 0.00704 0.00330
Pb2 0.00071 0.00048 -0.00205

Br1 moved by -0.00249 -0.00147 -0.01472
Li1 0.00068 -0.00119 0.00053
Li2 0.00000 -0.00027 0.00130
Al1 -0.05700 0.01433 -0.09105
Al2 0.00002 -0.00061 0.00172
Sc1 0.00061 -0.00029 0.00317
Sc2 -0.00033 -0.00029 0.00114
Br1 0.07703 -0.01256 0.11625
Br2 -0.00011 0.00014 -0.00103
Br3 -0.00076 -0.00086 -0.00014
Br4 0.00072 0.00060 -0.00178
Br5 -0.00176 -0.00142 -0.00327
Br6 -0.00090 0.00339 -0.01360
Br7 -0.00281 0.00650 -0.00033
Br8 -0.00022 -0.00066 -0.00155
Br9 -0.00907 -0.00403 -0.00283
Br10 0.00032 -0.00106 -0.00116
Br11 -0.00157 0.00193 -0.00042
Br12 0.00020 0.00070 -0.00059
Br13 0.00055 0.00277 -0.00110
Br14 0.00021 -0.00074 -0.00038
Br15 -0.00056 0.00054 0.00081
Br16 0.00021 0.00167 -0.00074
Br17 0.00206 -0.00074 -0.00181
Br18 -0.00093 0.00002 -0.00142
Pb1 -0.00638 -0.00803 -0.00522
Pb2 -0.00021 0.00015 0.00352

Br2 moved by 0.01500 0.00000 0.00001
Li1 -0.00020 0.00059 0.00034
Li2 -0.00037 -0.00051 -0.00038
Al1 0.00002 -0.00034 0.00018
Al2 -0.00002 0.00060 -0.00107
Sc1 0.00631 -0.00305 0.00748
Sc2 0.00052 0.00092 -0.00071
Br1 0.00040 0.00027 0.00050
Br2 -0.04487 0.00824 -0.01309
Br3 0.00005 -0.00039 -0.00054
Br4 0.01246 -0.00167 0.00544
Br5 0.00060 -0.00124 0.00204
Br6 0.00019 0.00044 -0.00086
Br7 -0.00008 0.00087 0.00034
Br8 -0.00030 -0.00134 -0.00419
Br9 -0.00024 -0.00056 -0.00015
Br10 0.01285 0.00319 -0.00409
Br11 -0.00013 0.00045 0.00063
Br12 0.00101 -0.00096 0.00112
Br13 -0.00002 0.00024 0.00080
Br14 0.00335 -0.00108 0.00020
Br15 -0.00077 0.00021 0.00154
Br16 -0.00021 0.00095 0.00035
Br17 -0.00004 -0.00042 0.00017
Br18 -0.00002 0.00153 0.00011
Pb1 -0.00030 -0.00041 -0.00136
Pb2 0.00983 -0.00655 0.00520

Br2 moved by -0.01500 0.00000 -0.00001
Li1 0.00034 -0.00026 -0.00022
Li2 0.00059 0.00070 0.00069
Al1 0.00036 -0.00060 0.00087
Al2 -0.00049 -0.00111 0.00078
Sc1 -0.00577 0.00367 -0.00814
Sc2 -0.00029 -0.00045 0.00045
Br1 0.00019 0.00042 0.00014
Br2 0.04615 -0.00794 0.01470
Br3 0.00000 -0.00027 -0.00106
Br4 -0.01140 0.00214 -0.00679
Br5 -0.00242 -0.00088 -0.00254
Br6 0.00050 0.00050 -0.00078
Br7 -0.00014 0.00091 -0.00017
Br8 0.00035 -0.00020 0.00343
Br9 -0.00034 -0.00044 -0.00044
Br10 -0.01327 -0.00556 0.00326
Br11 0.00011 0.00088 0.00052
Br12 0.00003 0.00169 -0.00133
Br13 -0.00012 0.00044 0.00005
Br14 -0.00253 -0.00019 0.00008
Br15 -0.00063 0.00046 0.00120
Br16 0.00069 0.00175 0.00058
Br17 0.00002 -0.00049 -0.00005
Br18 -0.00139 -0.00244 -0.00117
Pb1 0.00002 -0.00052 -0.00042
Pb2 -0.01054 0.00779 -0.00362

Br2 moved by 0.00056 0.01499 -0.00002
Li1 0.00027 -0.00044 -0.00073
Li2 -0.00002 0.00072 0.00052
Al1 0.00053 -0.00059 -0.00037
Al2 -0.00031 -0.00094 0.00021
Sc1 0.00350 0.00901 0.01144
Sc2 0.00093 0.00087 0.00053
Br1 0.00035 0.00023 0.00068
Br2 0.00667 -0.02765 -0.01709
Br3 -0.00001 -0.00034 -0.00076
Br4 -0.00288 -0.00095 -0.00347
Br5 -0.00056 -0.00106 0.00105
Br6 0.00004 0.00025 -0.00059
Br7 -0.00017 0.00107 0.00033
Br8 -0.00221 -0.00058 0.00273
Br9 -0.00034 -0.00062 -0.00009
Br10 0.00208 0.00348 0.00593
Br11 -0.00004 0.00085 0.00047
Br12 0.00051 0.00090 -0.00045
Br13 -0.00008 0.00038 0.00068
Br14 0.00047 -0.00012 0.00053
Br15 -0.00064 0.00037 0.00132
Br16 -0.00032 0.00172 -0.00354
Br17 0.00004 -0.00069 0.00014
Br18 0.00167 0.00810 -0.00123
Pb1 -0.00017 -0.00031 -0.00153
Pb2 -0.00930 0.00633 0.00330

Br2 moved by -0.00056 -0.01499 0.00002
Li1 -0.00014 0.00079 0.00088
Li2 0.00024 -0.00053 -0.00019
Al1 -0.00016 -0.00034 0.00144
Al2 -0.00017 0.00046 -0.00048
Sc1 -0.00301 -0.00873 -0.01255
Sc2 -0.00071 -0.00040 -0.00079
Br1 0.00024 0.00047 -0.00004
Br2 -0.00618 0.02894 0.01933
Br3 0.00006 -0.00032 -0.00084
Br4 0.00372 0.00155 0.00189
Br5 -0.00128 -0.00104 -0.00155
Br6 0.00065 0.00069 -0.00108
Br7 -0.00005 0.00071 -0.00016
Br8 0.00223 -0.00098 -0.00349
Br9 -0.00024 -0.00037 -0.00050
Br10 -0.00220 -0.00583 -0.00683
Br11 0.00002 0.00047 0.00068
Br12 0.00053 -0.00022 0.00027
Br13 -0.00006 0.00030 0.00016
Br14 0.00033 -0.00112 -0.00019
Br15 -0.00076 0.00030 0.00143
Br16 0.00079 0.00096 0.00457
Br17 -0.00006 -0.00022 -0.00002
Br18 -0.00330 -0.00921 0.00017
Pb1 -0.00012 -0.00062 -0.00023
Pb2 0.00963 -0.00571 -0.00186

Br2 moved by 0.00249 0.00147 0.01472
Li1 0.00055 -0.00104 -0.00231
Li2 0.00014 0.00051 0.00002
Al1 0.00195 -0.00065 -0.00402
Al2 -0.00028 -0.00230 -0.00051
Sc1 0.01421 0.00887 0.06248
Sc2 0.00030 0.00210 -0.00416
Br1 0.00063 -0.00042 0.00253
Br2 -0.02109 -0.01891 -0.09242
Br3 0.00039 -0.00041 0.00111
Br4 0.00952 -0.00134 -0.00070
Br5 0.00184 -0.00220 0.00689
Br6 -0.00186 0.00019 0.00666
Br7 -0.00044 0.00165 0.00157
Br8 -0.00635 0.00346 0.00233
Br9 -0.00043 -0.00116 0.00090
Br10 0.00965 0.00539 -0.00271
Br11 -0.00064 0.00020 0.00159
Br12 0.00024 0.00087 -0.00041
Br13 0.00037 0.00003 0.00157
Br14 0.00166 0.00028 0.00111
Br15 -0.00098 0.00073 0.00179
Br16 -0.00018 -0.00213 0.00620
Br17 -0.00042 -0.00080 0.00107
Br18 0.00110 0.00247 -0.00184
Pb1 0.00003 0.00038 -0.00453
Pb2 -0.00992 0.00424 0.01582

Br2 moved by -0.00249 -0.00147 -0.01472
Li1 -0.00043 0.00140 0.00245
Li2 0.00008 -0.00031 0.00034
Al1 -0.00161 -0.00028 0.00506
Al2 -0.00019 0.00183 0.00017
Sc1 -0.01219 -0.00769 -0.05883
Sc2 -0.00006 -0.00159 0.00389
Br1 -0.00004 0.00112 -0.00190
Br2 0.01960 0.01908 0.09010
Br3 -0.00034 -0.00026 -0.00270
Br4 -0.00854 0.00188 -0.00094
Br5 -0.00361 0.00006 -0.00721
Br6 0.00259 0.00077 -0.00857
Br7 0.00022 0.00012 -0.00138
Br8 0.00626 -0.00491 -0.00304
Br9 -0.00014 0.00017 -0.00148
Br10 -0.00971 -0.00773 0.00159
Br11 0.00062 0.00112 -0.00043
Br12 0.00080 -0.00021 0.00026
Br13 -0.00051 0.00066 -0.00074
Br14 -0.00092 -0.00155 -0.00080
Br15 -0.00043 -0.00006 0.00097
Br16 0.00063 0.00473 -0.00514
Br17 0.00039 -0.00011 -0.00095
Br18 -0.00253 -0.00339 0.00084
Pb1 -0.00031 -0.00131 0.00276
Pb2 0.01035 -0.00356 -0.01430

Br3 moved by 0.01500 0.00000 0.00001
Li1 0.00008 0.00022 -0.00011
Li2 -0.00040 -0.00054 -0.00040
Al1 0.00081 0.00056 -0.00027
Al2 -0.00034 -0.00017 -0.00070
Sc1 0.00069 0.00103 -0.00123
Sc2 0.00714 -0.00278 0.00933
Br1 0.00093 0.00191 0.00087
Br2 0.00010 0.00045 0.00148
Br3 -0.04598 0.00846 -0.01599
Br4 0.00038 0.00031 -0.00063
Br5 -0.00135 -0.00156 -0.00020
Br6 0.00024 0.00027 -0.00060
Br7 0.00231 0.00039 0.00009
Br8 0.00009 -0.00087 0.00006
Br9 0.00024 -0.00221 0.00196
Br10 -0.00026 -0.00144 -0.00039
Br11 0.01294 0.00510 -0.00314
Br12 0.00059 0.00028 0.00007
Br13 -0.00063 -0.00008 -0.00337
Br14 0.00048 -0.00055 0.00041
Br15 -0.00088 0.00034 0.00170
Br16 0.00169 0.00109 0.00298
Br17 0.01175 -0.00254 0.00614
Br18 -0.00062 -0.00058 -0.00022
Pb1 0.00987 -0.00745 0.00211
Pb2 0.00013 0.00038 0.00009

Br3 moved by -0.01500 0.00000 -0.00001
Li1 0.00005 0.00012 0.00024
Li2 0.00063 0.00074 0.00075
Al1 -0.00041 -0.00148 0.00133
Al2 -0.00015 -0.00033 0.00041
Sc1 -0.00017 -0.00051 0.00032
Sc2 -0.00691 0.00315 -0.00986
Br1 -0.00037 -0.00122 -0.00022
Br2 0.00005 0.00052 0.00073
Br3 0.04493 -0.00846 0.01499
Br4 0.00048 0.00027 -0.00097
Br5 -0.00047 -0.00058 -0.00019
Br6 0.00045 0.00067 -0.00106
Br7 -0.00255 0.00142 0.00016
Br8 -0.00007 -0.00067 -0.00086
Br9 -0.00083 0.00117 -0.00249
Br10 0.00002 -0.00100 -0.00061
Br11 -0.01278 -0.00383 0.00412
Br12 0.00044 0.00041 -0.00025
Br13 0.00047 0.00076 0.00417
Br14 0.00034 -0.00068 -0.00006
Br15 -0.00052 0.00034 0.00104
Br16 -0.00121 0.00159 -0.00194
Br17 -0.01197 0.00174 -0.00627
Br18 -0.00083 -0.00033 -0.00083
Pb1 -0.00899 0.00593 -0.00400
Pb2 0.00038 0.00026 0.00138

Br3 moved by 0.00056 0.01499 -0.00002
Li1 0.00000 0.00011 -0.00017
Li2 -0.00001 0.00074 0.00059
Al1 0.00018 -0.00114 0.00088
Al2 0.00000 -0.00037 -0.00074
Sc1 0.00109 0.00086 0.00047
Sc2 0.00422 0.00959 0.01365
Br1 0.00201 0.00835 -0.00018
Br2 0.00002 0.00047 0.00105
Br3 0.00665 -0.02893 -0.02081
Br4 0.00050 0.00007 -0.00079
Br5 -0.00148 -0.00068 -0.00420
Br6 0.00036 0.00053 -0.00093
Br7 -0.00001 0.00149 0.00056
Br8 -0.00001 -0.00074 -0.00023
Br9 -0.00009 0.00018 -0.00094
Br10 -0.00012 -0.00103 -0.00066
Br11 0.00195 0.00470 0.00667
Br12 0.00051 0.00027 0.00002
Br13 -0.00204 0.00030 0.00333
Br14 0.00040 -0.00047 0.00031
Br15 -0.00089 0.00034 0.00133
Br16 0.00053 0.00130 0.00164
Br17 -0.00345 -0.00165 -0.00266
Br18 -0.00070 -0.00055 -0.00027
Pb1 -0.00983 0.00582 0.00178
Pb2 0.00023 0.00041 0.00033

Br3 moved by -0.00056 -0.01499 0.00002
Li1 0.00013 0.00023 0.00030
Li2 0.00023 -0.00054 -0.00026
Al1 0.00019 0.00018 0.00016
Al2 -0.00047 -0.00014 0.00043
Sc1 -0.00055 -0.00033 -0.00137
Sc2 -0.00392 -0.00884 -0.01366
Br1 -0.00125 -0.00751 0.00083
Br2 0.00013 0.00049 0.00116
Br3 -0.00695 0.02792 0.01909
Br4 0.00036 0.00050 -0.00082
Br5 -0.00034 -0.00145 0.00371
Br6 0.00033 0.00041 -0.00074
Br7 -0.00021 0.00030 -0.00037
Br8 0.00003 -0.00080 -0.00057
Br9 -0.00049 -0.00117 0.00035
Br10 -0.00012 -0.00141 -0.00034
Br11 -0.00207 -0.00346 -0.00561
Br12 0.00052 0.00041 -0.00020
Br13 0.00190 0.00041 -0.00253
Br14 0.00041 -0.00076 0.00004
Br15 -0.00051 0.00034 0.00142
Br16 -0.00003 0.00136 -0.00060
Br17 0.00344 0.00072 0.00276
Br18 -0.00075 -0.00037 -0.00077
Pb1 0.00973 -0.00673 -0.00353
Pb2 0.00027 0.00023 0.00113

Br3 moved by 0.00249 0.00147 0.01472
Li1 -0.00036 0.00016 -0.00148
Li2 0.00015 0.00049 0.00004
Al1 0.00035 -0.00209 -0.00025
Al2 0.00108 -0.00068 -0.00408
Sc1 0.00048 0.00214 -0.00427
Sc2 0.01545 0.00866 0.06659
Br1 0.00193 0.00248 -0.00065
Br2 0.00033 0.00051 0.00301
Br3 -0.02093 -0.02053 -0.09602
Br4 0.00004 -0.00004 0.00012
Br5 -0.00125 -0.00423 0.00500
Br6 -0.00012 0.00064 -0.00007
Br7 0.00098 0.00176 0.00155
Br8 0.00045 -0.00107 0.00068
Br9 -0.00066 -0.00024 -0.00069
Br10 -0.00070 -0.00166 0.00044
Br11 0.00986 0.00703 -0.00209
Br12 0.00062 -0.00014 0.00081
Br13 -0.00623 0.00443 0.00297
Br14 0.00046 0.00017 0.00123
Br15 -0.00217 0.00061 0.00651
Br16 0.00274 0.00017 0.00729
Br17 0.00904 -0.00218 0.00013
Br18 -0.00050 -0.00118 0.00156
Pb1 -0.01164 0.00390 0.01418
Pb2 0.00059 0.00091 -0.00249

Br3 moved by -0.00249 -0.00147 -0.01472
Li1 0.00048 0.00017 0.00163
Li2 0.00008 -0.00030 0.00027
Al1 0.00001 0.00111 0.00136
Al2 -0.00154 0.00017 0.00381
Sc1 0.00004 -0.00166 0.00338
Sc2 -0.01689 -0.00891 -0.07184
Br1 -0.00136 -0.00178 0.00123
Br2 -0.00018 0.00046 -0.00082
Br3 0.02281 0.02068 0.09941
Br4 0.00082 0.00062 -0.00172
Br5 -0.00055 0.00218 -0.00551
Br6 0.00082 0.00031 -0.00162
Br7 -0.00114 0.00006 -0.00135
Br8 -0.00043 -0.00047 -0.00148
Br9 0.00007 -0.00072 0.00007
Br10 0.00047 -0.00077 -0.00145
Br11 -0.01005 -0.00578 0.00336
Br12 0.00040 0.00083 -0.00099
Br13 0.00620 -0.00383 -0.00221
Br14 0.00035 -0.00140 -0.00089
Br15 0.00075 0.00005 -0.00360
Br16 -0.00231 0.00252 -0.00644
Br17 -0.00920 0.00132 0.00002
Br18 -0.00096 0.00027 -0.00260
Pb1 0.01140 -0.00487 -0.01596
Pb2 -0.00009 -0.00027 0.00396

Br4 moved by 0.01500 0.00000 0.00001
Li1 0.00017 -0.00029 0.00033
Li2 0.00197 0.00091 0.00255
Al1 0.00039 -0.00065 0.00124
Al2 0.00022 -0.00095 0.00197
Sc1 0.02046 -0.01412 -0.00740
Sc2 0.00036 -0.00088 0.00074
Br1 0.00016 0.00049 0.00004
Br2 0.01188 -0.00318 0.00856
Br3 -0.00002 -0.00026 -0.00119
Br4 -0.06090 0.01477 0.00824
Br5 -0.00080 -0.00206 -0.00465
Br6 0.00032 0.00053 -0.00106
Br7 -0.00013 0.00092 -0.00027
Br8 0.01141 0.00098 0.00066
Br9 -0.00040 -0.00041 -0.00054
Br10 -0.00158 -0.00465 0.00091
Br11 0.00014 0.00086 0.00036
Br12 -0.00004 0.00106 -0.00085
Br13 -0.00026 0.00034 0.00052
Br14 0.00038 -0.00018 -0.00024
Br15 -0.00053 0.00037 0.00082
Br16 0.01210 0.00323 -0.00218
Br17 0.00023 -0.00043 -0.00016
Br18 0.00278 0.00136 -0.00374
Pb1 -0.00024 -0.00061 -0.00020
Pb2 0.00193 0.00285 -0.00443

Br4 moved by -0.01500 0.00000 -0.00001
Li1 -0.00004 0.00062 -0.00019
Li2 -0.00169 -0.00068 -0.00203
Al1 -0.00002 -0.00028 -0.00020
Al2 -0.00070 0.00044 -0.00228
Sc1 -0.02157 0.01599 0.00713
Sc2 -0.00016 0.00135 -0.00104
Br1 0.00043 0.00021 0.00061
Br2 -0.01197 0.00429 -0.00656
Br3 0.00008 -0.00041 -0.00040
Br4 0.06350 -0.01587 -0.01051
Br5 -0.00096 -0.00007 0.00422
Br6 0.00038 0.00041 -0.00060
Br7 -0.00009 0.00086 0.00045
Br8 -0.01143 -0.00242 -0.00143
Br9 -0.00018 -0.00059 -0.00003
Br10 0.00139 0.00223 -0.00192
Br11 -0.00016 0.00047 0.00080
Br12 0.00107 -0.00036 0.00066
Br13 0.00013 0.00036 0.00028
Br14 0.00042 -0.00106 0.00062
Br15 -0.00088 0.00031 0.00193
Br16 -0.01171 -0.00063 0.00336
Br17 -0.00026 -0.00048 0.00029
Br18 -0.00420 -0.00236 0.00265
Pb1 -0.00003 -0.00031 -0.00158
Pb2 -0.00132 -0.00200 0.00579

Br4 moved by 0.00056 0.01499 -0.00002
Li1 0.00001 -0.00019 0.00033
Li2 0.00239 0.00321 0.00567
Al1 0.00008 -0.00048 0.00105
Al2 0.00047 -0.00166 0.00087
Sc1 -0.02248 0.02529 0.00528
Sc2 -0.00013 0.00182 0.00149
Br1 0.00020 0.00043 0.00000
Br2 -0.00138 -0.00085 0.00020
Br3 0.00004 -0.00054 -0.00114
Br4 0.01352 -0.07089 0.00086
Br5 -0.00237 -0.00131 0.00412
Br6 0.00048 0.00048 -0.00111
Br7 -0.00007 0.00082 -0.00023
Br8 0.00116 0.00292 0.00184
Br9 -0.00034 -0.00036 -0.00052
Br10 -0.00100 0.00766 -0.00133
Br11 0.00009 0.00088 0.00048
Br12 -0.00001 0.00142 -0.00104
Br13 0.00026 0.00119 -0.00350
Br14 0.00010 -0.00042 0.00069
Br15 -0.00062 0.00037 0.00103
Br16 0.00175 0.00017 -0.00214
Br17 0.00002 -0.00083 -0.00020
Br18 -0.00057 0.00618 -0.00085
Pb1 0.00048 -0.00023 0.00037
Pb2 0.00792 0.02492 -0.01222

Br4 moved by -0.00056 -0.01499 0.00002
Li1 0.00012 0.00052 -0.00019
Li2 -0.00215 -0.00309 -0.00532
Al1 0.00029 -0.00046 0.00000
Al2 -0.00095 0.00114 -0.00111
Sc1 0.02209 -0.02450 -0.00595
Sc2 0.00036 -0.00136 -0.00176
Br1 0.00039 0.00026 0.00064
Br2 0.00155 0.00178 0.00204
Br3 0.00001 -0.00012 -0.00046
Br4 -0.01241 0.07005 -0.00200
Br5 0.00057 -0.00083 -0.00456
Br6 0.00022 0.00046 -0.00056
Br7 -0.00015 0.00096 0.00041
Br8 -0.00106 -0.00439 -0.00260
Br9 -0.00024 -0.00064 -0.00006
Br10 0.00064 -0.01004 0.00033
Br11 -0.00011 0.00045 0.00068
Br12 0.00103 -0.00073 0.00085
Br13 -0.00040 -0.00051 0.00439
Br14 0.00071 -0.00079 -0.00033
Br15 -0.00078 0.00031 0.00170
Br16 -0.00129 0.00254 0.00312
Br17 -0.00005 -0.00007 0.00031
Br18 -0.00082 -0.00709 -0.00026
Pb1 -0.00078 -0.00070 -0.00214
Pb2 -0.00679 -0.02313 0.01285

Br4 moved by 0.00249 0.00147 0.01472
Li1 -0.00009 0.00034 -0.00085
Li2 0.00394 0.00261 0.01087
Al1 0.00018 -0.00025 -0.00168
Al2 -0.00021 -0.00082 -0.00222
Sc1 -0.00458 0.00309 0.01113
Sc2 0.00118 0.00184 -0.00114
Br1 0.00056 -0.00006 0.00122
Br2 0.00779 -0.00307 0.00162
Br3 0.00019 -0.00033 -0.00001
Br4 0.00058 -0.00323 -0.04518
Br5 -0.00614 0.00251 0.00747
Br6 0.00006 0.00041 0.00008
Br7 -0.00012 0.00112 0.00104
Br8 0.00206 0.00292 -0.00159
Br9 -0.00012 -0.00085 0.00041
Br10 0.00163 0.00030 -0.00332
Br11 -0.00044 0.00058 0.00084
Br12 0.00089 -0.00006 0.00042
Br13 -0.00024 -0.00136 0.00445
Br14 -0.00005 -0.00083 0.00376
Br15 -0.00109 0.00053 0.00211
Br16 0.00012 0.00090 0.00101
Br17 -0.00017 -0.00071 0.00073
Br18 -0.00359 -0.00295 0.00183
Pb1 -0.00036 -0.00020 -0.00318
Pb2 -0.00199 -0.00244 0.01018

Br4 moved by -0.00249 -0.00147 -0.01472
Li1 0.00022 0.00000 0.00098
Li2 -0.00327 -0.00226 -0.00970
Al1 0.00020 -0.00069 0.00273
Al2 -0.00027 0.00033 0.00192
Sc1 0.00516 -0.00268 -0.01212
Sc2 -0.00095 -0.00135 0.00089
Br1 0.00003 0.00076 -0.00057
Br2 -0.00780 0.00410 0.00056
Br3 -0.00013 -0.00034 -0.00159
Br4 -0.00020 0.00363 0.04273
Br5 0.00421 -0.00452 -0.00773
Br6 0.00063 0.00053 -0.00174
Br7 -0.00010 0.00066 -0.00086
Br8 -0.00195 -0.00446 0.00079
Br9 -0.00046 -0.00015 -0.00099
Br10 -0.00187 -0.00276 0.00233
Br11 0.00041 0.00074 0.00032
Br12 0.00015 0.00073 -0.00060
Br13 0.00009 0.00198 -0.00352
Br14 0.00089 -0.00039 -0.00357
Br15 -0.00031 0.00014 0.00063
Br16 0.00038 0.00178 -0.00006
Br17 0.00014 -0.00020 -0.00061
Br18 0.00216 0.00201 -0.00290
Pb1 0.00007 -0.00073 0.00141
Pb2 0.00257 0.00313 -0.00871

Br5 moved by 0.01500 0.00000 0.00001
Li1 0.00009 0.00015 -0.00007
Li2 0.00088 -0.00103 -0.00039
Al1 -0.00003 -0.00026 0.00005
Al2 -0.00035 -0.00021 -0.00022
Sc1 0.01099 0.00391 0.01336
Sc2 0.01097 0.01307 -0.00252
Br1 0.00088 0.00060 0.00105
Br2 0.00158 0.00079 0.00361
Br3 -0.00041 -0.00089 -0.00103
Br4 0.00050 -0.00119 -0.00594
Br5 -0.04764 -0.01657 -0.00998
Br6 0.00024 0.00044 -0.00051
Br7 -0.00011 0.00090 0.00020
Br8 0.00593 -0.00155 0.00148
Br9 -0.00018 -0.00047 -0.00024
Br10 -0.00082 -0.00116 -0.00199
Br11 0.00338 0.00126 -0.00093
Br12 0.00058 0.00028 -0.00005
Br13 0.00004 -0.00381 0.00171
Br14 0.00047 -0.00049 0.00012
Br15 -0.00073 0.00035 0.00147
Br16 0.00495 0.00740 0.00415
Br17 0.01166 0.00044 -0.00214
Br18 -0.00050 -0.00041 -0.00052
Pb1 -0.00140 -0.00117 -0.00160
Pb2 -0.00096 -0.00039 0.00095

Br5 moved by -0.01500 0.00000 -0.00001
Li1 0.00004 0.00018 0.00021
Li2 -0.00031 0.00100 0.00059
Al1 0.00040 -0.00067 0.00099
Al2 -0.00013 -0.00030 -0.00007
Sc1 -0.01038 -0.00340 -0.01463
Sc2 -0.01074 -0.01303 0.00243
Br1 -0.00028 0.00009 -0.00040
Br2 -0.00144 0.00018 -0.00138
Br3 0.00047 0.00023 -0.00058
Br4 0.00034 0.00177 0.00433
Br5 0.04560 0.01524 0.00980
Br6 0.00045 0.00050 -0.00115
Br7 -0.00012 0.00088 -0.00002
Br8 -0.00594 0.00005 -0.00241
Br9 -0.00039 -0.00053 -0.00034
Br10 0.00057 -0.00129 0.00102
Br11 -0.00341 0.00012 0.00210
Br12 0.00045 0.00041 -0.00013
Br13 -0.00021 0.00451 -0.00088
Br14 0.00034 -0.00074 0.00024
Br15 -0.00067 0.00032 0.00128
Br16 -0.00449 -0.00482 -0.00323
Br17 -0.01175 -0.00150 0.00244
Br18 -0.00095 -0.00051 -0.00054
Pb1 0.00111 0.00027 -0.00018
Pb2 0.00146 0.00103 0.00053

Br5 moved by 0.00056 0.01499 -0.00002
Li1 0.00013 0.00008 0.00055
Li2 -0.00450 0.00537 0.00109
Al1 -0.00024 -0.00028 0.00130
Al2 -0.00064 -0.00026 0.00065
Sc1 0.00706 0.00879 0.01136
Sc2 0.01237 0.02853 -0.00851
Br1 0.00065 0.00057 0.00062
Br2 -0.00004 0.00049 0.00009
Br3 -0.00048 0.00005 -0.00402
Br4 -0.00056 0.00004 0.00277
Br5 -0.01803 -0.07113 -0.00165
Br6 0.00056 0.00044 -0.00123
Br7 -0.00009 0.00071 -0.00034
Br8 -0.00115 -0.00096 -0.00256
Br9 -0.00019 -0.00025 -0.00066
Br10 0.00077 0.00195 -0.00807
Br11 0.00056 0.00905 0.00130
Br12 0.00057 0.00061 -0.00049
Br13 -0.00431 0.01191 -0.00103
Br14 0.00034 -0.00085 -0.00008
Br15 -0.00047 0.00026 0.00099
Br16 0.00633 0.00515 0.00637
Br17 0.00227 -0.00157 -0.00064
Br18 -0.00070 -0.00039 -0.00089
Pb1 0.00042 -0.00003 0.00076
Pb2 -0.00064 0.00169 0.00234

Br5 moved by -0.00056 -0.01499 0.00002
Li1 0.00000 0.00026 -0.00042
Li2 0.00490 -0.00522 -0.00078
Al1 0.00061 -0.00065 -0.00029
Al2 0.00016 -0.00025 -0.00096
Sc1 -0.00651 -0.00811 -0.01214
Sc2 -0.01330 -0.02990 0.00920
Br1 -0.00004 0.00012 0.00005
Br2 0.00021 0.00049 0.00217
Br3 0.00053 -0.00071 0.00246
Br4 0.00141 0.00056 -0.00435
Br5 0.01721 0.07092 0.00025
Br6 0.00013 0.00050 -0.00042
Br7 -0.00014 0.00107 0.00053
Br8 0.00119 -0.00061 0.00175
Br9 -0.00039 -0.00075 0.00009
Br10 -0.00100 -0.00436 0.00692
Br11 -0.00068 -0.00771 -0.00009
Br12 0.00046 0.00008 0.00031
Br13 0.00431 -0.01145 0.00190
Br14 0.00047 -0.00038 0.00044
Br15 -0.00094 0.00042 0.00176
Br16 -0.00598 -0.00254 -0.00551
Br17 -0.00232 0.00071 0.00073
Br18 -0.00075 -0.00053 -0.00016
Pb1 -0.00068 -0.00093 -0.00255
Pb2 0.00113 -0.00102 -0.00088

Br5 moved by 0.00249 0.00147 0.01472
Li1 -0.00004 0.00028 -0.00158
Li2 -0.00329 0.00161 0.00640
Al1 0.00036 -0.00004 -0.00306
Al2 0.00024 -0.00062 -0.00329
Sc1 0.01356 0.00418 0.03735
Sc2 0.00396 0.00595 0.00893
Br1 0.00129 0.00008 0.00341
Br2 0.00253 0.00173 0.00789
Br3 -0.00011 -0.00432 0.00455
Br4 -0.00396 0.00440 0.00653
Br5 -0.01922 -0.01120 -0.07641
Br6 -0.00039 0.00037 0.00108
Br7 -0.00018 0.00113 0.00132
Br8 0.00393 -0.00205 -0.00033
Br9 -0.00007 -0.00089 0.00064
Br10 -0.00128 -0.00653 0.00481
Br11 -0.00244 -0.00040 0.00148
Br12 0.00067 -0.00001 0.00075
Br13 0.00113 -0.00191 -0.00146
Br14 0.00058 -0.00011 0.00123
Br15 -0.00137 0.00061 0.00268
Br16 0.00538 0.00847 -0.00153
Br17 -0.00062 -0.00293 0.00084
Br18 -0.00062 -0.00077 0.00075
Pb1 -0.00062 0.00126 -0.00257
Pb2 0.00058 0.00170 -0.00039

Br5 moved by -0.00249 -0.00147 -0.01472
Li1 0.00017 0.00005 0.00173
Li2 0.00359 -0.00143 -0.00608
Al1 0.00001 -0.00089 0.00413
Al2 -0.00072 0.00012 0.00302
Sc1 -0.01442 -0.00390 -0.04135
Sc2 -0.00373 -0.00541 -0.00923
Br1 -0.00067 0.00065 -0.00268
Br2 -0.00242 -0.00078 -0.00582
Br3 0.00014 0.00354 -0.00602
Br4 0.00493 -0.00394 -0.00829
Br5 0.01870 0.00929 0.07929
Br6 0.00109 0.00057 -0.00276
Br7 -0.00004 0.00064 -0.00116
Br8 -0.00398 0.00053 -0.00044
Br9 -0.00051 -0.00010 -0.00123
Br10 0.00107 0.00422 -0.00593
Br11 0.00243 0.00178 -0.00033
Br12 0.00036 0.00070 -0.00094
Br13 -0.00130 0.00269 0.00225
Br14 0.00023 -0.00113 -0.00088
Br15 -0.00003 0.00007 0.00006
Br16 -0.00498 -0.00589 0.00253
Br17 0.00065 0.00201 -0.00074
Br18 -0.00083 -0.00015 -0.00181
Pb1 0.00032 -0.00219 0.00085
Pb2 -0.00007 -0.00108 0.00184

Br6 moved by 0.01500 0.00000 0.00001
Li1 0.00461 -0.00630 -0.00076
Li2 0.00011 -0.00003 0.00065
Al1 0.04907 -0.01031 -0.05919
Al2 -0.00176 0.00109 0.00117
Sc1 0.00077 0.00021 0.00164
Sc2 -0.00002 -0.00029 0.00112
Br1 -0.00126 -0.00003 0.00195
Br2 -0.00008 0.00018 -0.00111
Br3 -0.00008 -0.00031 -0.00126
Br4 0.00040 0.00042 -0.00110
Br5 -0.00101 -0.00085 -0.00097
Br6 -0.07040 0.02037 0.06791
Br7 0.00285 -0.00687 -0.00563
Br8 0.00012 -0.00082 -0.00082
Br9 0.00686 0.00328 -0.00687
Br10 -0.00005 -0.00134 -0.00076
Br11 0.00033 0.00091 0.00007
Br12 0.00129 0.00086 0.00038
Br13 -0.00038 0.00043 -0.00033
Br14 0.00694 -0.00251 0.00157
Br15 0.00106 0.00123 0.00077
Br16 0.00022 0.00161 -0.00024
Br17 0.00013 -0.00038 -0.00037
Br18 -0.00047 -0.00066 -0.00055
Pb1 0.00120 -0.00017 0.00143
Pb2 -0.00048 0.00029 0.00132

Br6 moved by -0.01500 0.00000 -0.00001
Li1 -0.00455 0.00653 0.00092
Li2 0.00011 0.00023 -0.00033
Al1 -0.04792 0.00906 0.05774
Al2 0.00132 -0.00159 -0.00145
Sc1 -0.00024 0.00030 -0.00256
Sc2 0.00025 0.00077 -0.00140
Br1 0.00184 0.00071 -0.00122
Br2 0.00023 0.00079 0.00330
Br3 0.00013 -0.00035 -0.00033
Br4 0.00046 0.00016 -0.00050
Br5 -0.00081 -0.00128 0.00054
Br6 0.07019 -0.01893 -0.06711
Br7 -0.00309 0.00857 0.00575
Br8 -0.00010 -0.00072 0.00002
Br9 -0.00736 -0.00420 0.00614
Br10 -0.00018 -0.00109 -0.00024
Br11 -0.00036 0.00041 0.00109
Br12 -0.00026 -0.00016 -0.00056
Br13 0.00024 0.00026 0.00117
Br14 -0.00609 0.00119 -0.00110
Br15 -0.00246 -0.00056 0.00198
Br16 0.00025 0.00107 0.00122
Br17 -0.00016 -0.00053 0.00050
Br18 -0.00099 -0.00026 -0.00050
Pb1 -0.00147 -0.00075 -0.00320
Pb2 0.00100 0.00035 0.00014

Br6 moved by 0.00056 0.01499 -0.00002
Li1 -0.00444 0.01175 -0.00031
Li2 0.00008 0.00009 0.00021
Al1 -0.00920 0.01302 0.01264
Al2 -0.00101 0.00034 0.00086
Sc1 0.00026 0.00017 -0.00028
Sc2 0.00001 0.00007 -0.00023
Br1 0.00038 -0.00158 -0.00243
Br2 0.00004 0.00026 0.00074
Br3 -0.00017 -0.00026 -0.00062
Br4 0.00049 0.00030 -0.00088
Br5 -0.00094 -0.00108 -0.00034
Br6 0.01724 -0.03898 -0.01241
Br7 -0.00738 0.00795 0.00756
Br8 -0.00004 -0.00074 -0.00051
Br9 0.00499 -0.00005 -0.00401
Br10 -0.00006 -0.00117 -0.00057
Br11 -0.00009 0.00091 0.00054
Br12 0.00147 0.00139 -0.00046
Br13 -0.00004 0.00037 0.00051
Br14 -0.00157 -0.00018 -0.00102
Br15 0.00030 0.00941 0.00122
Br16 0.00022 0.00136 0.00046
Br17 0.00012 -0.00028 0.00008
Br18 -0.00053 -0.00049 -0.00074
Pb1 -0.00031 -0.00281 -0.00097
Pb2 0.00019 0.00023 0.00097

Br6 moved by -0.00056 -0.01499 0.00002
Li1 0.00497 -0.01232 0.00069
Li2 0.00015 0.00011 0.00011
Al1 0.00925 -0.01369 -0.01107
Al2 0.00052 -0.00086 -0.00115
Sc1 0.00026 0.00034 -0.00065
Sc2 0.00022 0.00042 -0.00007
Br1 0.00020 0.00224 0.00316
Br2 0.00011 0.00071 0.00147
Br3 0.00023 -0.00040 -0.00097
Br4 0.00037 0.00028 -0.00072
Br5 -0.00087 -0.00104 -0.00009
Br6 -0.01660 0.04064 0.00995
Br7 0.00727 -0.00625 -0.00748
Br8 0.00006 -0.00080 -0.00028
Br9 -0.00557 -0.00098 0.00345
Br10 -0.00018 -0.00126 -0.00043
Br11 0.00007 0.00041 0.00062
Br12 -0.00041 -0.00068 0.00029
Br13 -0.00010 0.00032 0.00033
Br14 0.00237 -0.00103 0.00137
Br15 -0.00184 -0.00872 0.00155
Br16 0.00025 0.00131 0.00053
Br17 -0.00015 -0.00063 0.00005
Br18 -0.00092 -0.00042 -0.00031
Pb1 0.00004 0.00190 -0.00082
Pb2 0.00032 0.00040 0.00048

Br6 moved by 0.00249 0.00147 0.01472
Li1 -0.00095 0.00080 0.00317
Li2 0.00017 0.00039 -0.00106
Al1 -0.04613 0.01006 0.07920
Al2 -0.00058 0.00239 0.00018
Sc1 -0.00040 0.00068 -0.00465
Sc2 0.00020 0.00092 -0.00285
Br1 -0.00220 -0.00237 0.01370
Br2 -0.00001 0.00066 0.00842
Br3 0.00021 -0.00042 -0.00010
Br4 0.00020 0.00005 0.00012
Br5 -0.00062 -0.00144 0.00156
Br6 0.05526 -0.01366 -0.10339
Br7 -0.00549 0.00717 0.00167
Br8 0.00012 -0.00079 0.00087
Br9 -0.00386 -0.00180 0.00057
Br10 -0.00052 -0.00120 0.00018
Br11 -0.00038 0.00031 0.00116
Br12 0.00140 0.00040 -0.00011
Br13 0.00012 -0.00014 0.00150
Br14 0.00289 -0.00302 0.00199
Br15 -0.00075 0.00015 -0.00037
Br16 0.00031 0.00086 0.00201
Br17 -0.00054 -0.00081 0.00106
Br18 -0.00040 -0.00118 -0.00002
Pb1 0.00094 0.00197 -0.00279
Pb2 0.00100 -0.00002 -0.00202

Br6 moved by -0.00249 -0.00147 -0.01472
Li1 0.00107 -0.00045 -0.00300
Li2 0.00005 -0.00020 0.00138
Al1 0.04971 -0.01145 -0.08145
Al2 0.00008 -0.00287 -0.00042
Sc1 0.00092 -0.00017 0.00373
Sc2 0.00003 -0.00044 0.00255
Br1 0.00284 0.00311 -0.01341
Br2 0.00014 0.00029 -0.00598
Br3 -0.00016 -0.00024 -0.00148
Br4 0.00066 0.00053 -0.00172
Br5 -0.00120 -0.00069 -0.00198
Br6 -0.05790 0.01503 0.10504
Br7 0.00531 -0.00540 -0.00145
Br8 -0.00010 -0.00074 -0.00166
Br9 0.00326 0.00079 -0.00110
Br10 0.00029 -0.00123 -0.00119
Br11 0.00035 0.00101 0.00001
Br12 -0.00035 0.00031 -0.00007
Br13 -0.00025 0.00083 -0.00065
Br14 -0.00204 0.00175 -0.00164
Br15 -0.00061 0.00053 0.00308
Br16 0.00016 0.00181 -0.00102
Br17 0.00051 -0.00010 -0.00093
Br18 -0.00105 0.00026 -0.00105
Pb1 -0.00125 -0.00292 0.00097
Pb2 -0.00050 0.00065 0.00348

Br7 moved by 0.01500 0.00000 0.00001
Li1 0.00438 -0.00141 -0.00496
Li2 0.00022 0.00011 0.00033
Al1 0.02104 -0.03401 0.00054
Al2 -0.00135 0.00056 0.00027
Sc1 0.00034 0.00027 -0.00010
Sc2 -0.00012 0.00044 -0.00015
Br1 0.00087 -0.00502 0.00351
Br2 0.00010 0.00042 0.00077
Br3 0.00246 -0.00034 -0.00017
Br4 0.00041 0.00033 -0.00081
Br5 -0.00090 -0.00104 -0.00029
Br6 0.00332 -0.00693 -0.00606
Br7 -0.03762 0.04026 0.00205
Br8 0.00009 -0.00078 -0.00043
Br9 -0.00084 0.00380 -0.00072
Br10 -0.00015 -0.00126 -0.00052
Br11 0.00014 0.00069 0.00066
Br12 0.00096 0.00005 0.00041
Br13 -0.00032 0.00023 0.00006
Br14 0.00112 0.00017 0.00217
Br15 0.00373 -0.00030 0.00033
Br16 0.00030 0.00136 0.00034
Br17 0.00015 -0.00083 -0.00075
Br18 -0.00065 -0.00041 -0.00076
Pb1 0.00242 0.00349 0.00361
Pb2 -0.00008 0.00014 0.00069

Br7 moved by -0.01500 0.00000 -0.00001
Li1 -0.00424 0.00173 0.00527
Li2 0.00001 0.00009 0.00000
Al1 -0.02027 0.03345 0.00048
Al2 0.00085 -0.00107 -0.00056
Sc1 0.00020 0.00024 -0.00080
Sc2 0.00035 0.00005 -0.00012
Br1 -0.00027 0.00574 -0.00290
Br2 0.00004 0.00054 0.00143
Br3 -0.00240 -0.00036 -0.00151
Br4 0.00045 0.00025 -0.00079
Br5 -0.00091 -0.00109 -0.00015
Br6 -0.00263 0.00795 0.00446
Br7 0.03697 -0.03884 -0.00212
Br8 -0.00007 -0.00076 -0.00037
Br9 0.00022 -0.00485 0.00015
Br10 -0.00009 -0.00117 -0.00048
Br11 -0.00017 0.00063 0.00050
Br12 0.00006 0.00064 -0.00059
Br13 0.00019 0.00046 0.00078
Br14 -0.00031 -0.00139 -0.00180
Br15 -0.00512 0.00092 0.00250
Br16 0.00018 0.00132 0.00064
Br17 -0.00018 -0.00008 0.00088
Br18 -0.00081 -0.00050 -0.00030
Pb1 -0.00262 -0.00440 -0.00538
Pb2 0.00057 0.00050 0.00078

Br7 moved by 0.00056 0.01499 -0.00002
Li1 -0.00122 0.00398 0.00196
Li2 0.00016 0.00033 -0.00006
Al1 -0.03142 0.09711 -0.00003
Al2 0.00023 0.00152 0.00154
Sc1 0.00009 0.00024 -0.00128
Sc2 -0.00058 0.00093 -0.00045
Br1 -0.00250 0.00824 -0.00564
Br2 0.00005 0.00066 0.00184
Br3 -0.00040 0.00029 0.00012
Br4 0.00046 0.00023 -0.00058
Br5 -0.00090 -0.00124 0.00004
Br6 -0.00731 0.00760 0.00599
Br7 0.03944 -0.13335 -0.00344
Br8 -0.00002 -0.00077 -0.00019
Br9 0.00225 0.01825 -0.00227
Br10 -0.00020 -0.00102 -0.00036
Br11 -0.00191 0.00138 0.00131
Br12 0.00010 0.00167 -0.00263
Br13 0.00143 0.00009 0.00272
Br14 0.00120 -0.00110 0.00202
Br15 -0.00047 0.00025 -0.00046
Br16 0.00030 0.00118 0.00081
Br17 0.00048 -0.00019 -0.00042
Br18 -0.00074 -0.00065 -0.00062
Pb1 0.00065 -0.00536 -0.00008
Pb2 0.00082 -0.00031 0.00015

Br7 moved by -0.00056 -0.01499 0.00002
Li1 0.00134 -0.00367 -0.00181
Li2 0.00006 -0.00015 0.00040
Al1 0.02910 -0.09120 0.00072
Al2 -0.00070 -0.00205 -0.00180
Sc1 0.00044 0.00027 0.00042
Sc2 0.00083 -0.00048 0.00017
Br1 0.00304 -0.00754 0.00626
Br2 0.00009 0.00030 0.00034
Br3 0.00045 -0.00094 -0.00171
Br4 0.00041 0.00036 -0.00104
Br5 -0.00092 -0.00088 -0.00049
Br6 0.00789 -0.00662 -0.00756
Br7 -0.03688 0.12823 0.00396
Br8 0.00004 -0.00076 -0.00063
Br9 -0.00273 -0.01915 0.00166
Br10 -0.00003 -0.00141 -0.00065
Br11 0.00192 -0.00005 -0.00017
Br12 0.00093 -0.00099 0.00248
Br13 -0.00161 0.00061 -0.00195
Br14 -0.00040 -0.00015 -0.00169
Br15 -0.00092 0.00043 0.00321
Br16 0.00017 0.00151 0.00016
Br17 -0.00051 -0.00072 0.00056
Br18 -0.00071 -0.00026 -0.00044
Pb1 -0.00094 0.00435 -0.00173
Pb2 -0.00033 0.00095 0.00135

Br7 moved by 0.00249 0.00147 0.01472
Li1 -0.00363 0.00195 0.00696
Li2 -0.00002 0.00047 -0.00110
Al1 0.00175 -0.00098 0.01529
Al2 -0.00143 0.00094 -0.00141
Sc1 0.00021 0.00094 -0.00362
Sc2 0.00059 0.00098 -0.00203
Br1 0.00329 -0.00425 0.00059
Br2 0.00033 0.00072 0.00253
Br3 0.00034 0.00018 0.00080
Br4 0.00008 -0.00001 0.00025
Br5 -0.00080 -0.00150 0.00106
Br6 -0.00552 0.00755 0.00070
Br7 -0.00023 -0.00889 -0.04054
Br8 0.00040 -0.00095 0.00102
Br9 -0.00044 0.00157 -0.00346
Br10 -0.00068 -0.00133 0.00026
Br11 -0.00148 0.00080 0.00157
Br12 0.00115 -0.00164 0.00239
Br13 0.00102 -0.00012 0.00273
Br14 0.00295 0.00173 0.00604
Br15 -0.00064 -0.00027 0.00263
Br16 0.00019 0.00095 0.00196
Br17 -0.00046 0.00001 0.00395
Br18 -0.00040 -0.00090 0.00017
Pb1 0.00313 0.00191 0.00401
Pb2 0.00033 0.00011 -0.00274

Br7 moved by -0.00249 -0.00147 -0.01472
Li1 0.00342 -0.00160 -0.00627
Li2 0.00025 -0.00027 0.00143
Al1 -0.00120 -0.00042 -0.01423
Al2 0.00096 -0.00143 0.00117
Sc1 0.00032 -0.00043 0.00274
Sc2 -0.00036 -0.00050 0.00174
Br1 -0.00274 0.00494 0.00008
Br2 -0.00018 0.00024 -0.00033
Br3 -0.00031 -0.00086 -0.00241
Br4 0.00078 0.00059 -0.00186
Br5 -0.00102 -0.00062 -0.00150
Br6 0.00617 -0.00660 -0.00241
Br7 0.00026 0.01143 0.04040
Br8 -0.00038 -0.00059 -0.00182
Br9 -0.00017 -0.00268 0.00288
Br10 0.00044 -0.00110 -0.00127
Br11 0.00149 0.00051 -0.00042
Br12 -0.00012 0.00229 -0.00253
Br13 -0.00118 0.00081 -0.00193
Br14 -0.00206 -0.00288 -0.00550
Br15 -0.00073 0.00093 0.00011
Br16 0.00029 0.00173 -0.00099
Br17 0.00044 -0.00093 -0.00397
Br18 -0.00105 -0.00001 -0.00124
Pb1 -0.00351 -0.00305 -0.00605
Pb2 0.00016 0.00051 0.00421

Br8 moved by 0.01500 0.00000 0.00001
Li1 -0.00041 0.00060 0.00002
Li2 0.00043 -0.00116 0.00094
Al1 -0.00009 -0.00022 -0.00002
Al2 0.00126 -0.00069 0.00052
Sc1 0.02885 -0.01633 -0.00863
Sc2 0.00025 0.00092 -0.00195
Br1 0.00043 0.00024 0.00054
Br2 -0.00028 -0.00174 -0.00506
Br3 0.00011 -0.00036 -0.00036
Br4 0.01189 0.00092 -0.00080
Br5 0.00506 -0.00250 0.00301
Br6 0.00045 0.00042 -0.00073
Br7 -0.00003 0.00086 0.00048
Br8 -0.06951 0.02073 0.00373
Br9 -0.00019 -0.00060 -0.00008
Br10 0.01814 0.00159 -0.00377
Br11 0.00003 0.00082 0.00163
Br12 0.00108 -0.00089 0.00082
Br13 0.00073 -0.00039 0.00027
Br14 0.00043 0.00173 0.00134
Br15 -0.00099 0.00044 0.00154
Br16 0.00027 -0.00313 0.00204
Br17 -0.00021 -0.00021 -0.00006
Br18 -0.00097 -0.00062 -0.00104
Pb1 -0.00020 -0.00049 -0.00150
Pb2 0.00347 0.00005 0.00712

Br8 moved by -0.01500 0.00000 -0.00001
Li1 0.00054 -0.00026 0.00011
Li2 -0.00027 0.00126 -0.00058
Al1 0.00046 -0.00072 0.00107
Al2 -0.00175 0.00018 -0.00080
Sc1 -0.02620 0.01543 0.00702
Sc2 0.00001 -0.00040 0.00167
Br1 0.00017 0.00045 0.00010
Br2 0.00037 0.00269 0.00723
Br3 -0.00005 -0.00031 -0.00123
Br4 -0.01095 -0.00045 -0.00088
Br5 -0.00682 0.00028 -0.00332
Br6 0.00024 0.00053 -0.00093
Br7 -0.00019 0.00092 -0.00030
Br8 0.06756 -0.02068 -0.00331
Br9 -0.00039 -0.00040 -0.00050
Br10 -0.01830 -0.00389 0.00254
Br11 -0.00006 0.00049 -0.00046
Br12 -0.00004 0.00157 -0.00100
Br13 -0.00088 0.00109 0.00058
Br14 0.00038 -0.00295 -0.00099
Br15 -0.00041 0.00023 0.00121
Br16 0.00014 0.00580 -0.00106
Br17 0.00017 -0.00068 0.00015
Br18 -0.00047 -0.00030 0.00001
Pb1 -0.00010 -0.00044 -0.00028
Pb2 -0.00315 0.00053 -0.00602

Br8 moved by 0.00056 0.01499 -0.00002
Li1 0.00008 -0.00002 0.00011
Li2 0.00085 0.00418 -0.00004
Al1 0.00027 -0.00053 0.00074
Al2 0.00058 -0.00025 0.00063
Sc1 -0.01952 0.01891 0.00601
Sc2 0.00089 0.00040 0.00213
Br1 0.00026 0.00041 0.00022
Br2 -0.00050 0.00063 0.00519
Br3 -0.00007 -0.00030 -0.00107
Br4 0.00249 0.00387 0.00229
Br5 -0.00149 -0.00125 -0.00127
Br6 0.00030 0.00050 -0.00085
Br7 -0.00012 0.00088 -0.00008
Br8 0.01786 -0.04652 -0.01575
Br9 -0.00033 -0.00045 -0.00039
Br10 0.00079 -0.00298 -0.00268
Br11 0.00056 0.00153 0.00120
Br12 0.00034 0.00036 -0.00019
Br13 -0.00079 0.00102 0.00041
Br14 0.00013 -0.00085 -0.00020
Br15 -0.00058 0.00027 0.00088
Br16 -0.00383 0.01291 -0.00212
Br17 -0.00004 0.00022 -0.00157
Br18 -0.00172 0.00036 -0.00315
Pb1 -0.00014 -0.00056 -0.00056
Pb2 0.00372 0.00724 0.01011

Br8 moved by -0.00056 -0.01499 0.00002
Li1 0.00004 0.00035 0.00002
Li2 -0.00079 -0.00428 0.00053
Al1 0.00011 -0.00040 0.00029
Al2 -0.00103 -0.00026 -0.00091
Sc1 0.02071 -0.01842 -0.00703
Sc2 -0.00066 0.00005 -0.00243
Br1 0.00033 0.00029 0.00043
Br2 0.00066 0.00036 -0.00301
Br3 0.00012 -0.00036 -0.00052
Br4 -0.00175 -0.00336 -0.00394
Br5 -0.00033 -0.00086 0.00082
Br6 0.00039 0.00044 -0.00081
Br7 -0.00011 0.00090 0.00026
Br8 -0.01841 0.04541 0.01488
Br9 -0.00025 -0.00055 -0.00018
Br10 -0.00103 0.00050 0.00165
Br11 -0.00058 -0.00019 -0.00002
Br12 0.00069 0.00032 0.00001
Br13 0.00063 -0.00032 0.00045
Br14 0.00068 -0.00035 0.00056
Br15 -0.00083 0.00040 0.00186
Br16 0.00448 -0.01046 0.00315
Br17 0.00000 -0.00112 0.00170
Br18 0.00025 -0.00125 0.00204
Pb1 -0.00014 -0.00038 -0.00124
Pb2 -0.00321 -0.00645 -0.00855

Br8 moved by 0.00249 0.00147 0.01472
Li1 -0.00051 0.00053 -0.00120
Li2 0.00168 0.00297 0.00144
Al1 0.00027 -0.00016 -0.00253
Al2 0.00194 -0.00162 -0.00040
Sc1 -0.01374 0.00831 0.01609
Sc2 -0.00089 0.00143 -0.00063
Br1 0.00047 -0.00039 0.00154
Br2 -0.00373 0.00329 0.00346
Br3 0.00048 -0.00018 0.00023
Br4 0.00348 0.00290 -0.00205
Br5 0.00195 -0.00351 0.00014
Br6 -0.00005 0.00037 0.00052
Br7 -0.00013 0.00110 0.00153
Br8 -0.00532 -0.01705 -0.05991
Br9 -0.00011 -0.00095 0.00065
Br10 0.00231 -0.00183 -0.00282
Br11 0.00063 0.00218 0.00308
Br12 0.00125 -0.00140 0.00145
Br13 -0.00015 0.00027 0.00099
Br14 0.00048 0.00310 0.00234
Br15 -0.00140 0.00070 0.00219
Br16 0.00123 0.00011 -0.00138
Br17 0.00016 -0.00400 0.00417
Br18 -0.00078 -0.00128 0.00089
Pb1 0.00075 0.00081 -0.00367
Pb2 0.00975 0.00431 0.03387

Br8 moved by -0.00249 -0.00147 -0.01472
Li1 0.00065 -0.00020 0.00134
Li2 -0.00148 -0.00279 -0.00107
Al1 0.00011 -0.00078 0.00359
Al2 -0.00246 0.00114 0.00007
Sc1 0.01422 -0.00776 -0.01680
Sc2 0.00112 -0.00095 0.00043
Br1 0.00012 0.00108 -0.00090
Br2 0.00397 -0.00241 -0.00135
Br3 -0.00043 -0.00048 -0.00183
Br4 -0.00270 -0.00231 0.00048
Br5 -0.00369 0.00135 -0.00058
Br6 0.00074 0.00058 -0.00219
Br7 -0.00010 0.00067 -0.00136
Br8 0.00644 0.01578 0.06097
Br9 -0.00047 -0.00004 -0.00124
Br10 -0.00260 -0.00061 0.00187
Br11 -0.00060 -0.00079 -0.00183
Br12 -0.00023 0.00213 -0.00166
Br13 0.00000 0.00043 -0.00016
Br14 0.00033 -0.00439 -0.00202
Br15 0.00000 -0.00003 0.00056
Br16 -0.00079 0.00266 0.00231
Br17 -0.00018 0.00300 -0.00396
Br18 -0.00066 0.00040 -0.00198
Pb1 -0.00102 -0.00173 0.00192
Pb2 -0.01030 -0.00395 -0.03458

Br9 moved by 0.01500 0.00000 0.00001
Li1 0.00054 -0.00101 0.00028
Li2 0.00018 0.00015 -0.00004
Al1 0.09055 0.05863 0.00133
Al2 -0.00100 -0.00078 -0.00068
Sc1 0.00026 0.00034 -0.00073
Sc2 -0.00036 -0.00063 0.00037
Br1 0.00996 0.00332 0.00731
Br2 0.00013 0.00044 0.00095
Br3 0.00059 -0.00016 -0.00128
Br4 0.00032 0.00024 -0.00061
Br5 -0.00081 -0.00096 -0.00002
Br6 0.00742 0.00543 -0.00611
Br7 -0.00061 0.00341 -0.00022
Br8 0.00011 -0.00082 -0.00023
Br9 -0.11589 -0.06763 -0.00798
Br10 -0.00020 -0.00131 -0.00039
Br11 0.00029 0.00144 -0.00074
Br12 0.00065 0.00052 -0.00005
Br13 0.00059 0.00015 0.00116
Br14 0.00077 -0.00058 0.00023
Br15 0.00023 0.00145 0.00195
Br16 0.00030 0.00147 0.00047
Br17 -0.00076 -0.00112 0.00071
Br18 -0.00058 -0.00058 -0.00027
Pb1 0.00728 -0.00198 0.00444
Pb2 0.00004 0.00058 0.00017

Br9 moved by -0.01500 0.00000 -0.00001
Li1 -0.00043 0.00135 -0.00013
Li2 0.00004 0.00005 0.00037
Al1 -0.09442 -0.06384 -0.00023
Al2 0.00055 0.00028 0.00037
Sc1 0.00027 0.00017 -0.00017
Sc2 0.00059 0.00112 -0.00063
Br1 -0.00949 -0.00273 -0.00684
Br2 0.00002 0.00053 0.00125
Br3 -0.00049 -0.00051 -0.00033
Br4 0.00054 0.00034 -0.00100
Br5 -0.00101 -0.00116 -0.00041
Br6 -0.00679 -0.00458 0.00455
Br7 0.00045 -0.00161 0.00039
Br8 -0.00009 -0.00072 -0.00057
Br9 0.11971 0.07093 0.00762
Br10 -0.00004 -0.00112 -0.00061
Br11 -0.00032 -0.00012 0.00191
Br12 0.00037 0.00016 -0.00014
Br13 -0.00070 0.00053 -0.00030
Br14 0.00004 -0.00065 0.00012
Br15 -0.00161 -0.00074 0.00083
Br16 0.00017 0.00121 0.00051
Br17 0.00072 0.00020 -0.00057
Br18 -0.00087 -0.00033 -0.00079
Pb1 -0.00766 0.00117 -0.00645
Pb2 0.00046 0.00006 0.00129

Br9 moved by 0.00056 0.01499 -0.00002
Li1 -0.00017 -0.00040 0.00124
Li2 0.00002 -0.00019 0.00053
Al1 0.05921 0.05204 -0.00090
Al2 -0.00025 -0.00124 0.00070
Sc1 0.00034 0.00010 0.00064
Sc2 0.00088 -0.00077 0.00019
Br1 0.00530 -0.00079 0.00354
Br2 0.00001 0.00036 0.00044
Br3 -0.00165 0.00042 -0.00036
Br4 0.00052 0.00043 -0.00118
Br5 -0.00088 -0.00080 -0.00065
Br6 0.00436 0.00102 -0.00302
Br7 0.00411 0.01945 -0.00033
Br8 -0.00009 -0.00072 -0.00085
Br9 -0.07214 -0.07318 0.00248
Br10 0.00004 -0.00129 -0.00077
Br11 0.00013 0.00073 0.00006
Br12 0.00044 0.00142 0.00095
Br13 -0.00207 0.00049 -0.00225
Br14 0.00023 0.00007 -0.00085
Br15 0.00012 0.00087 0.00140
Br16 0.00012 0.00165 0.00006
Br17 0.00078 0.00073 -0.00058
Br18 -0.00080 -0.00020 -0.00091
Pb1 0.00142 -0.00064 -0.00144
Pb2 0.00000 0.00048 0.00189

Br9 moved by -0.00056 -0.01499 0.00002
Li1 0.00030 0.00072 -0.00111
Li2 0.00020 0.00039 -0.00020
Al1 -0.06217 -0.05459 0.00200
Al2 -0.00022 0.00073 -0.00098
Sc1 0.00019 0.00042 -0.00153
Sc2 -0.00062 0.00125 -0.00046
Br1 -0.00468 0.00152 -0.00286
Br2 0.00013 0.00061 0.00176
Br3 0.00170 -0.00107 -0.00124
Br4 0.00034 0.00015 -0.00043
Br5 -0.00094 -0.00132 0.00021
Br6 -0.00366 -0.00001 0.00134
Br7 -0.00450 -0.01782 0.00051
Br8 0.00011 -0.00082 0.00005
Br9 0.07502 0.07377 -0.00312
Br10 -0.00027 -0.00114 -0.00024
Br11 -0.00015 0.00057 0.00111
Br12 0.00059 -0.00074 -0.00111
Br13 0.00190 0.00020 0.00304
Br14 0.00058 -0.00130 0.00121
Br15 -0.00149 -0.00016 0.00137
Br16 0.00035 0.00103 0.00092
Br17 -0.00080 -0.00164 0.00071
Br18 -0.00066 -0.00072 -0.00015
Pb1 -0.00172 -0.00019 -0.00037
Pb2 0.00049 0.00016 -0.00041

Br9 moved by 0.00249 0.00147 0.01472
Li1 -0.00005 0.00067 0.00024
Li2 0.00014 0.00041 -0.00070
Al1 0.02518 0.01699 0.01203
Al2 -0.00166 0.00036 -0.00062
Sc1 0.00024 0.00074 -0.00283
Sc2 0.00009 0.00125 -0.00081
Br1 0.00890 0.00258 0.00301
Br2 0.00022 0.00066 0.00216
Br3 0.00212 -0.00094 -0.00150
Br4 0.00017 0.00008 -0.00004
Br5 -0.00084 -0.00139 0.00074
Br6 -0.00448 -0.00208 0.00033
Br7 -0.00018 0.00123 -0.00291
Br8 0.00023 -0.00088 0.00050
Br9 -0.03426 -0.01626 -0.02747
Br10 -0.00048 -0.00134 0.00007
Br11 -0.00052 -0.00063 0.00350
Br12 0.00064 0.00167 0.00271
Br13 0.00149 0.00012 0.00274
Br14 0.00076 -0.00144 0.00126
Br15 -0.00026 0.00040 0.00164
Br16 0.00029 0.00089 0.00146
Br17 -0.00115 -0.00183 0.00113
Br18 -0.00035 -0.00093 0.00014
Pb1 0.00340 -0.00085 0.00488
Pb2 0.00037 0.00051 -0.00162

Br9 moved by -0.00249 -0.00147 -0.01472
Li1 0.00018 -0.00034 -0.00009
Li2 0.00008 -0.00022 0.00103
Al1 -0.02449 -0.01769 -0.01061
Al2 0.00116 -0.00086 0.00036
Sc1 0.00030 -0.00023 0.00194
Sc2 0.00015 -0.00076 0.00053
Br1 -0.00845 -0.00192 -0.00239
Br2 -0.00007 0.00030 0.00004
Br3 -0.00210 0.00028 -0.00009
Br4 0.00069 0.00050 -0.00157
Br5 -0.00098 -0.00073 -0.00117
Br6 0.00519 0.00303 -0.00202
Br7 0.00000 0.00061 0.00308
Br8 -0.00021 -0.00066 -0.00131
Br9 0.03368 0.01465 0.02683
Br10 0.00024 -0.00109 -0.00107
Br11 0.00052 0.00197 -0.00246
Br12 0.00038 -0.00092 -0.00278
Br13 -0.00165 0.00057 -0.00193
Br14 0.00006 0.00018 -0.00088
Br15 -0.00113 0.00029 0.00110
Br16 0.00018 0.00180 -0.00048
Br17 0.00113 0.00093 -0.00101
Br18 -0.00109 0.00001 -0.00119
Pb1 -0.00390 0.00016 -0.00694
Pb2 0.00013 0.00013 0.00309

Br10 moved by 0.01500 0.00000 0.00001
Li1 0.00041 0.00008 0.00049
Li2 -0.00031 -0.00035 -0.00017
Al1 0.00026 -0.00065 0.00167
Al2 -0.00121 0.00044 -0.00021
Sc1 0.01032 0.01439 -0.00840
Sc2 0.00036 -0.00032 0.00161
Br1 0.00016 0.00054 -0.00013
Br2 0.01317 0.00212 0.00858
Br3 -0.00011 -0.00033 -0.00137
Br4 -0.00106 -0.00047 0.00131
Br5 -0.00159 -0.00013 -0.00140
Br6 0.00041 0.00053 -0.00127
Br7 -0.00014 0.00080 -0.00047
Br8 0.01822 -0.00065 -0.00091
Br9 -0.00037 -0.00034 -0.00066
Br10 -0.05118 -0.01067 0.01545
Br11 0.00021 0.00091 0.00025
Br12 0.00074 0.00037 -0.00052
Br13 -0.00005 0.00091 0.00098
Br14 0.00021 -0.00281 -0.00103
Br15 -0.00039 0.00020 0.00109
Br16 0.00372 0.00208 -0.00237
Br17 0.00012 -0.00037 -0.00040
Br18 0.00121 -0.00003 0.00071
Pb1 -0.00033 -0.00062 0.00022
Pb2 0.00722 -0.00563 -0.01305

Br10 moved by -0.01500 0.00000 -0.00001
Li1 -0.00028 0.00026 -0.00035
Li2 0.00054 0.00056 0.00049
Al1 0.00011 -0.00029 -0.00060
Al2 0.00072 -0.00092 -0.00008
Sc1 -0.00989 -0.01451 0.00766
Sc2 -0.00015 0.00080 -0.00187
Br1 0.00043 0.00015 0.00076
Br2 -0.01292 -0.00123 -0.00639
Br3 0.00017 -0.00034 -0.00023
Br4 0.00191 0.00105 -0.00290
Br5 -0.00020 -0.00194 0.00093
Br6 0.00028 0.00042 -0.00041
Br7 -0.00008 0.00097 0.00064
Br8 -0.01822 -0.00111 0.00030
Br9 -0.00021 -0.00066 0.00008
Br10 0.05034 0.00955 -0.01605
Br11 -0.00023 0.00041 0.00090
Br12 0.00027 0.00032 0.00034
Br13 -0.00009 -0.00022 -0.00015
Br14 0.00059 0.00154 0.00135
Br15 -0.00100 0.00048 0.00165
Br16 -0.00328 0.00068 0.00336
Br17 -0.00015 -0.00055 0.00052
Br18 -0.00270 -0.00086 -0.00182
Pb1 0.00005 -0.00031 -0.00198
Pb2 -0.00601 0.00574 0.01387

Br10 moved by 0.00056 0.01499 -0.00002
Li1 0.00022 -0.00050 0.00015
Li2 0.00028 0.00015 0.00061
Al1 0.00056 -0.00064 0.00082
Al2 -0.00124 -0.00188 0.00110
Sc1 0.02235 0.05675 -0.01091
Sc2 0.00071 -0.00129 0.00152
Br1 0.00018 0.00044 0.00016
Br2 0.00483 0.00502 0.00681
Br3 -0.00020 -0.00013 -0.00125
Br4 -0.00300 0.00922 0.00051
Br5 -0.00086 0.00213 -0.00604
Br6 0.00022 0.00052 -0.00081
Br7 -0.00016 0.00108 -0.00006
Br8 0.00340 -0.00256 -0.00134
Br9 -0.00038 -0.00057 -0.00041
Br10 -0.01132 -0.09762 0.00162
Br11 0.00025 0.00109 -0.00005
Br12 0.00101 0.00089 -0.00149
Br13 0.00006 0.00131 0.00185
Br14 0.00045 0.00021 0.00025
Br15 -0.00043 0.00047 0.00101
Br16 0.00126 0.00984 -0.00154
Br17 0.00017 -0.00026 -0.00011
Br18 -0.00097 -0.00052 -0.00192
Pb1 -0.00061 -0.00050 -0.00096
Pb2 -0.01679 0.01734 0.01049

Br10 moved by -0.00056 -0.01499 0.00002
Li1 -0.00009 0.00083 -0.00002
Li2 -0.00005 0.00002 -0.00028
Al1 -0.00019 -0.00030 0.00021
Al2 0.00078 0.00136 -0.00137
Sc1 -0.02381 -0.05975 0.01114
Sc2 -0.00049 0.00176 -0.00183
Br1 0.00042 0.00025 0.00048
Br2 -0.00489 -0.00408 -0.00474
Br3 0.00025 -0.00053 -0.00033
Br4 0.00399 -0.00868 -0.00215
Br5 -0.00096 -0.00425 0.00567
Br6 0.00047 0.00042 -0.00085
Br7 -0.00007 0.00070 0.00025
Br8 -0.00344 0.00110 0.00050
Br9 -0.00020 -0.00043 -0.00017
Br10 0.01277 0.09881 -0.00347
Br11 -0.00027 0.00023 0.00121
Br12 0.00001 -0.00022 0.00130
Br13 -0.00019 -0.00062 -0.00098
Br14 0.00036 -0.00141 0.00011
Br15 -0.00098 0.00021 0.00173
Br16 -0.00088 -0.00715 0.00261
Br17 -0.00020 -0.00065 0.00024
Br18 -0.00047 -0.00039 0.00085
Pb1 0.00032 -0.00043 -0.00084
Pb2 0.01781 -0.01682 -0.00927

Br10 moved by 0.00249 0.00147 0.01472
Li1 -0.00006 0.00024 -0.00062
Li2 -0.00012 0.00055 0.00074
Al1 0.00032 -0.00034 -0.00099
Al2 0.00062 -0.00048 -0.00064
Sc1 0.00116 0.00326 0.00888
Sc2 0.00135 0.00226 -0.00066
Br1 0.00045 0.00007 0.00090
Br2 -0.00097 0.00754 0.00069
Br3 0.00009 -0.00048 0.00001
Br4 0.00123 0.00018 -0.00330
Br5 -0.00252 -0.00798 0.00544
Br6 0.00009 0.00043 -0.00017
Br7 -0.00014 0.00104 0.00074
Br8 0.00024 -0.00293 -0.00222
Br9 -0.00020 -0.00074 0.00021
Br10 0.00576 -0.01071 -0.02804
Br11 -0.00029 0.00012 0.00071
Br12 -0.00020 -0.00017 0.00212
Br13 0.00095 0.00110 0.00282
Br14 0.00069 -0.00014 0.00065
Br15 -0.00105 0.00044 0.00172
Br16 -0.00071 0.00259 0.00110
Br17 -0.00020 -0.00052 0.00029
Br18 0.00066 -0.00119 0.00053
Pb1 -0.00035 -0.00007 -0.00245
Pb2 -0.00678 0.00591 0.01157

Br10 moved by -0.00249 -0.00147 -0.01472
Li1 0.00019 0.00009 0.00075
Li2 0.00034 -0.00036 -0.00040
Al1 0.00006 -0.00060 0.00204
Al2 -0.00111 -0.00003 0.00035
Sc1 -0.00048 -0.00239 -0.00982
Sc2 -0.00111 -0.00175 0.00041
Br1 0.00014 0.00062 -0.00025
Br2 0.00104 -0.00669 0.00148
Br3 -0.00003 -0.00019 -0.00160
Br4 -0.00039 0.00043 0.00170
Br5 0.00067 0.00569 -0.00573
Br6 0.00060 0.00051 -0.00149
Br7 -0.00009 0.00074 -0.00056
Br8 -0.00016 0.00138 0.00140
Br9 -0.00038 -0.00026 -0.00079
Br10 -0.00634 0.00807 0.02701
Br11 0.00027 0.00119 0.00044
Br12 0.00126 0.00089 -0.00241
Br13 -0.00105 -0.00036 -0.00188
Br14 0.00012 -0.00107 -0.00029
Br15 -0.00035 0.00024 0.00103
Br16 0.00120 0.00016 -0.00016
Br17 0.00018 -0.00039 -0.00016
Br18 -0.00215 0.00030 -0.00160
Pb1 0.00006 -0.00085 0.00067
Pb2 0.00748 -0.00536 -0.01009

Br11 moved by 0.01500 0.00000 0.00001
Li1 -0.00004 0.00006 0.00072
Li2 -0.00033 -0.00041 -0.00012
Al1 -0.00087 -0.00002 0.00061
Al2 -0.00012 -0.00033 0.00096
Sc1 0.00059 -0.00030 0.00139
Sc2 0.01155 0.01657 -0.00817
Br1 0.00211 0.00093 0.00154
Br2 -0.00004 0.00045 0.00049
Br3 0.01283 0.00125 0.00701
Br4 0.00058 0.00039 -0.00127
Br5 0.00250 -0.00061 -0.00333
Br6 0.00069 0.00038 -0.00125
Br7 0.00004 -0.00102 -0.00124
Br8 0.00006 -0.00020 0.00017
Br9 0.00002 -0.00037 -0.00089
Br10 0.00010 -0.00097 -0.00085
Br11 -0.05017 -0.01229 0.01617
Br12 0.00039 0.00049 -0.00042
Br13 0.01799 0.00074 -0.00052
Br14 0.00028 -0.00078 -0.00025
Br15 -0.00056 0.00031 0.00099
Br16 -0.00046 0.00224 -0.00065
Br17 -0.00150 -0.00097 0.00204
Br18 -0.00084 -0.00025 -0.00100
Pb1 0.00526 -0.00549 -0.01389
Pb2 -0.00003 0.00020 0.00177

Br11 moved by -0.01500 0.00000 -0.00001
Li1 0.00017 0.00028 -0.00059
Li2 0.00055 0.00059 0.00046
Al1 0.00126 -0.00094 0.00045
Al2 -0.00036 -0.00017 -0.00126
Sc1 -0.00004 0.00082 -0.00229
Sc2 -0.01121 -0.01540 0.00776
Br1 -0.00149 -0.00026 -0.00085
Br2 0.00019 0.00051 0.00172
Br3 -0.01287 -0.00185 -0.00861
Br4 0.00028 0.00020 -0.00034
Br5 -0.00429 -0.00159 0.00288
Br6 0.00000 0.00057 -0.00041
Br7 -0.00027 0.00283 0.00145
Br8 -0.00003 -0.00134 -0.00097
Br9 -0.00059 -0.00063 0.00030
Br10 -0.00034 -0.00147 -0.00015
Br11 0.05069 0.01229 -0.01540
Br12 0.00064 0.00019 0.00024
Br13 -0.01810 0.00018 0.00115
Br14 0.00054 -0.00045 0.00060
Br15 -0.00084 0.00036 0.00176
Br16 0.00091 0.00039 0.00167
Br17 0.00149 0.00006 -0.00193
Br18 -0.00061 -0.00066 -0.00005
Pb1 -0.00620 0.00506 0.01275
Pb2 0.00053 0.00043 -0.00032

Br11 moved by 0.00056 0.01499 -0.00002
Li1 0.00004 0.00006 0.00015
Li2 0.00033 0.00018 0.00065
Al1 -0.00080 -0.00210 0.00173
Al2 0.00012 -0.00040 0.00018
Sc1 0.00083 -0.00129 0.00130
Sc2 0.02592 0.06276 -0.01058
Br1 0.00007 0.00006 -0.00082
Br2 -0.00015 0.00068 0.00062
Br3 0.00507 0.00364 0.00494
Br4 0.00063 0.00050 -0.00096
Br5 -0.00017 0.00730 -0.00243
Br6 0.00061 0.00070 -0.00127
Br7 -0.00007 0.00152 0.00010
Br8 0.00017 0.00011 0.00100
Br9 0.00051 -0.00044 -0.00178
Br10 0.00014 -0.00078 -0.00115
Br11 -0.01514 -0.10087 0.00281
Br12 0.00043 0.00029 -0.00020
Br13 0.00355 -0.00159 -0.00062
Br14 0.00033 -0.00048 0.00013
Br15 -0.00078 0.00041 0.00133
Br16 0.00042 0.00479 -0.00559
Br17 -0.00357 0.00877 0.00141
Br18 -0.00083 -0.00036 -0.00069
Pb1 -0.01740 0.01629 0.00917
Pb2 -0.00026 0.00024 0.00058

Br11 moved by -0.00056 -0.01499 0.00002
Li1 0.00009 0.00027 -0.00001
Li2 -0.00012 0.00004 -0.00032
Al1 0.00115 0.00117 -0.00070
Al2 -0.00060 -0.00010 -0.00044
Sc1 -0.00028 0.00182 -0.00215
Sc2 -0.02359 -0.05862 0.00927
Br1 0.00052 0.00064 0.00147
Br2 0.00029 0.00028 0.00157
Br3 -0.00482 -0.00429 -0.00640
Br4 0.00023 0.00008 -0.00065
Br5 -0.00156 -0.00944 0.00189
Br6 0.00009 0.00024 -0.00040
Br7 -0.00015 0.00024 0.00006
Br8 -0.00016 -0.00166 -0.00183
Br9 -0.00107 -0.00054 0.00119
Br10 -0.00038 -0.00164 0.00014
Br11 0.01329 0.09848 -0.00086
Br12 0.00060 0.00040 0.00001
Br13 -0.00363 0.00219 0.00148
Br14 0.00048 -0.00075 0.00021
Br15 -0.00061 0.00026 0.00141
Br16 0.00005 -0.00211 0.00650
Br17 0.00342 -0.00965 -0.00125
Br18 -0.00062 -0.00055 -0.00038
Pb1 0.01662 -0.01713 -0.01070
Pb2 0.00076 0.00040 0.00091

Br11 moved by 0.00249 0.00147 0.01472
Li1 0.00002 0.00026 -0.00063
Li2 -0.00011 0.00058 0.00072
Al1 0.00115 -0.00046 0.00001
Al2 -0.00017 -0.00027 -0.00160
Sc1 0.00151 0.00228 -0.00092
Sc2 0.00119 0.00374 0.00961
Br1 0.00152 -0.00055 0.00134
Br2 0.00009 0.00040 0.00196
Br3 -0.00092 0.00652 -0.00170
Br4 0.00026 0.00023 -0.00059
Br5 -0.00178 0.00054 0.00017
Br6 -0.00008 0.00046 -0.00028
Br7 0.00000 0.00136 0.00078
Br8 0.00103 -0.00006 0.00201
Br9 -0.00149 -0.00095 0.00278
Br10 -0.00038 -0.00174 -0.00037
Br11 0.00611 -0.00982 -0.02815
Br12 0.00066 0.00015 0.00033
Br13 0.00036 -0.00183 -0.00110
Br14 0.00051 -0.00033 0.00066
Br15 -0.00098 0.00043 0.00192
Br16 -0.00141 -0.00552 0.00602
Br17 0.00056 -0.00056 -0.00231
Br18 -0.00060 -0.00074 0.00007
Pb1 -0.00717 0.00524 0.01005
Pb2 0.00011 0.00062 -0.00077

Br11 moved by -0.00249 -0.00147 -0.01472
Li1 0.00010 0.00007 0.00077
Li2 0.00033 -0.00039 -0.00040
Al1 -0.00077 -0.00047 0.00105
Al2 -0.00031 -0.00023 0.00132
Sc1 -0.00099 -0.00179 0.00000
Sc2 -0.00113 -0.00364 -0.00986
Br1 -0.00089 0.00122 -0.00068
Br2 0.00006 0.00057 0.00023
Br3 0.00105 -0.00707 0.00013
Br4 0.00060 0.00034 -0.00102
Br5 -0.00005 -0.00274 -0.00056
Br6 0.00077 0.00048 -0.00139
Br7 -0.00022 0.00041 -0.00061
Br8 -0.00106 -0.00154 -0.00291
Br9 0.00086 -0.00008 -0.00322
Br10 0.00014 -0.00069 -0.00063
Br11 -0.00574 0.01136 0.02930
Br12 0.00037 0.00054 -0.00051
Br13 -0.00057 0.00253 0.00196
Br14 0.00030 -0.00090 -0.00031
Br15 -0.00042 0.00024 0.00082
Br16 0.00191 0.00837 -0.00518
Br17 -0.00057 -0.00039 0.00243
Br18 -0.00085 -0.00017 -0.00113
Pb1 0.00666 -0.00607 -0.01182
Pb2 0.00040 0.00001 0.00225

Br12 moved by 0.01500 0.00000 0.00001
Li1 -0.00083 0.00094 -0.00116
Li2 0.00018 0.00017 -0.00012
Al1 -0.00040 -0.00045 0.00005
Al2 0.08561 0.05156 0.00513
Sc1 -0.00009 -0.00028 -0.00028
Sc2 0.00010 0.00036 -0.00077
Br1 0.00047 0.00015 0.00063
Br2 0.00055 0.00045 0.00074
Br3 0.00010 -0.00034 -0.00070
Br4 -0.00012 -0.00021 -0.00029
Br5 -0.00084 -0.00101 -0.00008
Br6 0.00111 0.00137 -0.00017
Br7 0.00034 0.00045 0.00071
Br8 0.00056 -0.00097 0.00027
Br9 -0.00015 -0.00057 -0.00016
Br10 0.00012 -0.00072 -0.00134
Br11 -0.00014 0.00058 0.00076
Br12 -0.11244 -0.06227 -0.00938
Br13 0.00003 0.00029 0.00071
Br14 -0.00037 0.00346 -0.00014
Br15 0.01356 0.00397 -0.00224
Br16 0.00035 0.00140 0.00083
Br17 -0.00014 -0.00051 0.00036
Br18 0.00895 0.00203 0.00602
Pb1 -0.00035 -0.00025 -0.00174
Pb2 0.00383 0.00039 0.00239

Br12 moved by -0.01500 0.00000 -0.00001
Li1 0.00088 -0.00052 0.00124
Li2 0.00005 0.00003 0.00045
Al1 0.00075 -0.00049 0.00102
Al2 -0.08153 -0.04824 -0.00520
Sc1 0.00062 0.00078 -0.00062
Sc2 0.00013 0.00012 0.00049
Br1 0.00012 0.00054 0.00001
Br2 -0.00043 0.00051 0.00147
Br3 -0.00005 -0.00033 -0.00090
Br4 0.00098 0.00079 -0.00133
Br5 -0.00097 -0.00111 -0.00036
Br6 -0.00044 -0.00046 -0.00152
Br7 -0.00056 0.00132 -0.00053
Br8 -0.00055 -0.00057 -0.00109
Br9 -0.00042 -0.00042 -0.00040
Br10 -0.00035 -0.00170 0.00032
Br11 0.00012 0.00074 0.00040
Br12 0.10888 0.05900 0.00892
Br13 -0.00017 0.00040 0.00013
Br14 0.00111 -0.00475 0.00048
Br15 -0.01493 -0.00319 0.00485
Br16 0.00012 0.00128 0.00015
Br17 0.00011 -0.00040 -0.00023
Br18 -0.01029 -0.00286 -0.00691
Pb1 0.00007 -0.00068 -0.00003
Pb2 -0.00327 0.00021 -0.00081

Br12 moved by 0.00056 0.01499 -0.00002
Li1 -0.00168 0.00677 -0.00275
Li2 0.00008 -0.00008 0.00048
Al1 0.00003 -0.00188 0.00149
Al2 0.05489 0.04839 -0.00020
Sc1 0.00044 -0.00075 -0.00021
Sc2 0.00011 0.00013 0.00077
Br1 0.00023 0.00064 -0.00005
Br2 -0.00123 0.00109 0.00180
Br3 -0.00004 -0.00040 -0.00127
Br4 0.00112 0.00132 -0.00141
Br5 -0.00097 -0.00079 -0.00059
Br6 0.00087 0.00150 -0.00096
Br7 -0.00039 0.00221 -0.00198
Br8 -0.00118 -0.00071 -0.00195
Br9 -0.00011 0.00057 0.00088
Br10 -0.00008 -0.00064 -0.00114
Br11 0.00013 0.00060 0.00037
Br12 -0.06541 -0.07355 0.00211
Br13 -0.00015 0.00039 0.00002
Br14 0.00740 0.01959 0.00150
Br15 0.00180 -0.00044 0.00087
Br16 0.00027 0.00154 0.00013
Br17 0.00008 -0.00039 -0.00029
Br18 0.00185 -0.00208 0.00100
Pb1 -0.00030 -0.00022 0.00011
Pb2 0.00225 -0.00279 0.00131

Br12 moved by -0.00056 -0.01499 0.00002
Li1 0.00156 -0.00602 0.00264
Li2 0.00015 0.00028 -0.00015
Al1 0.00033 0.00097 -0.00043
Al2 -0.05266 -0.04782 0.00002
Sc1 0.00007 0.00127 -0.00069
Sc2 0.00012 0.00036 -0.00106
Br1 0.00036 0.00006 0.00069
Br2 0.00139 -0.00014 0.00040
Br3 0.00009 -0.00027 -0.00032
Br4 -0.00027 -0.00075 -0.00019
Br5 -0.00085 -0.00133 0.00016
Br6 -0.00021 -0.00060 -0.00073
Br7 0.00017 -0.00044 0.00215
Br8 0.00124 -0.00083 0.00120
Br9 -0.00047 -0.00157 -0.00148
Br10 -0.00016 -0.00178 0.00013
Br11 -0.00016 0.00072 0.00080
Br12 0.06392 0.07263 -0.00206
Br13 0.00001 0.00029 0.00082
Br14 -0.00638 -0.02052 -0.00114
Br15 -0.00323 0.00106 0.00190
Br16 0.00020 0.00114 0.00085
Br17 -0.00011 -0.00052 0.00042
Br18 -0.00337 0.00114 -0.00212
Pb1 0.00002 -0.00072 -0.00191
Pb2 -0.00178 0.00338 0.00010

Br12 moved by 0.00249 0.00147 0.01472
Li1 0.00025 0.00062 0.00181
Li2 0.00011 0.00032 -0.00059
Al1 -0.00122 0.00096 0.00087
Al2 0.02312 0.01448 0.01217
Sc1 0.00046 0.00108 -0.00128
Sc2 0.00014 0.00062 -0.00218
Br1 0.00070 -0.00013 0.00082
Br2 0.00123 0.00013 0.00061
Br3 0.00019 -0.00024 0.00003
Br4 -0.00033 -0.00060 -0.00005
Br5 -0.00087 -0.00142 0.00064
Br6 0.00098 0.00033 -0.00080
Br7 0.00042 -0.00154 0.00259
Br8 0.00088 -0.00092 0.00098
Br9 -0.00020 0.00058 0.00243
Br10 -0.00051 -0.00244 0.00181
Br11 -0.00034 0.00055 0.00107
Br12 -0.03272 -0.01416 -0.02499
Br13 0.00010 0.00024 0.00121
Br14 0.00038 0.00036 -0.00305
Br15 -0.00281 -0.00154 0.00109
Br16 0.00030 0.00109 0.00134
Br17 -0.00025 -0.00058 0.00077
Br18 0.00824 0.00139 0.00287
Pb1 -0.00018 -0.00035 -0.00303
Pb2 0.00191 0.00119 0.00287

Br12 moved by -0.00249 -0.00147 -0.01472
Li1 -0.00016 -0.00025 -0.00168
Li2 0.00011 -0.00012 0.00092
Al1 0.00160 -0.00191 0.00015
Al2 -0.02375 -0.01511 -0.01279
Sc1 0.00006 -0.00057 0.00040
Sc2 0.00008 -0.00014 0.00190
Br1 -0.00011 0.00083 -0.00017
Br2 -0.00107 0.00083 0.00159
Br3 -0.00014 -0.00043 -0.00163
Br4 0.00119 0.00116 -0.00155
Br5 -0.00095 -0.00070 -0.00108
Br6 -0.00030 0.00060 -0.00087
Br7 -0.00065 0.00338 -0.00247
Br8 -0.00085 -0.00061 -0.00176
Br9 -0.00036 -0.00163 -0.00312
Br10 0.00026 -0.00001 -0.00274
Br11 0.00032 0.00077 0.00009
Br12 0.03380 0.01516 0.02510
Br13 -0.00024 0.00044 -0.00038
Br14 0.00038 -0.00168 0.00338
Br15 0.00134 0.00222 0.00166
Br16 0.00017 0.00159 -0.00036
Br17 0.00022 -0.00033 -0.00064
Br18 -0.00954 -0.00227 -0.00389
Pb1 -0.00010 -0.00058 0.00124
Pb2 -0.00132 -0.00065 -0.00129

Br13 moved by 0.01500 0.00000 0.00001
Li1 0.00020 0.00028 -0.00028
Li2 0.00098 -0.00028 0.00046
Al1 0.00193 -0.00036 0.00119
Al2 -0.00052 -0.00007 -0.00060
Sc1 0.00043 0.00091 -0.00234
Sc2 0.02704 -0.01502 -0.00865
Br1 0.00000 0.00027 -0.00026
Br2 0.00012 0.00047 0.00154
Br3 -0.00050 -0.00228 -0.00683
Br4 0.00024 0.00061 -0.00095
Br5 -0.00075 -0.00538 0.00143
Br6 0.00003 0.00051 -0.00059
Br7 -0.00037 0.00242 0.00110
Br8 0.00082 -0.00151 -0.00055
Br9 0.00035 -0.00250 0.00140
Br10 -0.00009 -0.00108 0.00050
Br11 0.01801 0.00351 -0.00219
Br12 0.00062 0.00026 0.00007
Br13 -0.06749 0.01967 0.00609
Br14 0.00053 -0.00059 0.00041
Br15 -0.00067 0.00030 0.00148
Br16 0.00635 -0.00017 0.00371
Br17 0.01111 -0.00014 0.00040
Br18 -0.00061 -0.00055 -0.00033
Pb1 0.00203 0.00049 0.00356
Pb2 0.00020 0.00022 0.00024

Br13 moved by -0.01500 0.00000 -0.00001
Li1 -0.00008 0.00005 0.00041
Li2 -0.00069 0.00061 -0.00018
Al1 -0.00156 -0.00058 -0.00015
Al2 0.00004 -0.00044 0.00031
Sc1 0.00006 -0.00043 0.00146
Sc2 -0.02893 0.01691 0.00915
Br1 0.00057 0.00042 0.00088
Br2 0.00002 0.00049 0.00066
Br3 0.00060 0.00163 0.00526
Br4 0.00063 -0.00006 -0.00062
Br5 -0.00101 0.00326 -0.00187
Br6 0.00066 0.00043 -0.00107
Br7 0.00014 -0.00064 -0.00092
Br8 -0.00079 -0.00004 -0.00027
Br9 -0.00094 0.00151 -0.00199
Br10 -0.00013 -0.00134 -0.00151
Br11 -0.01809 -0.00232 0.00356
Br12 0.00041 0.00043 -0.00025
Br13 0.06933 -0.02059 -0.00646
Br14 0.00028 -0.00064 -0.00006
Br15 -0.00073 0.00038 0.00126
Br16 -0.00594 0.00294 -0.00285
Br17 -0.01121 -0.00067 -0.00021
Br18 -0.00084 -0.00037 -0.00073
Pb1 -0.00214 -0.00138 -0.00502
Pb2 0.00031 0.00042 0.00123

Br13 moved by 0.00056 0.01499 -0.00002
Li1 0.00005 0.00006 0.00024
Li2 0.00208 0.00660 -0.00097
Al1 0.00093 -0.00052 0.00125
Al2 -0.00017 -0.00028 0.00013
Sc1 0.00113 0.00036 0.00198
Sc2 -0.02024 0.01904 0.00679
Br1 -0.00070 0.00097 -0.00200
Br2 -0.00003 0.00052 0.00080
Br3 -0.00042 -0.00045 0.00327
Br4 0.00042 0.00115 -0.00261
Br5 -0.00515 0.01073 -0.00300
Br6 0.00042 0.00049 -0.00134
Br7 -0.00023 0.00068 -0.00032
Br8 -0.00069 -0.00011 -0.00044
Br9 -0.00046 -0.00041 -0.00045
Br10 0.00044 -0.00028 0.00007
Br11 0.00094 -0.00111 -0.00159
Br12 0.00046 0.00039 -0.00019
Br13 0.01774 -0.04725 -0.01318
Br14 0.00037 -0.00066 0.00003
Br15 -0.00069 0.00036 0.00131
Br16 -0.00051 0.00121 -0.00053
Br17 0.00196 0.00302 0.00296
Br18 -0.00075 -0.00037 -0.00067
Pb1 0.00287 0.00569 0.00742
Pb2 0.00021 0.00016 0.00106

Br13 moved by -0.00056 -0.01499 0.00002
Li1 0.00008 0.00027 -0.00010
Li2 -0.00161 -0.00601 0.00109
Al1 -0.00059 -0.00041 -0.00022
Al2 -0.00031 -0.00022 -0.00040
Sc1 -0.00060 0.00019 -0.00285
Sc2 0.01982 -0.01854 -0.00692
Br1 0.00131 -0.00030 0.00270
Br2 0.00017 0.00044 0.00139
Br3 0.00046 -0.00023 -0.00484
Br4 0.00045 -0.00058 0.00099
Br5 0.00315 -0.01262 0.00251
Br6 0.00027 0.00045 -0.00033
Br7 0.00001 0.00108 0.00048
Br8 0.00073 -0.00145 -0.00038
Br9 -0.00013 -0.00057 -0.00015
Br10 -0.00068 -0.00217 -0.00110
Br11 -0.00097 0.00247 0.00278
Br12 0.00057 0.00030 0.00000
Br13 -0.01738 0.04740 0.01413
Br14 0.00044 -0.00057 0.00032
Br15 -0.00071 0.00032 0.00143
Br16 0.00097 0.00145 0.00152
Br17 -0.00188 -0.00388 -0.00281
Br18 -0.00071 -0.00054 -0.00040
Pb1 -0.00315 -0.00676 -0.00927
Pb2 0.00029 0.00048 0.00043

Br13 moved by 0.00249 0.00147 0.01472
Li1 0.00012 0.00045 -0.00145
Li2 0.00151 0.00255 0.00181
Al1 0.00283 -0.00088 0.00002
Al2 -0.00027 -0.00020 -0.00313
Sc1 -0.00071 0.00145 -0.00077
Sc2 -0.01331 0.00809 0.01654
Br1 0.00021 -0.00035 0.00155
Br2 0.00044 0.00073 0.00221
Br3 -0.00385 0.00240 0.00158
Br4 0.00051 -0.00340 0.00330
Br5 0.00000 -0.00215 -0.00211
Br6 -0.00044 0.00060 0.00035
Br7 -0.00052 0.00345 0.00239
Br8 -0.00007 -0.00084 0.00018
Br9 0.00052 -0.00347 0.00247
Br10 0.00047 0.00024 0.00180
Br11 0.00222 -0.00003 -0.00141
Br12 0.00081 -0.00007 0.00071
Br13 -0.00373 -0.01487 -0.05640
Br14 0.00067 -0.00020 0.00125
Br15 -0.00118 0.00048 0.00252
Br16 0.00314 -0.00115 0.00087
Br17 0.00247 0.00216 -0.00106
Br18 -0.00060 -0.00124 0.00076
Pb1 0.00733 0.00471 0.02792
Pb2 0.00142 0.00154 -0.00188

Br13 moved by -0.00249 -0.00147 -0.01472
Li1 0.00001 -0.00011 0.00158
Li2 -0.00127 -0.00235 -0.00152
Al1 -0.00241 -0.00006 0.00107
Al2 -0.00022 -0.00030 0.00283
Sc1 0.00124 -0.00093 -0.00020
Sc2 0.01356 -0.00764 -0.01699
Br1 0.00037 0.00102 -0.00089
Br2 -0.00030 0.00024 0.00000
Br3 0.00381 -0.00299 -0.00309
Br4 0.00035 0.00407 -0.00500
Br5 -0.00178 -0.00005 0.00173
Br6 0.00112 0.00035 -0.00201
Br7 0.00029 -0.00163 -0.00218
Br8 0.00011 -0.00071 -0.00097
Br9 -0.00109 0.00241 -0.00300
Br10 -0.00076 -0.00274 -0.00289
Br11 -0.00219 0.00137 0.00252
Br12 0.00022 0.00075 -0.00089
Br13 0.00269 0.01534 0.05566
Br14 0.00014 -0.00103 -0.00090
Br15 -0.00022 0.00019 0.00023
Br16 -0.00274 0.00387 0.00010
Br17 -0.00242 -0.00308 0.00116
Br18 -0.00085 0.00032 -0.00181
Pb1 -0.00675 -0.00539 -0.02784
Pb2 -0.00093 -0.00091 0.00333

Br14 moved by 0.01500 0.00000 0.00001
Li1 -0.00264 -0.00081 -0.00126
Li2 0.00019 0.00018 0.00004
Al1 -0.00005 0.00025 0.00004
Al2 0.02091 -0.03399 0.00331
Sc1 0.00029 0.00064 -0.00074
Sc2 0.00017 0.00038 -0.00054
Br1 0.00038 0.00024 0.00051
Br2 0.00301 0.00046 0.00197
Br3 0.00010 -0.00034 -0.00075
Br4 0.00041 -0.00002 -0.00125
Br5 -0.00084 -0.00113 -0.00004
Br6 0.00682 -0.00169 0.00073
Br7 0.00061 0.00167 0.00244
Br8 0.00003 -0.00104 -0.00031
Br9 0.00008 -0.00069 0.00002
Br10 -0.00031 -0.00116 -0.00019
Br11 -0.00014 0.00060 0.00072
Br12 -0.00020 0.00728 -0.00066
Br13 0.00005 0.00030 0.00067
Br14 -0.03443 0.03843 -0.00727
Br15 0.00340 -0.00625 -0.00304
Br16 0.00025 0.00128 0.00071
Br17 -0.00012 -0.00048 0.00030
Br18 0.00006 -0.00625 0.00263
Pb1 -0.00039 -0.00053 -0.00159
Pb2 0.00233 0.00267 0.00356

Br14 moved by -0.01500 0.00000 -0.00001
Li1 0.00265 0.00108 0.00135
Li2 0.00003 0.00002 0.00030
Al1 0.00044 -0.00118 0.00101
Al2 -0.02172 0.03299 -0.00357
Sc1 0.00023 -0.00013 -0.00017
Sc2 0.00006 0.00010 0.00027
Br1 0.00021 0.00045 0.00013
Br2 -0.00286 0.00054 0.00033
Br3 -0.00004 -0.00033 -0.00085
Br4 0.00046 0.00060 -0.00037
Br5 -0.00097 -0.00099 -0.00039
Br6 -0.00620 0.00273 -0.00253
Br7 -0.00083 0.00011 -0.00227
Br8 -0.00002 -0.00049 -0.00051
Br9 -0.00065 -0.00031 -0.00061
Br10 0.00008 -0.00126 -0.00082
Br11 0.00012 0.00073 0.00044
Br12 0.00128 -0.00655 0.00047
Br13 -0.00019 0.00039 0.00016
Br14 0.03573 -0.03915 0.00775
Br15 -0.00480 0.00685 0.00573
Br16 0.00022 0.00140 0.00026
Br17 0.00009 -0.00043 -0.00017
Br18 -0.00153 0.00529 -0.00366
Pb1 0.00010 -0.00040 -0.00018
Pb2 -0.00187 -0.00204 -0.00209

Br14 moved by 0.00056 0.01499 -0.00002
Li1 0.00098 0.00426 0.00057
Li2 0.00018 0.00044 -0.00025
Al1 0.00000 0.00082 0.00187
Al2 -0.03058 0.10168 -0.00228
Sc1 -0.00080 0.00125 -0.00103
Sc2 0.00000 0.00036 -0.00136
Br1 0.00045 0.00011 0.00046
Br2 -0.00026 0.00099 0.00208
Br3 0.00009 -0.00019 -0.00002
Br4 0.00088 0.00044 -0.00115
Br5 -0.00078 -0.00131 0.00031
Br6 -0.00125 0.00087 -0.00294
Br7 0.00069 0.00042 0.00244
Br8 0.00238 -0.00112 0.00309
Br9 -0.00024 0.00018 -0.00119
Br10 -0.00232 -0.00032 0.00027
Br11 -0.00018 0.00080 0.00089
Br12 0.00451 0.02036 -0.00174
Br13 -0.00004 0.00030 0.00085
Br14 0.03646 -0.13787 0.00121
Br15 -0.00739 0.00582 0.00513
Br16 0.00024 0.00104 0.00092
Br17 -0.00006 -0.00060 0.00050
Br18 -0.00356 0.00728 -0.00671
Pb1 0.00029 -0.00082 -0.00214
Pb2 0.00031 -0.00518 0.00023

Br14 moved by -0.00056 -0.01499 0.00002
Li1 -0.00098 -0.00402 -0.00050
Li2 0.00005 -0.00023 0.00057
Al1 0.00037 -0.00172 -0.00084
Al2 0.03312 -0.10946 0.00244
Sc1 0.00130 -0.00069 0.00015
Sc2 0.00023 0.00013 0.00106
Br1 0.00014 0.00058 0.00019
Br2 0.00042 -0.00004 0.00011
Br3 -0.00004 -0.00047 -0.00157
Br4 -0.00001 0.00012 -0.00048
Br5 -0.00103 -0.00082 -0.00074
Br6 0.00196 0.00004 0.00128
Br7 -0.00091 0.00137 -0.00224
Br8 -0.00229 -0.00043 -0.00381
Br9 -0.00035 -0.00117 0.00059
Br10 0.00205 -0.00211 -0.00127
Br11 0.00016 0.00052 0.00027
Br12 -0.00364 -0.01995 0.00157
Br13 -0.00010 0.00039 -0.00001
Br14 -0.03854 0.14424 -0.00125
Br15 0.00607 -0.00517 -0.00243
Br16 0.00024 0.00163 0.00006
Br17 0.00003 -0.00032 -0.00037
Br18 0.00215 -0.00818 0.00565
Pb1 -0.00056 -0.00012 0.00034
Pb2 0.00018 0.00589 0.00124

Br14 moved by 0.00249 0.00147 0.01472
Li1 -0.00145 0.00005 0.00094
Li2 -0.00002 0.00043 -0.00088
Al1 -0.00005 0.00118 -0.00063
Al2 0.00468 -0.00348 0.01200
Sc1 0.00066 0.00096 -0.00148
Sc2 0.00011 0.00072 -0.00260
Br1 0.00054 -0.00004 0.00092
Br2 0.00059 0.00089 0.00225
Br3 0.00027 -0.00020 0.00030
Br4 0.00004 0.00078 0.00285
Br5 -0.00095 -0.00134 0.00095
Br6 0.00253 -0.00106 0.00094
Br7 0.00199 0.00269 0.00587
Br8 0.00140 -0.00126 0.00200
Br9 -0.00017 -0.00146 0.00083
Br10 -0.00155 -0.00100 0.00028
Br11 -0.00047 0.00064 0.00119
Br12 0.00050 0.00480 -0.00363
Br13 0.00018 0.00018 0.00155
Br14 -0.00887 -0.00714 -0.03121
Br15 -0.00536 0.00511 0.00196
Br16 0.00030 0.00099 0.00141
Br17 -0.00028 -0.00068 0.00096
Br18 0.00191 -0.00476 -0.00040
Pb1 -0.00009 -0.00074 -0.00375
Pb2 0.00354 0.00377 0.00739

Br14 moved by -0.00249 -0.00147 -0.01472
Li1 0.00154 0.00027 -0.00083
Li2 0.00024 -0.00023 0.00121
Al1 0.00040 -0.00212 0.00164
Al2 -0.00537 0.00355 -0.01237
Sc1 -0.00013 -0.00044 0.00060
Sc2 0.00011 -0.00024 0.00232
Br1 0.00006 0.00073 -0.00027
Br2 -0.00041 0.00009 -0.00003
Br3 -0.00022 -0.00047 -0.00189
Br4 0.00081 -0.00020 -0.00432
Br5 -0.00087 -0.00078 -0.00139
Br6 -0.00189 0.00202 -0.00261
Br7 -0.00229 -0.00100 -0.00588
Br8 -0.00135 -0.00028 -0.00277
Br9 -0.00041 0.00049 -0.00143
Br10 0.00128 -0.00142 -0.00128
Br11 0.00045 0.00068 -0.00003
Br12 0.00056 -0.00400 0.00347
Br13 -0.00033 0.00050 -0.00072
Br14 0.00989 0.00501 0.03138
Br15 0.00398 -0.00444 0.00081
Br16 0.00018 0.00169 -0.00044
Br17 0.00025 -0.00024 -0.00084
Br18 -0.00333 0.00385 -0.00068
Pb1 -0.00019 -0.00017 0.00197
Pb2 -0.00294 -0.00287 -0.00562

Br15 moved by 0.01500 0.00000 0.00001
Li1 0.00552 0.00555 0.00167
Li2 0.00011 -0.00003 0.00069
Al1 -0.00104 -0.00056 0.00186
Al2 0.04924 -0.01327 -0.05513
Sc1 0.00010 -0.00023 0.00071
Sc2 0.00043 0.00016 0.00180
Br1 0.00049 0.00037 0.00014
Br2 0.00000 0.00054 0.00082
Br3 -0.00015 -0.00052 -0.00222
Br4 0.00061 0.00036 -0.00124
Br5 -0.00094 -0.00082 -0.00092
Br6 0.00210 0.00147 -0.00130
Br7 0.00432 0.00099 -0.00067
Br8 -0.00028 -0.00064 -0.00108
Br9 0.00062 0.00026 -0.00009
Br10 0.00019 -0.00095 -0.00094
Br11 0.00013 0.00057 0.00028
Br12 0.01472 0.00229 -0.00472
Br13 -0.00004 0.00035 -0.00008
Br14 0.00452 -0.00747 -0.00456
Br15 -0.07891 0.01098 0.06380
Br16 0.00014 0.00152 -0.00026
Br17 0.00001 -0.00035 -0.00034
Br18 -0.00210 -0.00070 -0.00104
Pb1 -0.00074 -0.00034 0.00016
Pb2 0.00094 0.00045 0.00264

Br15 moved by -0.01500 0.00000 -0.00001
Li1 -0.00478 -0.00480 -0.00134
Li2 0.00011 0.00023 -0.00036
Al1 0.00141 -0.00040 -0.00082
Al2 -0.05101 0.01341 0.05767
Sc1 0.00043 0.00075 -0.00160
Sc2 -0.00020 0.00032 -0.00207
Br1 0.00011 0.00032 0.00049
Br2 0.00014 0.00042 0.00138
Br3 0.00020 -0.00015 0.00064
Br4 0.00026 0.00022 -0.00037
Br5 -0.00088 -0.00130 0.00048
Br6 -0.00142 -0.00053 -0.00036
Br7 -0.00453 0.00087 0.00076
Br8 0.00030 -0.00090 0.00028
Br9 -0.00122 -0.00128 -0.00050
Br10 -0.00042 -0.00148 -0.00007
Br11 -0.00015 0.00075 0.00088
Br12 -0.01377 -0.00168 0.00473
Br13 -0.00010 0.00034 0.00091
Br14 -0.00369 0.00631 0.00496
Br15 0.07826 -0.01141 -0.06413
Br16 0.00033 0.00116 0.00123
Br17 -0.00004 -0.00056 0.00046
Br18 0.00069 -0.00020 -0.00013
Pb1 0.00045 -0.00058 -0.00192
Pb2 -0.00046 0.00017 -0.00119

Br15 moved by 0.00056 0.01499 -0.00002
Li1 0.00664 0.00578 0.00384
Li2 0.00009 0.00015 0.00001
Al1 -0.00082 0.00071 0.00209
Al2 -0.01248 0.01285 0.01958
Sc1 0.00012 0.00029 -0.00107
Sc2 -0.00003 0.00023 -0.00078
Br1 0.00048 0.00021 0.00009
Br2 -0.00006 0.00053 0.00151
Br3 0.00002 -0.00034 -0.00058
Br4 0.00047 0.00033 -0.00064
Br5 -0.00090 -0.00113 0.00003
Br6 0.00138 0.00954 -0.00210
Br7 -0.00055 0.00082 -0.00044
Br8 0.00010 -0.00083 -0.00007
Br9 0.00082 -0.00001 -0.00046
Br10 -0.00025 -0.00107 -0.00041
Br11 -0.00003 0.00073 0.00066
Br12 0.00463 -0.00046 -0.00271
Br13 -0.00011 0.00037 0.00055
Br14 -0.00603 0.00491 0.00543
Br15 0.00719 -0.02955 -0.02242
Br16 0.00024 0.00124 0.00067
Br17 0.00002 -0.00049 0.00015
Br18 -0.00113 -0.00307 -0.00207
Pb1 0.00001 -0.00069 -0.00110
Pb2 0.00015 -0.00103 0.00025

Br15 moved by -0.00056 -0.01499 0.00002
Li1 -0.00626 -0.00542 -0.00364
Li2 0.00013 0.00004 0.00033
Al1 0.00121 -0.00163 -0.00104
Al2 0.01228 -0.01379 -0.02026
Sc1 0.00041 0.00022 0.00019
Sc2 0.00026 0.00025 0.00053
Br1 0.00010 0.00048 0.00055
Br2 0.00020 0.00044 0.00069
Br3 0.00003 -0.00033 -0.00102
Br4 0.00040 0.00026 -0.00098
Br5 -0.00092 -0.00099 -0.00048
Br6 -0.00054 -0.00860 0.00042
Br7 0.00033 0.00095 0.00062
Br8 -0.00008 -0.00071 -0.00074
Br9 -0.00143 -0.00101 -0.00013
Br10 0.00001 -0.00136 -0.00060
Br11 0.00001 0.00059 0.00050
Br12 -0.00360 0.00118 0.00251
Br13 -0.00003 0.00032 0.00028
Br14 0.00674 -0.00607 -0.00500
Br15 -0.00916 0.03054 0.02553
Br16 0.00023 0.00145 0.00029
Br17 -0.00005 -0.00042 -0.00003
Br18 -0.00030 0.00218 0.00093
Pb1 -0.00031 -0.00023 -0.00066
Pb2 0.00035 0.00165 0.00123

Br15 moved by 0.00249 0.00147 0.01472
Li1 0.00830 0.00553 0.00671
Li2 0.00018 0.00033 -0.00086
Al1 -0.00034 0.00100 0.00057
Al2 -0.05310 0.01940 0.08280
Sc1 0.00031 0.00074 -0.00255
Sc2 -0.00027 0.00059 -0.00341
Br1 0.00070 -0.00015 0.00082
Br2 0.00022 0.00043 0.00147
Br3 0.00032 -0.00040 0.00391
Br4 -0.00008 0.00000 0.00000
Br5 -0.00082 -0.00141 0.00102
Br6 0.00012 0.00137 -0.00261
Br7 -0.00051 -0.00085 0.00154
Br8 0.00014 -0.00124 0.00035
Br9 0.00051 -0.00034 -0.00009
Br10 -0.00035 -0.00150 -0.00014
Br11 -0.00037 0.00063 0.00115
Br12 -0.00022 0.00021 -0.00080
Br13 0.00004 0.00028 0.00148
Br14 -0.00386 0.00266 0.00081
Br15 0.05172 -0.02732 -0.10565
Br16 0.00048 0.00107 0.00192
Br17 -0.00024 -0.00066 0.00088
Br18 -0.00467 -0.00267 0.01434
Pb1 0.00024 -0.00037 -0.00353
Pb2 0.00156 0.00267 -0.00011

Br15 moved by -0.00249 -0.00147 -0.01472
Li1 -0.00796 -0.00505 -0.00665
Li2 0.00005 -0.00014 0.00120
Al1 0.00073 -0.00194 0.00043
Al2 0.04944 -0.01906 -0.08040
Sc1 0.00022 -0.00024 0.00169
Sc2 0.00050 -0.00011 0.00316
Br1 -0.00011 0.00085 -0.00018
Br2 -0.00007 0.00053 0.00071
Br3 -0.00026 -0.00025 -0.00568
Br4 0.00094 0.00058 -0.00162
Br5 -0.00100 -0.00071 -0.00147
Br6 0.00054 -0.00044 0.00100
Br7 0.00027 0.00266 -0.00135
Br8 -0.00012 -0.00030 -0.00117
Br9 -0.00111 -0.00068 -0.00048
Br10 0.00012 -0.00093 -0.00087
Br11 0.00035 0.00069 0.00000
Br12 0.00130 0.00048 0.00057
Br13 -0.00018 0.00040 -0.00065
Br14 0.00466 -0.00392 -0.00050
Br15 -0.05007 0.02707 0.10562
Br16 0.00000 0.00161 -0.00096
Br17 0.00021 -0.00025 -0.00076
Br18 0.00313 0.00172 -0.01500
Pb1 -0.00054 -0.00055 0.00177
Pb2 -0.00105 -0.00202 0.00163

Br16 moved by 0.01500 0.00000 0.00001
Li1 0.00005 0.00020 0.00001
Li2 0.00054 -0.00067 -0.00043
Al1 0.00009 -0.00038 0.00051
Al2 -0.00047 -0.00002 -0.00052
Sc1 0.01181 0.01495 -0.00345
Sc2 0.00992 0.00368 0.01209
Br1 0.00052 0.00040 0.00030
Br2 -0.00038 -0.00006 0.00083
Br3 0.00148 -0.00010 0.00150
Br4 0.01237 0.00143 -0.00315
Br5 0.00382 0.00498 0.00369
Br6 0.00033 0.00046 -0.00075
Br7 -0.00005 0.00096 0.00002
Br8 0.00009 -0.00494 0.00103
Br9 -0.00023 -0.00061 -0.00023
Br10 0.00339 -0.00031 -0.00216
Br11 -0.00068 0.00087 -0.00103
Br12 0.00063 0.00037 -0.00005
Br13 0.00609 -0.00065 0.00254
Br14 0.00042 -0.00062 0.00023
Br15 -0.00079 0.00034 0.00163
Br16 -0.04654 -0.01661 -0.00712
Br17 0.00014 -0.00199 -0.00507
Br18 -0.00012 -0.00017 0.00031
Pb1 -0.00134 -0.00104 -0.00075
Pb2 -0.00110 -0.00050 0.00002

Br16 moved by -0.01500 0.00000 -0.00001
Li1 0.00008 0.00014 0.00013
Li2 -0.00068 0.00108 0.00091
Al1 0.00028 -0.00056 0.00054
Al2 0.00000 -0.00049 0.00025
Sc1 -0.01129 -0.01396 0.00236
Sc2 -0.00975 -0.00319 -0.01202
Br1 0.00007 0.00029 0.00034
Br2 0.00052 0.00102 0.00139
Br3 -0.00142 -0.00056 -0.00312
Br4 -0.01144 -0.00071 0.00136
Br5 -0.00562 -0.00700 -0.00406
Br6 0.00036 0.00048 -0.00091
Br7 -0.00017 0.00082 0.00016
Br8 -0.00004 0.00339 -0.00183
Br9 -0.00036 -0.00039 -0.00035
Br10 -0.00361 -0.00218 0.00115
Br11 0.00068 0.00047 0.00216
Br12 0.00040 0.00032 -0.00014
Br13 -0.00619 0.00129 -0.00157
Br14 0.00039 -0.00061 0.00012
Br15 -0.00061 0.00033 0.00111
Br16 0.04722 0.01847 0.00786
Br17 -0.00014 0.00108 0.00519
Br18 -0.00134 -0.00075 -0.00138
Pb1 0.00105 0.00010 -0.00104
Pb2 0.00161 0.00110 0.00145

Br16 moved by 0.00056 0.01499 -0.00002
Li1 0.00012 0.00014 0.00058
Li2 -0.00486 0.00531 0.00125
Al1 -0.00029 -0.00060 0.00143
Al2 -0.00063 0.00012 0.00059
Sc1 0.01565 0.03377 -0.01059
Sc2 0.00655 0.00841 0.01076
Br1 0.00032 0.00044 -0.00004
Br2 -0.00034 0.00086 -0.00240
Br3 -0.00019 -0.00035 -0.00191
Br4 0.00281 -0.00095 -0.00152
Br5 0.00542 0.00281 0.00590
Br6 0.00062 0.00049 -0.00137
Br7 -0.00009 0.00072 -0.00030
Br8 -0.00452 0.01104 -0.00209
Br9 -0.00016 -0.00020 -0.00081
Br10 0.00076 0.00729 -0.00032
Br11 0.00089 0.00407 -0.00698
Br12 0.00058 0.00054 -0.00038
Br13 -0.00141 0.00025 -0.00179
Br14 0.00034 -0.00091 -0.00015
Br15 -0.00052 0.00022 0.00108
Br16 -0.01960 -0.07412 0.00245
Br17 -0.00095 -0.00076 0.00351
Br18 -0.00029 -0.00024 -0.00011
Pb1 -0.00094 0.00066 0.00078
Pb2 0.00071 0.00098 0.00244

Br16 moved by -0.00056 -0.01499 0.00002
Li1 0.00001 0.00019 -0.00043
Li2 0.00491 -0.00509 -0.00090
Al1 0.00066 -0.00033 -0.00036
Al2 0.00015 -0.00062 -0.00084
Sc1 -0.01384 -0.03125 0.00868
Sc2 -0.00632 -0.00808 -0.01111
Br1 0.00027 0.00026 0.00067
Br2 0.00049 0.00010 0.00457
Br3 0.00021 -0.00032 0.00025
Br4 -0.00193 0.00148 -0.00006
Br5 -0.00712 -0.00487 -0.00623
Br6 0.00008 0.00046 -0.00031
Br7 -0.00013 0.00105 0.00047
Br8 0.00440 -0.01235 0.00125
Br9 -0.00043 -0.00080 0.00022
Br10 -0.00090 -0.00973 -0.00074
Br11 -0.00092 -0.00277 0.00829
Br12 0.00045 0.00015 0.00019
Br13 0.00125 0.00046 0.00263
Br14 0.00046 -0.00032 0.00049
Br15 -0.00088 0.00045 0.00165
Br16 0.01894 0.07472 -0.00048
Br17 0.00093 -0.00017 -0.00342
Br18 -0.00118 -0.00067 -0.00097
Pb1 0.00067 -0.00162 -0.00255
Pb2 -0.00024 -0.00031 -0.00095

Br16 moved by 0.00249 0.00147 0.01472
Li1 0.00001 0.00034 -0.00154
Li2 -0.00301 0.00138 0.00618
Al1 0.00079 -0.00055 -0.00277
Al2 -0.00019 -0.00004 -0.00349
Sc1 0.00373 0.00515 0.00871
Sc2 0.01231 0.00369 0.03490
Br1 0.00044 0.00002 0.00153
Br2 -0.00015 -0.00348 0.00673
Br3 0.00267 0.00073 0.00589
Br4 -0.00015 -0.00213 0.00002
Br5 0.00413 0.00603 -0.00221
Br6 -0.00035 0.00047 0.00077
Br7 -0.00025 0.00121 0.00151
Br8 0.00112 -0.00299 -0.00215
Br9 -0.00029 -0.00091 0.00069
Br10 -0.00229 -0.00219 0.00055
Br11 -0.00119 -0.00492 0.00601
Br12 0.00087 0.00000 0.00072
Br13 0.00405 -0.00096 0.00048
Br14 0.00062 -0.00023 0.00100
Br15 -0.00143 0.00054 0.00293
Br16 -0.01714 -0.00728 -0.07410
Br17 -0.00445 0.00374 0.00760
Br18 0.00033 -0.00063 0.00287
Pb1 -0.00007 0.00101 -0.00222
Pb2 -0.00015 0.00199 -0.00059

Br16 moved by -0.00249 -0.00147 -0.01472
Li1 0.00012 0.00000 0.00166
Li2 0.00316 -0.00117 -0.00584
Al1 -0.00042 -0.00039 0.00380
Al2 -0.00029 -0.00048 0.00318
Sc1 -0.00322 -0.00473 -0.00956
Sc2 -0.01086 -0.00302 -0.03238
Br1 0.00015 0.00068 -0.00089
Br2 0.00032 0.00456 -0.00467
Br3 -0.00257 -0.00138 -0.00736
Br4 0.00096 0.00272 -0.00160
Br5 -0.00588 -0.00806 0.00175
Br6 0.00104 0.00048 -0.00243
Br7 0.00002 0.00057 -0.00133
Br8 -0.00107 0.00137 0.00139
Br9 -0.00030 -0.00009 -0.00126
Br10 0.00204 -0.00030 -0.00155
Br11 0.00115 0.00612 -0.00474
Br12 0.00016 0.00069 -0.00090
Br13 -0.00412 0.00163 0.00033
Br14 0.00019 -0.00100 -0.00064
Br15 0.00002 0.00014 -0.00018
Br16 0.01648 0.00984 0.07207
Br17 0.00431 -0.00454 -0.00732
Br18 -0.00183 -0.00033 -0.00402
Pb1 -0.00023 -0.00192 0.00047
Pb2 0.00066 -0.00136 0.00201

Br17 moved by 0.01500 0.00000 0.00001
Li1 0.00001 0.00004 0.00044
Li2 0.00234 0.00106 0.00299
Al1 0.00054 -0.00122 0.00260
Al2 -0.00002 -0.00039 0.00056
Sc1 0.00062 -0.00088 0.00045
Sc2 0.02318 -0.01619 -0.00741
Br1 0.00336 0.00235 -0.00251
Br2 0.00004 0.00053 0.00069
Br3 0.01200 -0.00428 0.00698
Br4 0.00068 0.00031 -0.00101
Br5 0.01084 0.00083 -0.00314
Br6 0.00049 0.00060 -0.00140
Br7 0.00006 0.00138 -0.00046
Br8 -0.00018 -0.00079 -0.00018
Br9 -0.00103 0.00031 -0.00140
Br10 0.00002 -0.00103 -0.00074
Br11 -0.00153 -0.00278 0.00175
Br12 0.00039 0.00044 -0.00032
Br13 0.01111 0.00181 0.00085
Br14 0.00030 -0.00066 -0.00007
Br15 -0.00067 0.00037 0.00114
Br16 0.00035 0.00039 -0.00390
Br17 -0.06328 0.01696 0.00792
Br18 -0.00084 -0.00031 -0.00082
Pb1 0.00116 0.00092 -0.00435
Pb2 0.00007 0.00019 0.00134

Br17 moved by -0.01500 0.00000 -0.00001
Li1 0.00012 0.00029 -0.00030
Li2 -0.00218 -0.00091 -0.00289
Al1 -0.00017 0.00029 -0.00154
Al2 -0.00046 -0.00012 -0.00084
Sc1 -0.00006 0.00140 -0.00132
Sc2 -0.02126 0.01527 0.00653
Br1 -0.00278 -0.00158 0.00318
Br2 0.00010 0.00043 0.00151
Br3 -0.01172 0.00347 -0.00837
Br4 0.00018 0.00026 -0.00060
Br5 -0.01258 -0.00288 0.00249
Br6 0.00020 0.00034 -0.00026
Br7 -0.00028 0.00040 0.00061
Br8 0.00020 -0.00076 -0.00059
Br9 0.00045 -0.00132 0.00083
Br10 -0.00025 -0.00139 -0.00027
Br11 0.00146 0.00409 -0.00059
Br12 0.00064 0.00025 0.00013
Br13 -0.01121 -0.00121 -0.00005
Br14 0.00051 -0.00057 0.00042
Br15 -0.00073 0.00030 0.00160
Br16 0.00008 0.00229 0.00487
Br17 0.06147 -0.01616 -0.00709
Br18 -0.00061 -0.00061 -0.00024
Pb1 -0.00155 -0.00202 0.00267
Pb2 0.00043 0.00045 0.00013

Br17 moved by 0.00056 0.01499 -0.00002
Li1 0.00023 0.00006 0.00015
Li2 0.00270 0.00363 0.00606
Al1 0.00075 -0.00212 0.00140
Al2 -0.00033 -0.00019 0.00036
Sc1 0.00013 0.00192 0.00123
Sc2 -0.02179 0.02475 0.00526
Br1 0.00068 0.00658 -0.00017
Br2 0.00011 0.00024 0.00075
Br3 -0.00169 -0.00156 -0.00184
Br4 0.00047 -0.00009 -0.00103
Br5 0.00051 -0.00219 -0.00289
Br6 0.00042 0.00065 -0.00124
Br7 -0.00048 0.00118 0.00057
Br8 0.00024 -0.00011 -0.00409
Br9 -0.00097 0.00074 -0.00174
Br10 -0.00003 -0.00102 -0.00061
Br11 -0.00052 0.00974 -0.00029
Br12 0.00046 0.00041 -0.00023
Br13 0.00057 0.00380 0.00270
Br14 0.00038 -0.00076 -0.00004
Br15 -0.00060 0.00030 0.00114
Br16 -0.00129 0.00108 0.00482
Br17 0.01400 -0.06655 -0.00109
Br18 -0.00080 -0.00037 -0.00086
Pb1 0.00600 0.01917 -0.01022
Pb2 0.00084 0.00070 0.00192

Br17 moved by -0.00056 -0.01499 0.00002
Li1 -0.00011 0.00028 -0.00002
Li2 -0.00250 -0.00335 -0.00576
Al1 -0.00039 0.00120 -0.00040
Al2 -0.00015 -0.00031 -0.00065
Sc1 0.00041 -0.00138 -0.00212
Sc2 0.02296 -0.02456 -0.00576
Br1 -0.00015 -0.00590 0.00086
Br2 0.00004 0.00072 0.00145
Br3 0.00172 0.00093 0.00021
Br4 0.00040 0.00067 -0.00057
Br5 -0.00231 0.00004 0.00244
Br6 0.00027 0.00029 -0.00042
Br7 0.00026 0.00058 -0.00040
Br8 -0.00022 -0.00143 0.00324
Br9 0.00040 -0.00174 0.00117
Br10 -0.00021 -0.00141 -0.00039
Br11 0.00063 -0.00846 0.00145
Br12 0.00057 0.00027 0.00005
Br13 -0.00079 -0.00318 -0.00190
Br14 0.00043 -0.00047 0.00039
Br15 -0.00081 0.00038 0.00161
Br16 0.00175 0.00162 -0.00383
Br17 -0.01441 0.06690 0.00086
Br18 -0.00065 -0.00055 -0.00020
Pb1 -0.00682 -0.02110 0.00916
Pb2 -0.00033 -0.00005 -0.00045

Br17 moved by 0.00249 0.00147 0.01472
Li1 0.00018 0.00032 -0.00115
Li2 0.00448 0.00308 0.01162
Al1 0.00021 -0.00086 -0.00175
Al2 -0.00031 -0.00022 -0.00233
Sc1 0.00141 0.00195 -0.00148
Sc2 -0.00495 0.00339 0.01166
Br1 -0.00234 -0.00234 0.00261
Br2 0.00018 0.00055 0.00198
Br3 0.00795 -0.00401 -0.00032
Br4 0.00025 0.00002 -0.00013
Br5 -0.00113 -0.00146 0.00031
Br6 -0.00005 0.00054 0.00010
Br7 -0.00094 0.00055 0.00427
Br8 -0.00010 -0.00227 0.00347
Br9 0.00015 -0.00090 0.00041
Br10 -0.00054 -0.00132 -0.00023
Br11 0.00164 0.00224 -0.00214
Br12 0.00078 0.00000 0.00055
Br13 0.00207 0.00375 -0.00072
Br14 0.00062 -0.00022 0.00093
Br15 -0.00108 0.00045 0.00219
Br16 -0.00487 0.00471 0.00806
Br17 -0.00109 -0.00550 -0.04366
Br18 -0.00049 -0.00090 0.00044
Pb1 -0.00214 -0.00201 0.00685
Pb2 0.00013 0.00044 -0.00151

Br17 moved by -0.00249 -0.00147 -0.01472
Li1 -0.00005 0.00001 0.00128
Li2 -0.00477 -0.00309 -0.01221
Al1 0.00016 -0.00009 0.00281
Al2 -0.00017 -0.00029 0.00204
Sc1 -0.00088 -0.00145 0.00056
Sc2 0.00511 -0.00281 -0.01182
Br1 0.00291 0.00305 -0.00196
Br2 -0.00004 0.00042 0.00022
Br3 -0.00775 0.00328 -0.00125
Br4 0.00061 0.00056 -0.00148
Br5 -0.00071 -0.00067 -0.00072
Br6 0.00074 0.00040 -0.00177
Br7 0.00068 0.00122 -0.00393
Br8 0.00013 0.00079 -0.00437
Br9 -0.00073 -0.00009 -0.00100
Br10 0.00030 -0.00111 -0.00077
Br11 -0.00166 -0.00088 0.00329
Br12 0.00025 0.00068 -0.00073
Br13 -0.00229 -0.00307 0.00156
Br14 0.00020 -0.00101 -0.00058
Br15 -0.00032 0.00023 0.00056
Br16 0.00546 -0.00213 -0.00727
Br17 0.00161 0.00481 0.04469
Br18 -0.00096 -0.00002 -0.00150
Pb1 0.00180 0.00104 -0.00862
Pb2 0.00038 0.00020 0.00298

Br18 moved by 0.01500 0.00000 0.00001
Li1 -0.00141 0.00061 0.00062
Li2 0.00051 0.00026 0.00026
Al1 -0.00023 -0.00044 -0.00007
Al2 0.04198 -0.01239 0.05457
Sc1 -0.00194 0.00053 -0.00134
Sc2 -0.00012 0.00037 -0.00096
Br1 0.00039 0.00024 0.00053
Br2 0.00076 0.00297 0.00260
Br3 0.00014 -0.00031 -0.00058
Br4 0.00392 0.00030 -0.00431
Br5 -0.00068 -0.00105 -0.00015
Br6 0.00060 0.00066 -0.00057
Br7 -0.00003 0.00087 0.00041
Br8 -0.00024 -0.00174 -0.00033
Br9 -0.00015 -0.00057 0.00007
Br10 0.00187 -0.00156 0.00065
Br11 -0.00013 0.00056 0.00073
Br12 0.01007 0.00258 0.00702
Br13 0.00005 0.00032 0.00053
Br14 0.00121 -0.00349 0.00299
Br15 -0.00210 -0.00004 -0.00228
Br16 0.00085 0.00177 0.00145
Br17 -0.00013 -0.00053 0.00033
Br18 -0.06475 0.00021 -0.06326
Pb1 -0.00020 -0.00028 -0.00154
Pb2 0.00978 0.01016 0.00263

Br18 moved by -0.01500 0.00000 -0.00001
Li1 0.00154 -0.00029 -0.00046
Li2 -0.00028 -0.00006 0.00007
Al1 0.00060 -0.00049 0.00111
Al2 -0.04274 0.01234 -0.05677
Sc1 0.00244 -0.00002 0.00043
Sc2 0.00034 0.00012 0.00067
Br1 0.00020 0.00045 0.00012
Br2 -0.00062 -0.00195 -0.00037
Br3 -0.00008 -0.00036 -0.00101
Br4 -0.00307 0.00032 0.00273
Br5 -0.00113 -0.00107 -0.00029
Br6 0.00009 0.00028 -0.00110
Br7 -0.00019 0.00090 -0.00023
Br8 0.00025 0.00022 -0.00049
Br9 -0.00043 -0.00043 -0.00065
Br10 -0.00204 -0.00092 -0.00161
Br11 0.00010 0.00076 0.00043
Br12 -0.00917 -0.00195 -0.00739
Br13 -0.00018 0.00037 0.00031
Br14 -0.00038 0.00228 -0.00265
Br15 0.00068 0.00070 0.00510
Br16 -0.00037 0.00092 -0.00046
Br17 0.00010 -0.00038 -0.00020
Br18 0.06374 -0.00124 0.06406
Pb1 -0.00008 -0.00065 -0.00024
Pb2 -0.00931 -0.00986 -0.00108

Br18 moved by 0.00056 0.01499 -0.00002
Li1 -0.00043 0.00056 0.00076
Li2 0.00023 0.00020 0.00099
Al1 0.00028 -0.00047 0.00188
Al2 -0.00510 0.01093 -0.01265
Sc1 -0.00143 0.00174 -0.00116
Sc2 0.00020 0.00018 0.00145
Br1 0.00018 0.00054 -0.00015
Br2 0.00216 0.00926 0.00297
Br3 -0.00009 -0.00041 -0.00149
Br4 0.00237 0.00681 -0.00437
Br5 -0.00085 -0.00099 -0.00054
Br6 0.00015 0.00045 -0.00152
Br7 -0.00007 0.00069 -0.00034
Br8 -0.00016 0.00000 -0.00130
Br9 -0.00041 -0.00024 -0.00076
Br10 0.00037 -0.00130 -0.00128
Br11 0.00019 0.00074 0.00025
Br12 0.00332 -0.00126 0.00181
Br13 -0.00016 0.00043 -0.00036
Br14 -0.00537 0.00723 -0.00397
Br15 -0.00100 -0.00231 -0.00066
Br16 0.00055 0.00156 0.00031
Br17 0.00013 -0.00038 -0.00041
Br18 -0.00211 -0.04193 0.01859
Pb1 -0.00014 -0.00066 0.00056
Pb2 0.00719 0.00864 0.00141

Br18 moved by -0.00056 -0.01499 0.00002
Li1 0.00057 -0.00020 -0.00062
Li2 -0.00002 -0.00001 -0.00068
Al1 0.00009 -0.00046 -0.00085
Al2 0.00472 -0.01167 0.01259
Sc1 0.00201 -0.00124 0.00026
Sc2 0.00003 0.00030 -0.00176
Br1 0.00041 0.00015 0.00080
Br2 -0.00186 -0.00810 -0.00074
Br3 0.00015 -0.00025 -0.00008
Br4 -0.00163 -0.00631 0.00289
Br5 -0.00097 -0.00113 0.00012
Br6 0.00053 0.00049 -0.00014
Br7 -0.00016 0.00109 0.00052
Br8 0.00018 -0.00156 0.00053
Br9 -0.00017 -0.00076 0.00018
Br10 -0.00060 -0.00111 0.00029
Br11 -0.00022 0.00058 0.00091
Br12 -0.00225 0.00197 -0.00196
Br13 0.00002 0.00026 0.00121
Br14 0.00610 -0.00845 0.00422
Br15 -0.00041 0.00296 0.00352
Br16 -0.00008 0.00111 0.00069
Br17 -0.00016 -0.00054 0.00054
Br18 0.00105 0.04186 -0.02024
Pb1 -0.00014 -0.00026 -0.00237
Pb2 -0.00721 -0.00872 0.00019

Br18 moved by 0.00249 0.00147 0.01472
Li1 0.00099 0.00150 0.00086
Li2 0.00022 0.00049 -0.00102
Al1 -0.00009 -0.00003 -0.00136
Al2 0.05302 -0.01837 0.09843
Sc1 0.00081 0.00093 -0.00177
Sc2 -0.00018 0.00079 -0.00380
Br1 0.00056 -0.00010 0.00120
Br2 0.00100 0.00102 0.00013
Br3 0.00033 -0.00010 0.00117
Br4 -0.00193 0.00080 0.00115
Br5 -0.00086 -0.00141 0.00107
Br6 0.00034 0.00029 -0.00031
Br7 -0.00032 0.00079 0.00085
Br8 -0.00056 -0.00342 0.00134
Br9 -0.00002 -0.00087 0.00038
Br10 0.00152 -0.00271 0.00060
Br11 -0.00047 0.00052 0.00126
Br12 0.00862 0.00185 0.00343
Br13 0.00014 0.00021 0.00162
Br14 0.00305 -0.00648 0.00048
Br15 -0.00140 -0.00139 0.01527
Br16 0.00122 0.00185 0.00395
Br17 -0.00030 -0.00077 0.00111
Br18 -0.07172 0.01573 -0.12612
Pb1 0.00017 -0.00010 -0.00398
Pb2 0.00586 0.00899 0.00408

Br18 moved by -0.00249 -0.00147 -0.01472
Li1 -0.00087 -0.00116 -0.00074
Li2 0.00001 -0.00029 0.00136
Al1 0.00047 -0.00091 0.00240
Al2 -0.05751 0.01980 -0.10445
Sc1 -0.00031 -0.00038 0.00093
Sc2 0.00040 -0.00030 0.00352
Br1 0.00004 0.00079 -0.00055
Br2 -0.00088 -0.00006 0.00204
Br3 -0.00028 -0.00057 -0.00277
Br4 0.00282 -0.00015 -0.00282
Br5 -0.00096 -0.00071 -0.00151
Br6 0.00035 0.00065 -0.00134
Br7 0.00010 0.00099 -0.00067
Br8 0.00058 0.00179 -0.00206
Br9 -0.00056 -0.00013 -0.00096
Br10 -0.00169 0.00023 -0.00160
Br11 0.00045 0.00080 -0.00011
Br12 -0.00773 -0.00117 -0.00364
Br13 -0.00028 0.00048 -0.00079
Br14 -0.00226 0.00529 -0.00011
Br15 0.00003 0.00210 -0.01291
Br16 -0.00070 0.00088 -0.00286
Br17 0.00027 -0.00014 -0.00098
Br18 0.07427 -0.01871 0.13090
Pb1 -0.00046 -0.00082 0.00220
Pb2 -0.00533 -0.00830 -0.00246

Pb1 moved by 0.01500 0.00000 0.00001
Li1 -0.00052 0.00008 0.00016
Li2 -0.00206 -0.00186 -0.00075
Al1 -0.01270 -0.00157 -0.00778
Al2 0.00102 -0.00063 -0.00102
Sc1 0.00186 0.00063 -0.00101
Sc2 0.02900 0.01160 0.00801
Br1 0.01205 0.00821 0.00388
Br2 -0.00009 0.00046 0.00130
Br3 0.00881 -0.01021 -0.01298
Br4 0.00033 0.00092 -0.00107
Br5 -0.00216 -0.00047 -0.00053
Br6 0.00168 0.00025 0.00008
Br7 0.00238 0.00165 0.00300
Br8 -0.00004 -0.00076 0.00051
Br9 0.00724 0.00075 0.00211
Br10 -0.00031 -0.00167 -0.00063
Br11 0.00614 -0.01682 -0.00603
Br12 0.00031 0.00019 -0.00008
Br13 0.00194 0.00330 0.00685
Br14 0.00016 -0.00018 0.00023
Br15 -0.00129 0.00052 0.00185
Br16 -0.00096 0.00058 0.00086
Br17 0.00141 0.00598 -0.00288
Br18 -0.00079 -0.00045 -0.00020
Pb1 -0.05308 -0.00061 0.00590
Pb2 -0.00036 0.00011 0.00025

Pb1 moved by -0.01500 0.00000 -0.00001
Li1 0.00067 0.00026 -0.00003
Li2 0.00229 0.00205 0.00109
Al1 0.01314 0.00063 0.00884
Al2 -0.00153 0.00014 0.00073
Sc1 -0.00133 -0.00012 0.00010
Sc2 -0.02882 -0.01105 -0.00865
Br1 -0.01163 -0.00784 -0.00319
Br2 0.00023 0.00050 0.00090
Br3 -0.01007 0.01012 0.01165
Br4 0.00053 -0.00034 -0.00053
Br5 0.00035 -0.00166 0.00012
Br6 -0.00099 0.00070 -0.00174
Br7 -0.00266 0.00022 -0.00278
Br8 0.00006 -0.00077 -0.00131
Br9 -0.00771 -0.00185 -0.00254
Br10 0.00007 -0.00076 -0.00037
Br11 -0.00530 0.01766 0.00656
Br12 0.00073 0.00050 -0.00010
Br13 -0.00223 -0.00260 -0.00623
Br14 0.00065 -0.00105 0.00013
Br15 -0.00010 0.00015 0.00089
Br16 0.00143 0.00210 0.00014
Br17 -0.00130 -0.00672 0.00284
Br18 -0.00066 -0.00047 -0.00086
Pb1 0.05331 -0.00032 -0.00686
Pb2 0.00085 0.00053 0.00121

Pb1 moved by 0.00056 0.01499 -0.00002
Li1 -0.00106 0.00075 0.00144
Li2 -0.00195 -0.00141 -0.00384
Al1 -0.00572 0.01824 -0.01411
Al2 -0.00055 -0.00013 -0.00042
Sc1 0.00051 0.00013 -0.00255
Sc2 0.00685 -0.01989 -0.01023
Br1 0.01178 0.01049 0.00524
Br2 0.00012 0.00064 0.00194
Br3 -0.00641 0.00585 0.00367
Br4 0.00028 0.00056 -0.00054
Br5 -0.00167 -0.00056 0.00160
Br6 0.00068 -0.00190 0.00187
Br7 0.00393 -0.00403 0.00259
Br8 -0.00002 -0.00086 0.00094
Br9 -0.00158 -0.00068 -0.00039
Br10 -0.00028 -0.00126 -0.00008
Br11 -0.00492 0.01689 0.00520
Br12 0.00072 0.00058 -0.00004
Br13 0.00089 0.00668 0.00498
Br14 0.00033 -0.00095 -0.00007
Br15 -0.00060 0.00011 0.00148
Br16 -0.00039 0.00248 0.00198
Br17 0.00173 0.02039 -0.00417
Br18 -0.00054 -0.00066 -0.00016
Pb1 -0.00231 -0.05165 0.00428
Pb2 0.00017 0.00017 -0.00058

Pb1 moved by -0.00056 -0.01499 0.00002
Li1 0.00118 -0.00042 -0.00128
Li2 0.00215 0.00157 0.00414
Al1 0.00616 -0.01921 0.01537
Al2 0.00007 -0.00037 0.00016
Sc1 0.00003 0.00038 0.00167
Sc2 -0.00647 0.02018 0.00995
Br1 -0.01181 -0.01082 -0.00445
Br2 0.00002 0.00033 0.00025
Br3 0.00627 -0.00646 -0.00525
Br4 0.00059 0.00003 -0.00108
Br5 -0.00015 -0.00155 -0.00204
Br6 0.00001 0.00284 -0.00356
Br7 -0.00412 0.00592 -0.00232
Br8 0.00004 -0.00068 -0.00175
Br9 0.00103 -0.00044 -0.00008
Br10 0.00005 -0.00118 -0.00093
Br11 0.00515 -0.01563 -0.00421
Br12 0.00031 0.00011 -0.00016
Br13 -0.00110 -0.00591 -0.00415
Br14 0.00048 -0.00029 0.00041
Br15 -0.00080 0.00056 0.00125
Br16 0.00084 0.00022 -0.00100
Br17 -0.00134 -0.02026 0.00369
Br18 -0.00091 -0.00025 -0.00091
Pb1 0.00199 0.05085 -0.00579
Pb2 0.00032 0.00046 0.00208

Pb1 moved by 0.00249 0.00147 0.01472
Li1 -0.00041 -0.00032 0.00413
Li2 -0.00150 -0.00401 0.00342
Al1 -0.01318 -0.00134 -0.00266
Al2 0.00035 -0.00051 0.00687
Sc1 0.00086 -0.00106 0.00565
Sc2 0.00735 -0.01202 -0.01231
Br1 0.00563 0.00318 0.00525
Br2 -0.00041 -0.00013 -0.00230
Br3 0.00396 0.00110 0.01192
Br4 0.00108 0.00162 -0.00335
Br5 -0.00187 0.00073 -0.00186
Br6 0.00288 0.00003 -0.00266
Br7 0.00517 0.00126 0.00517
Br8 -0.00060 -0.00043 -0.00285
Br9 0.00626 -0.00113 0.00531
Br10 0.00091 -0.00139 -0.00222
Br11 -0.01250 0.00966 0.01213
Br12 -0.00034 0.00136 -0.00218
Br13 0.00411 0.00940 0.02730
Br14 -0.00033 -0.00177 -0.00247
Br15 0.00024 0.00008 -0.00134
Br16 0.00012 0.00295 -0.00086
Br17 -0.00306 -0.00677 0.00847
Br18 -0.00136 0.00098 -0.00357
Pb1 -0.00259 -0.00080 -0.06327
Pb2 -0.00080 -0.00068 0.00830

Pb1 moved by -0.00249 -0.00147 -0.01472
Li1 0.00053 0.00066 -0.00397
Li2 0.00174 0.00425 -0.00311
Al1 0.01340 0.00044 0.00358
Al2 -0.00083 0.00001 -0.00712
Sc1 -0.00033 0.00157 -0.00651
Sc2 -0.00723 0.01256 0.01219
Br1 -0.00495 -0.00243 -0.00453
Br2 0.00055 0.00110 0.00448
Br3 -0.00384 -0.00184 -0.01358
Br4 -0.00021 -0.00104 0.00174
Br5 0.00007 -0.00286 0.00140
Br6 -0.00217 0.00090 0.00101
Br7 -0.00526 0.00070 -0.00469
Br8 0.00061 -0.00111 0.00204
Br9 -0.00659 -0.00009 -0.00556
Br10 -0.00114 -0.00103 0.00121
Br11 0.01278 -0.00845 -0.01100
Br12 0.00136 -0.00067 0.00199
Br13 -0.00516 -0.00895 -0.02846
Br14 0.00114 0.00054 0.00281
Br15 -0.00164 0.00059 0.00408
Br16 0.00034 -0.00027 0.00180
Br17 0.00310 0.00592 -0.00834
Br18 -0.00010 -0.00189 0.00250
Pb1 0.00253 0.00010 0.06287
Pb2 0.00129 0.00131 -0.00680

Pb2 moved by 0.01500 0.00000 0.00001
Li1 0.00157 -0.00139 -0.00087
Li2 -0.00207 -0.00181 -0.00104
Al1 0.00138 -0.00079 -0.00083
Al2 -0.01036 0.00042 -0.00772
Sc1 0.02974 0.01120 0.00701
Sc2 0.00181 0.00072 -0.00108
Br1 0.00031 0.00028 0.00079
Br2 0.01095 -0.00969 -0.01009
Br3 -0.00010 -0.00035 -0.00043
Br4 0.00200 0.00748 -0.00404
Br5 -0.00212 -0.00189 0.00039
Br6 -0.00041 0.00044 0.00007
Br7 -0.00044 0.00148 0.00016
Br8 0.00340 0.00259 0.00908
Br9 -0.00051 -0.00074 -0.00011
Br10 0.00604 -0.01852 -0.00682
Br11 -0.00029 0.00016 0.00052
Br12 0.00404 0.00225 0.00074
Br13 -0.00013 0.00031 0.00162
Br14 0.00252 -0.00067 0.00311
Br15 0.00001 0.00021 0.00260
Br16 -0.00113 0.00187 0.00024
Br17 -0.00019 0.00014 -0.00010
Br18 0.00889 0.00653 0.00287
Pb1 -0.00074 -0.00052 -0.00184
Pb2 -0.05416 0.00027 0.00579

Pb2 moved by -0.01500 0.00000 -0.00001
Li1 -0.00141 0.00171 0.00100
Li2 0.00229 0.00201 0.00136
Al1 -0.00099 -0.00016 0.00187
Al2 0.00981 -0.00090 0.00742
Sc1 -0.02919 -0.01076 -0.00754
Sc2 -0.00158 -0.00024 0.00082
Br1 0.00028 0.00041 -0.00015
Br2 -0.00945 0.01006 0.01203
Br3 0.00015 -0.00032 -0.00117
Br4 -0.00126 -0.00708 0.00260
Br5 0.00031 -0.00022 -0.00085
Br6 0.00108 0.00050 -0.00172
Br7 0.00021 0.00031 0.00000
Br8 -0.00322 -0.00414 -0.00959
Br9 -0.00008 -0.00026 -0.00047
Br10 -0.00718 0.01661 0.00645
Br11 0.00027 0.00116 0.00063
Br12 -0.00307 -0.00152 -0.00098
Br13 -0.00002 0.00037 -0.00079
Br14 -0.00169 -0.00066 -0.00279
Br15 -0.00140 0.00046 0.00015
Br16 0.00159 0.00081 0.00071
Br17 0.00017 -0.00105 0.00022
Br18 -0.01020 -0.00718 -0.00395
Pb1 0.00047 -0.00041 0.00006
Pb2 0.05411 0.00046 -0.00532

Pb2 moved by 0.00056 0.01499 -0.00002
Li1 0.00131 0.00348 -0.00023
Li2 -0.00204 -0.00157 -0.00384
Al1 -0.00020 -0.00034 0.00079
Al2 -0.00680 0.01680 -0.01354
Sc1 0.00844 -0.02116 -0.01046
Sc2 0.00046 -0.00002 -0.00198
Br1 0.00048 0.00025 0.00049
Br2 -0.00662 0.00638 0.00520
Br3 0.00008 -0.00024 -0.00019
Br4 0.00266 0.02390 -0.00621
Br5 -0.00165 0.00028 0.00120
Br6 0.00029 0.00039 -0.00112
Br7 -0.00030 0.00029 -0.00001
Br8 -0.00009 0.00616 0.00344
Br9 -0.00004 -0.00036 -0.00014
Br10 -0.00566 0.01546 0.00429
Br11 -0.00014 0.00057 0.00092
Br12 0.00073 -0.00264 0.00115
Br13 -0.00017 0.00019 0.00175
Br14 0.00282 -0.00630 0.00376
Br15 -0.00054 -0.00101 0.00394
Br16 -0.00062 0.00202 0.00226
Br17 -0.00015 -0.00006 0.00017
Br18 0.00989 0.00855 0.00584
Pb1 -0.00037 -0.00060 -0.00192
Pb2 -0.00179 -0.05042 0.00442

Pb2 moved by -0.00056 -0.01499 0.00002
Li1 -0.00118 -0.00314 0.00035
Li2 0.00228 0.00179 0.00419
Al1 0.00056 -0.00059 0.00023
Al2 0.00626 -0.01724 0.01304
Sc1 -0.00805 0.02183 0.00956
Sc2 -0.00024 0.00050 0.00170
Br1 0.00011 0.00044 0.00016
Br2 0.00697 -0.00547 -0.00304
Br3 -0.00003 -0.00042 -0.00139
Br4 -0.00235 -0.02454 0.00535
Br5 -0.00015 -0.00242 -0.00164
Br6 0.00040 0.00056 -0.00053
Br7 0.00008 0.00149 0.00020
Br8 0.00017 -0.00778 -0.00426
Br9 -0.00054 -0.00065 -0.00043
Br10 0.00517 -0.01781 -0.00513
Br11 0.00012 0.00076 0.00025
Br12 0.00030 0.00339 -0.00136
Br13 0.00003 0.00050 -0.00091
Br14 -0.00203 0.00494 -0.00353
Br15 -0.00086 0.00168 -0.00116
Br16 0.00108 0.00064 -0.00128
Br17 0.00012 -0.00086 -0.00004
Br18 -0.01082 -0.00859 -0.00697
Pb1 0.00009 -0.00032 0.00010
Pb2 0.00249 0.05133 -0.00345

Pb2 moved by 0.00249 0.00147 0.01472
Li1 0.00257 -0.00115 0.00206
Li2 -0.00150 -0.00396 0.00316
Al1 0.00056 -0.00142 0.00736
Al2 -0.01114 0.00283 -0.00385
Sc1 0.00818 -0.01227 -0.01345
Sc2 0.00067 -0.00091 0.00534
Br1 -0.00040 0.00165 -0.00238
Br2 0.00532 0.00189 0.01381
Br3 -0.00062 -0.00070 -0.00375
Br4 -0.00413 -0.00829 0.00958
Br5 -0.00096 0.00050 -0.00127
Br6 0.00080 0.00067 -0.00358
Br7 -0.00023 0.00033 -0.00331
Br8 0.00752 0.00960 0.03491
Br9 -0.00084 0.00062 -0.00262
Br10 -0.01292 0.00782 0.01094
Br11 0.00095 0.00036 -0.00106
Br12 0.00263 0.00094 0.00186
Br13 -0.00057 0.00064 -0.00180
Br14 0.00369 -0.00185 0.00693
Br15 0.00130 -0.00037 0.00068
Br16 -0.00078 0.00318 -0.00071
Br17 0.00053 0.00082 -0.00241
Br18 0.00362 0.00202 0.00351
Pb1 -0.00074 -0.00176 0.00660
Pb2 -0.00352 -0.00122 -0.06655

Pb2 moved by -0.00249 -0.00147 -0.01472
Li1 -0.00247 0.00149 -0.00193
Li2 0.00170 0.00411 -0.00282
Al1 -0.00019 0.00049 -0.00635
Al2 0.01081 -0.00341 0.00370
Sc1 -0.00755 0.01275 0.01243
Sc2 -0.00044 0.00139 -0.00565
Br1 0.00099 -0.00096 0.00303
Br2 -0.00530 -0.00085 -0.01158
Br3 0.00067 0.00004 0.00217
Br4 0.00491 0.00880 -0.01122
Br5 -0.00084 -0.00263 0.00086
Br6 -0.00011 0.00027 0.00193
Br7 0.00001 0.00145 0.00350
Br8 -0.00639 -0.01083 -0.03337
Br9 0.00027 -0.00162 0.00205
Br10 0.01241 -0.01015 -0.01193
Br11 -0.00098 0.00096 0.00222
Br12 -0.00171 -0.00016 -0.00219
Br13 0.00044 0.00004 0.00265
Br14 -0.00300 0.00042 -0.00693
Br15 -0.00272 0.00105 0.00205
Br16 0.00123 -0.00050 0.00171
Br17 -0.00057 -0.00173 0.00254
Br18 -0.00515 -0.00297 -0.00466
Pb1 0.00046 0.00084 -0.00841
Pb2 0.00352 0.00171 0.06618
```

### The stretched cell

Its vectors, as rows in Å, are:

```
 6.8327   0.0006  -0.0052
 0.2764   7.4259   0.0122
 2.6829   1.6528  16.0038
```

It returned this stress in GPa, positive in tension:

```
 0.1457   0.0002   0.0001
 0.0002   0.1443  -0.0008
 0.0001  -0.0008   0.1449
```

So its pressure is -0.1450 GPa from the relaxed cell's 0.0000, at a volume +1.20% from it. The largest force left on an atom is 1.4 meV/Å. Its displaced cells returned these forces in eV/Å, with the shifts in Å:

```
at rest
Li1 0.00008 0.00017 0.00008
Li2 0.00012 0.00010 0.00017
Al1 0.00019 -0.00039 0.00046
Al2 -0.00027 -0.00029 -0.00009
Sc1 0.00026 0.00023 -0.00045
Sc2 0.00012 0.00025 -0.00016
Br1 0.00024 0.00031 0.00032
Br2 0.00006 0.00045 0.00100
Br3 0.00004 -0.00030 -0.00067
Br4 0.00039 0.00022 -0.00077
Br5 -0.00087 -0.00097 -0.00016
Br6 0.00029 0.00052 -0.00076
Br7 -0.00003 0.00077 0.00008
Br8 0.00002 -0.00069 -0.00035
Br9 -0.00025 -0.00049 -0.00028
Br10 -0.00010 -0.00109 -0.00048
Br11 -0.00003 0.00053 0.00056
Br12 0.00048 0.00031 -0.00006
Br13 -0.00008 0.00027 0.00037
Br14 0.00034 -0.00051 0.00015
Br15 -0.00072 0.00029 0.00122
Br16 0.00020 0.00125 0.00044
Br17 0.00002 -0.00039 0.00003
Br18 -0.00061 -0.00044 -0.00052
Pb1 -0.00008 -0.00045 -0.00081
Pb2 0.00019 0.00032 0.00068

Li1 moved by 0.01500 0.00000 -0.00001
Li1 -0.01989 0.00205 0.00095
Li2 0.00012 0.00005 0.00026
Al1 -0.00432 0.00387 0.00291
Al2 0.01444 -0.00540 -0.00510
Sc1 -0.00007 -0.00001 -0.00068
Sc2 0.00036 0.00023 0.00034
Br1 0.00060 0.00015 -0.00035
Br2 -0.00020 0.00065 0.00147
Br3 0.00005 -0.00037 -0.00107
Br4 0.00050 0.00017 -0.00093
Br5 -0.00085 -0.00091 -0.00028
Br6 0.00485 -0.00410 -0.00224
Br7 0.00431 -0.00071 -0.00416
Br8 -0.00044 -0.00065 -0.00085
Br9 0.00027 -0.00073 -0.00048
Br10 0.00022 -0.00096 -0.00067
Br11 -0.00012 0.00052 0.00053
Br12 -0.00044 -0.00117 0.00042
Br13 0.00004 0.00026 0.00038
Br14 -0.00252 0.00046 -0.00110
Br15 0.00399 0.00638 0.00774
Br16 0.00019 0.00131 0.00038
Br17 -0.00003 -0.00021 0.00012
Br18 -0.00200 -0.00081 0.00070
Pb1 -0.00064 -0.00150 -0.00103
Pb2 0.00159 0.00143 0.00277

Li1 moved by -0.01500 0.00000 0.00001
Li1 0.02050 -0.00122 -0.00057
Li2 0.00012 0.00014 0.00008
Al1 0.00468 -0.00467 -0.00196
Al2 -0.01497 0.00471 0.00498
Sc1 0.00058 0.00047 -0.00021
Sc2 -0.00013 0.00028 -0.00065
Br1 -0.00013 0.00048 0.00099
Br2 0.00033 0.00025 0.00054
Br3 0.00003 -0.00024 -0.00026
Br4 0.00029 0.00027 -0.00060
Br5 -0.00089 -0.00104 -0.00004
Br6 -0.00424 0.00520 0.00071
Br7 -0.00433 0.00224 0.00417
Br8 0.00048 -0.00073 0.00014
Br9 -0.00077 -0.00025 -0.00007
Br10 -0.00042 -0.00121 -0.00029
Br11 0.00007 0.00055 0.00058
Br12 0.00146 0.00172 -0.00049
Br13 -0.00021 0.00028 0.00034
Br14 0.00332 -0.00144 0.00142
Br15 -0.00610 -0.00621 -0.00549
Br16 0.00021 0.00119 0.00050
Br17 0.00007 -0.00056 -0.00008
Br18 0.00080 -0.00006 -0.00175
Pb1 0.00048 0.00062 -0.00057
Pb2 -0.00121 -0.00079 -0.00139

Li1 moved by 0.00056 0.01499 0.00002
Li1 0.00118 -0.02303 0.00555
Li2 0.00015 0.00017 -0.00007
Al1 0.00577 -0.00095 -0.00911
Al2 -0.00247 -0.01034 -0.00384
Sc1 0.00085 0.00081 0.00000
Sc2 0.00017 0.00046 -0.00056
Br1 -0.00010 0.00018 0.00177
Br2 0.00045 -0.00013 -0.00011
Br3 0.00009 -0.00036 -0.00066
Br4 -0.00004 -0.00012 -0.00048
Br5 -0.00088 -0.00107 0.00000
Br6 -0.00595 0.01259 -0.00015
Br7 -0.00144 0.00470 0.00169
Br8 0.00042 -0.00089 -0.00002
Br9 -0.00143 -0.00106 0.00050
Br10 -0.00019 -0.00171 -0.00032
Br11 -0.00015 0.00043 0.00069
Br12 0.00141 0.00616 -0.00009
Br13 0.00004 0.00016 0.00066
Br14 -0.00093 0.00367 -0.00028
Br15 0.00447 0.00595 0.00527
Br16 0.00023 0.00122 0.00064
Br17 -0.00011 -0.00049 0.00024
Br18 -0.00015 -0.00005 0.00079
Pb1 -0.00018 0.00011 -0.00141
Pb2 -0.00122 0.00358 -0.00068

Li1 moved by -0.00056 -0.01499 -0.00002
Li1 -0.00062 0.02280 -0.00527
Li2 0.00009 0.00002 0.00041
Al1 -0.00535 0.00015 0.00994
Al2 0.00196 0.00979 0.00362
Sc1 -0.00033 -0.00035 -0.00089
Sc2 0.00006 0.00005 0.00025
Br1 0.00057 0.00045 -0.00111
Br2 -0.00033 0.00103 0.00211
Br3 -0.00002 -0.00024 -0.00068
Br4 0.00082 0.00056 -0.00105
Br5 -0.00086 -0.00088 -0.00032
Br6 0.00616 -0.01066 -0.00161
Br7 0.00134 -0.00313 -0.00144
Br8 -0.00038 -0.00050 -0.00068
Br9 0.00092 0.00008 -0.00105
Br10 -0.00001 -0.00046 -0.00065
Br11 0.00009 0.00064 0.00042
Br12 -0.00026 -0.00590 0.00017
Br13 -0.00021 0.00038 0.00007
Br14 0.00165 -0.00466 0.00060
Br15 -0.00616 -0.00541 -0.00288
Br16 0.00017 0.00129 0.00024
Br17 0.00015 -0.00028 -0.00019
Br18 -0.00107 -0.00084 -0.00184
Pb1 0.00002 -0.00099 -0.00020
Pb2 0.00159 -0.00295 0.00204

Li1 moved by 0.00247 0.00152 0.01472
Li1 -0.00251 0.00349 -0.01628
Li2 0.00019 -0.00021 0.00147
Al1 0.00191 -0.00930 0.00151
Al2 0.00592 -0.00421 -0.00688
Sc1 0.00063 -0.00043 0.00374
Sc2 0.00008 -0.00027 0.00337
Br1 -0.00028 0.00122 -0.00011
Br2 0.00027 -0.00032 -0.00126
Br3 -0.00014 -0.00054 -0.00222
Br4 0.00063 0.00042 -0.00173
Br5 -0.00099 -0.00049 -0.00182
Br6 -0.00050 0.00065 0.00245
Br7 -0.00429 0.00309 0.00671
Br8 -0.00009 -0.00065 -0.00166
Br9 -0.00009 0.00058 -0.00022
Br10 0.00037 -0.00102 -0.00124
Br11 0.00058 0.00059 -0.00022
Br12 -0.00086 -0.00175 0.00214
Br13 -0.00039 0.00044 -0.00104
Br14 -0.00171 0.00055 0.00089
Br15 0.00182 0.00526 0.00846
Br16 0.00015 0.00175 -0.00117
Br17 0.00036 -0.00030 -0.00120
Br18 -0.00038 0.00017 0.00036
Pb1 -0.00012 0.00068 0.00285
Pb2 -0.00054 0.00059 0.00310

Li1 moved by -0.00247 -0.00152 -0.01472
Li1 0.00232 -0.00301 0.01699
Li2 0.00004 0.00040 -0.00114
Al1 -0.00153 0.00862 -0.00056
Al2 -0.00644 0.00361 0.00663
Sc1 -0.00011 0.00089 -0.00461
Sc2 0.00015 0.00078 -0.00368
Br1 0.00075 -0.00060 0.00074
Br2 -0.00013 0.00120 0.00324
Br3 0.00022 -0.00006 0.00088
Br4 0.00016 0.00002 0.00020
Br5 -0.00074 -0.00146 0.00150
Br6 0.00113 0.00030 -0.00398
Br7 0.00456 -0.00157 -0.00712
Br8 0.00014 -0.00073 0.00096
Br9 -0.00041 -0.00157 -0.00034
Br10 -0.00057 -0.00115 0.00027
Br11 -0.00063 0.00048 0.00133
Br12 0.00186 0.00231 -0.00224
Br13 0.00022 0.00010 0.00177
Br14 0.00243 -0.00154 -0.00055
Br15 -0.00339 -0.00475 -0.00599
Br16 0.00025 0.00075 0.00205
Br17 -0.00032 -0.00047 0.00125
Br18 -0.00082 -0.00106 -0.00138
Pb1 -0.00004 -0.00157 -0.00446
Pb2 0.00090 0.00006 -0.00176

Li2 moved by 0.01500 0.00000 -0.00001
Li1 0.00008 0.00020 0.00015
Li2 -0.01855 0.00046 -0.00650
Al1 -0.00004 -0.00012 0.00052
Al2 -0.00051 -0.00004 -0.00007
Sc1 0.00988 0.00276 0.00193
Sc2 0.01003 0.00218 0.00194
Br1 0.00065 0.00047 0.00035
Br2 -0.00043 0.00034 0.00113
Br3 -0.00049 -0.00040 -0.00054
Br4 0.00217 0.00242 0.00220
Br5 -0.00117 -0.00516 -0.00295
Br6 0.00029 0.00048 -0.00070
Br7 0.00008 0.00079 -0.00008
Br8 0.00035 0.00002 0.00117
Br9 -0.00018 -0.00059 -0.00025
Br10 -0.00053 -0.00092 -0.00067
Br11 -0.00047 0.00076 0.00037
Br12 0.00054 0.00027 -0.00006
Br13 0.00068 0.00194 0.00155
Br14 0.00042 -0.00047 0.00000
Br15 -0.00072 0.00027 0.00128
Br16 0.00023 -0.00332 -0.00208
Br17 0.00226 0.00213 0.00401
Br18 -0.00023 -0.00032 -0.00048
Pb1 -0.00231 -0.00240 -0.00188
Pb2 -0.00204 -0.00176 -0.00035

Li2 moved by -0.01500 0.00000 0.00001
Li1 0.00008 0.00014 0.00001
Li2 0.01877 -0.00026 0.00679
Al1 0.00042 -0.00065 0.00040
Al2 -0.00003 -0.00054 -0.00012
Sc1 -0.00937 -0.00225 -0.00290
Sc2 -0.00980 -0.00172 -0.00217
Br1 -0.00018 0.00016 0.00029
Br2 0.00054 0.00056 0.00088
Br3 0.00057 -0.00020 -0.00080
Br4 -0.00142 -0.00198 -0.00383
Br5 -0.00090 0.00341 0.00275
Br6 0.00028 0.00056 -0.00082
Br7 -0.00013 0.00074 0.00025
Br8 -0.00026 -0.00138 -0.00189
Br9 -0.00032 -0.00040 -0.00031
Br10 0.00033 -0.00126 -0.00029
Br11 0.00041 0.00031 0.00073
Br12 0.00042 0.00035 -0.00006
Br13 -0.00090 -0.00145 -0.00079
Br14 0.00026 -0.00055 0.00030
Br15 -0.00072 0.00031 0.00116
Br16 0.00052 0.00564 0.00284
Br17 -0.00217 -0.00289 -0.00384
Br18 -0.00098 -0.00056 -0.00056
Pb1 0.00215 0.00152 0.00025
Pb2 0.00242 0.00239 0.00173

Li2 moved by 0.00056 0.01499 0.00002
Li1 0.00004 0.00025 -0.00022
Li2 -0.00019 -0.01097 -0.00174
Al1 0.00037 -0.00034 -0.00005
Al2 -0.00015 -0.00038 -0.00058
Sc1 0.00350 -0.00675 -0.00300
Sc2 0.00393 -0.00703 -0.00265
Br1 0.00044 0.00041 0.00066
Br2 -0.00056 0.00110 0.00146
Br3 -0.00062 0.00037 -0.00022
Br4 0.00121 0.00346 0.00128
Br5 -0.00144 0.00399 0.00074
Br6 0.00015 0.00051 -0.00043
Br7 -0.00002 0.00098 0.00041
Br8 -0.00124 0.00346 0.00249
Br9 -0.00020 -0.00080 0.00007
Br10 -0.00055 -0.00098 0.00003
Br11 -0.00052 0.00066 0.00111
Br12 0.00055 0.00013 0.00017
Br13 -0.00073 0.00615 0.00256
Br14 0.00042 -0.00020 0.00042
Br15 -0.00086 0.00035 0.00148
Br16 -0.00017 0.00611 0.00108
Br17 0.00102 0.00315 0.00264
Br18 -0.00043 -0.00035 -0.00015
Pb1 -0.00212 -0.00190 -0.00457
Pb2 -0.00181 -0.00136 -0.00298

Li2 moved by -0.00056 -0.01499 -0.00002
Li1 0.00013 0.00009 0.00039
Li2 0.00052 0.01130 0.00200
Al1 0.00001 -0.00043 0.00097
Al2 -0.00038 -0.00020 0.00039
Sc1 -0.00293 0.00715 0.00211
Sc2 -0.00374 0.00759 0.00233
Br1 0.00003 0.00021 -0.00001
Br2 0.00068 -0.00020 0.00055
Br3 0.00070 -0.00098 -0.00111
Br4 -0.00041 -0.00296 -0.00276
Br5 -0.00039 -0.00592 -0.00104
Br6 0.00042 0.00053 -0.00109
Br7 -0.00003 0.00056 -0.00024
Br8 0.00140 -0.00457 -0.00328
Br9 -0.00030 -0.00018 -0.00063
Br10 0.00035 -0.00119 -0.00099
Br11 0.00047 0.00041 0.00000
Br12 0.00040 0.00049 -0.00029
Br13 0.00038 -0.00598 -0.00168
Br14 0.00026 -0.00082 -0.00012
Br15 -0.00058 0.00024 0.00096
Br16 0.00065 -0.00362 -0.00021
Br17 -0.00100 -0.00398 -0.00262
Br18 -0.00078 -0.00054 -0.00089
Pb1 0.00197 0.00103 0.00297
Pb2 0.00218 0.00197 0.00431

Li2 moved by 0.00247 0.00152 0.01472
Li1 0.00016 -0.00006 0.00138
Li2 -0.00951 -0.00256 -0.02874
Al1 -0.00010 -0.00034 0.00338
Al2 -0.00047 -0.00002 0.00270
Sc1 0.00437 -0.00276 -0.00716
Sc2 0.00455 -0.00279 -0.00685
Br1 0.00037 0.00115 -0.00088
Br2 -0.00059 0.00085 0.00099
Br3 -0.00066 0.00018 -0.00063
Br4 0.00260 0.00607 0.00858
Br5 -0.00114 -0.00043 0.00563
Br6 0.00075 0.00055 -0.00202
Br7 0.00015 0.00058 -0.00115
Br8 0.00076 -0.00040 0.00131
Br9 -0.00043 -0.00017 -0.00111
Br10 -0.00055 -0.00059 0.00012
Br11 -0.00046 0.00108 0.00114
Br12 0.00021 0.00059 -0.00077
Br13 0.00039 0.00026 0.00246
Br14 0.00024 -0.00087 -0.00081
Br15 -0.00021 0.00013 0.00017
Br16 -0.00022 0.00192 0.00608
Br17 0.00338 0.00608 0.01185
Br18 -0.00045 0.00041 -0.00177
Pb1 -0.00157 -0.00483 0.00244
Pb2 -0.00156 -0.00406 0.00368

Li2 moved by -0.00247 -0.00152 -0.01472
Li1 0.00000 0.00040 -0.00121
Li2 0.00966 0.00269 0.02900
Al1 0.00049 -0.00043 -0.00245
Al2 -0.00006 -0.00056 -0.00290
Sc1 -0.00391 0.00324 0.00633
Sc2 -0.00426 0.00328 0.00648
Br1 0.00011 -0.00052 0.00152
Br2 0.00071 0.00004 0.00101
Br3 0.00074 -0.00078 -0.00069
Br4 -0.00224 -0.00578 -0.01094
Br5 -0.00057 -0.00155 -0.00598
Br6 -0.00018 0.00049 0.00050
Br7 -0.00020 0.00096 0.00132
Br8 -0.00072 -0.00101 -0.00203
Br9 -0.00007 -0.00082 0.00055
Br10 0.00036 -0.00159 -0.00109
Br11 0.00039 -0.00001 -0.00003
Br12 0.00075 0.00003 0.00065
Br13 -0.00055 0.00032 -0.00172
Br14 0.00044 -0.00015 0.00111
Br15 -0.00123 0.00046 0.00227
Br16 0.00061 0.00060 -0.00517
Br17 -0.00286 -0.00665 -0.01090
Br18 -0.00076 -0.00130 0.00073
Pb1 0.00139 0.00390 -0.00404
Pb2 0.00196 0.00474 -0.00233

Al1 moved by 0.01500 0.00000 -0.00001
Li1 -0.00441 0.00591 0.00198
Li2 -0.00011 0.00029 -0.00012
Al1 -0.19523 -0.01407 0.00523
Al2 0.00242 0.00012 0.00053
Sc1 -0.00012 0.00019 -0.00161
Sc2 0.00088 0.00183 -0.00110
Br1 0.04883 -0.00456 0.05070
Br2 -0.00010 0.00079 0.00265
Br3 0.00063 -0.00034 -0.00057
Br4 0.00058 0.00012 -0.00079
Br5 -0.00108 -0.00138 0.00010
Br6 0.04812 -0.01020 -0.05490
Br7 0.02052 -0.02990 0.00071
Br8 -0.00024 -0.00061 -0.00023
Br9 0.09267 0.05859 0.00402
Br10 -0.00004 -0.00075 -0.00040
Br11 -0.00107 -0.00037 0.00178
Br12 -0.00011 0.00015 -0.00134
Br13 0.00168 0.00098 0.00267
Br14 0.00013 -0.00071 -0.00007
Br15 -0.00193 -0.00068 0.00103
Br16 0.00012 0.00078 0.00111
Br17 0.00039 0.00016 -0.00008
Br18 -0.00101 -0.00035 -0.00074
Pb1 -0.01280 -0.00590 -0.01142
Pb2 0.00130 -0.00011 0.00087

Al1 moved by -0.01500 0.00000 0.00001
Li1 0.00459 -0.00556 -0.00184
Li2 0.00035 -0.00010 0.00045
Al1 0.19327 0.00852 -0.00448
Al2 -0.00294 -0.00071 -0.00072
Sc1 0.00063 0.00027 0.00072
Sc2 -0.00065 -0.00133 0.00078
Br1 -0.04902 0.00570 -0.05217
Br2 0.00023 0.00011 -0.00064
Br3 -0.00056 -0.00025 -0.00076
Br4 0.00021 0.00033 -0.00075
Br5 -0.00065 -0.00057 -0.00042
Br6 -0.04836 0.01158 0.05573
Br7 -0.02090 0.03122 -0.00056
Br8 0.00028 -0.00077 -0.00048
Br9 -0.08902 -0.05544 -0.00463
Br10 -0.00016 -0.00143 -0.00057
Br11 0.00101 0.00144 -0.00066
Br12 0.00107 0.00046 0.00122
Br13 -0.00185 -0.00044 -0.00194
Br14 0.00054 -0.00029 0.00036
Br15 0.00050 0.00126 0.00141
Br16 0.00028 0.00172 -0.00022
Br17 -0.00036 -0.00093 0.00014
Br18 -0.00020 -0.00053 -0.00030
Pb1 0.01264 0.00500 0.00985
Pb2 -0.00092 0.00074 0.00049

Al1 moved by 0.00056 0.01499 0.00002
Li1 0.00416 -0.00031 -0.00956
Li2 0.00037 0.00014 0.00016
Al1 -0.02163 -0.18473 0.01744
Al2 -0.00064 -0.00073 -0.00318
Sc1 0.00023 0.00037 -0.00110
Sc2 0.00031 0.00158 0.00094
Br1 -0.00918 0.01086 -0.01221
Br2 0.00020 0.00035 0.00096
Br3 0.00104 -0.00105 -0.00235
Br4 0.00022 0.00020 -0.00050
Br5 -0.00068 -0.00084 0.00024
Br6 -0.00717 0.01390 0.00778
Br7 -0.03114 0.09117 -0.00298
Br8 0.00025 -0.00076 -0.00006
Br9 0.06574 0.05447 0.00235
Br10 -0.00027 -0.00123 -0.00029
Br11 0.00032 -0.00113 0.00074
Br12 0.00049 -0.00112 0.00147
Br13 0.00017 0.00023 0.00014
Br14 0.00098 0.00069 0.00157
Br15 -0.00087 0.00137 0.00260
Br16 0.00029 0.00107 0.00041
Br17 -0.00070 -0.00200 -0.00008
Br18 -0.00060 -0.00046 -0.00006
Pb1 -0.00182 0.01749 -0.00418
Pb2 -0.00006 0.00046 -0.00025

Al1 moved by -0.00056 -0.01499 -0.00002
Li1 -0.00403 0.00067 0.00983
Li2 -0.00014 0.00006 0.00017
Al1 0.01522 0.18984 -0.01655
Al2 0.00010 0.00017 0.00303
Sc1 0.00028 0.00009 0.00020
Sc2 -0.00008 -0.00108 -0.00128
Br1 0.01001 -0.01055 0.01334
Br2 -0.00007 0.00054 0.00106
Br3 -0.00096 0.00046 0.00105
Br4 0.00057 0.00024 -0.00103
Br5 -0.00105 -0.00111 -0.00055
Br6 0.00824 -0.01314 -0.01000
Br7 0.03377 -0.09661 0.00342
Br8 -0.00021 -0.00062 -0.00065
Br9 -0.06298 -0.05380 -0.00296
Br10 0.00007 -0.00094 -0.00067
Br11 -0.00038 0.00221 0.00038
Br12 0.00046 0.00174 -0.00160
Br13 -0.00034 0.00032 0.00059
Br14 -0.00031 -0.00173 -0.00129
Br15 -0.00055 -0.00078 -0.00019
Br16 0.00011 0.00143 0.00048
Br17 0.00074 0.00124 0.00014
Br18 -0.00062 -0.00043 -0.00099
Pb1 0.00170 -0.01839 0.00249
Pb2 0.00044 0.00017 0.00162

Al1 moved by 0.00247 0.00152 0.01472
Li1 0.00215 -0.00844 0.00102
Li2 0.00016 -0.00038 0.00307
Al1 -0.02419 -0.00554 -0.19776
Al2 0.00060 -0.00395 0.00215
Sc1 0.00096 -0.00096 0.00825
Sc2 -0.00153 -0.00025 0.00529
Br1 0.06188 -0.00865 0.08981
Br2 -0.00033 -0.00035 -0.00305
Br3 -0.00055 0.00001 -0.00155
Br4 0.00112 0.00070 -0.00309
Br5 -0.00133 -0.00022 -0.00365
Br6 -0.05116 0.01390 0.08142
Br7 -0.00042 0.00593 0.01476
Br8 -0.00056 -0.00043 -0.00326
Br9 0.02166 0.01265 0.01211
Br10 0.00100 -0.00076 -0.00215
Br11 -0.00004 0.00144 0.00013
Br12 -0.00007 0.00108 0.00016
Br13 0.00085 0.00113 0.00000
Br14 -0.00021 0.00093 -0.00100
Br15 0.00039 0.00175 0.00092
Br16 0.00018 0.00205 -0.00279
Br17 0.00203 0.00043 -0.00270
Br18 -0.00124 0.00097 -0.00251
Pb1 -0.01042 -0.01354 -0.00305
Pb2 -0.00095 0.00050 0.00749

Al1 moved by -0.00247 -0.00152 -0.01472
Li1 -0.00202 0.00870 -0.00085
Li2 0.00007 0.00057 -0.00275
Al1 0.03279 0.00232 0.20094
Al2 -0.00110 0.00332 -0.00237
Sc1 -0.00044 0.00142 -0.00914
Sc2 0.00179 0.00074 -0.00560
Br1 -0.06563 0.01089 -0.09448
Br2 0.00046 0.00124 0.00505
Br3 0.00062 -0.00060 0.00022
Br4 -0.00033 -0.00026 0.00155
Br5 -0.00040 -0.00172 0.00334
Br6 0.04853 -0.01240 -0.07959
Br7 0.00007 -0.00364 -0.01463
Br8 0.00060 -0.00095 0.00256
Br9 -0.02266 -0.01401 -0.01298
Br10 -0.00120 -0.00141 0.00118
Br11 -0.00002 -0.00036 0.00097
Br12 0.00102 -0.00046 -0.00026
Br13 -0.00103 -0.00058 0.00071
Br14 0.00087 -0.00192 0.00130
Br15 -0.00184 -0.00115 0.00154
Br16 0.00022 0.00045 0.00368
Br17 -0.00201 -0.00118 0.00276
Br18 0.00002 -0.00185 0.00147
Pb1 0.01030 0.01270 0.00154
Pb2 0.00133 0.00014 -0.00612

Al2 moved by 0.01500 0.00000 -0.00001
Li1 0.01478 -0.00257 0.00416
Li2 -0.00012 0.00022 -0.00002
Al1 0.00287 -0.00085 0.00093
Al2 -0.20015 0.01279 0.00377
Sc1 0.00120 0.00166 -0.00112
Sc2 -0.00021 0.00014 -0.00100
Br1 -0.00022 0.00055 0.00011
Br2 0.00030 0.00036 0.00093
Br3 -0.00005 -0.00007 0.00054
Br4 0.00086 0.00090 -0.00090
Br5 -0.00097 -0.00136 0.00036
Br6 -0.00122 -0.00018 -0.00072
Br7 -0.00110 0.00124 -0.00101
Br8 0.00151 0.00007 0.00151
Br9 -0.00104 -0.00050 -0.00151
Br10 -0.00103 -0.00201 0.00060
Br11 0.00008 0.00086 0.00057
Br12 0.08070 0.04889 0.00563
Br13 -0.00035 0.00035 0.00038
Br14 0.02196 -0.03295 0.00467
Br15 0.05044 -0.01449 -0.05861
Br16 -0.00003 0.00089 0.00057
Br17 0.00022 -0.00047 -0.00006
Br18 0.03998 -0.00683 0.04863
Pb1 0.00112 -0.00082 -0.00040
Pb2 -0.00952 -0.00582 -0.00798

Al2 moved by -0.01500 0.00000 0.00001
Li1 -0.01465 0.00297 -0.00409
Li2 0.00036 -0.00003 0.00035
Al1 -0.00249 0.00008 0.00000
Al2 0.20235 -0.00888 -0.00235
Sc1 -0.00068 -0.00120 0.00024
Sc2 0.00044 0.00036 0.00068
Br1 0.00069 0.00008 0.00054
Br2 -0.00017 0.00053 0.00106
Br3 0.00013 -0.00054 -0.00187
Br4 -0.00008 -0.00046 -0.00064
Br5 -0.00076 -0.00059 -0.00068
Br6 0.00179 0.00121 -0.00079
Br7 0.00106 0.00029 0.00119
Br8 -0.00146 -0.00146 -0.00221
Br9 0.00054 -0.00048 0.00097
Br10 0.00083 -0.00016 -0.00157
Br11 -0.00013 0.00021 0.00054
Br12 -0.08431 -0.05199 -0.00605
Br13 0.00018 0.00019 0.00036
Br14 -0.02098 0.03221 -0.00438
Br15 -0.05055 0.01440 0.05831
Br16 0.00043 0.00161 0.00032
Br17 -0.00019 -0.00030 0.00012
Br18 -0.04098 0.00551 -0.04812
Pb1 -0.00129 -0.00007 -0.00122
Pb2 0.00991 0.00647 0.00930

Al2 moved by 0.00056 0.01499 0.00002
Li1 -0.00445 -0.00984 -0.00190
Li2 0.00036 0.00000 0.00040
Al1 0.00071 -0.00088 -0.00326
Al2 0.00626 -0.18785 0.00639
Sc1 0.00072 0.00104 0.00137
Sc2 0.00011 0.00028 -0.00012
Br1 0.00008 0.00033 0.00071
Br2 0.00084 -0.00034 -0.00117
Br3 0.00011 -0.00040 -0.00101
Br4 -0.00027 -0.00112 -0.00112
Br5 -0.00082 -0.00099 -0.00053
Br6 0.00153 0.00101 0.00167
Br7 0.00071 0.00257 0.00094
Br8 -0.00032 -0.00065 -0.00157
Br9 -0.00080 -0.00145 0.00046
Br10 0.00050 -0.00275 -0.00062
Br11 -0.00010 0.00041 0.00057
Br12 0.05177 0.04827 0.00293
Br13 0.00008 0.00024 0.00038
Br14 -0.03367 0.10889 -0.00791
Br15 -0.01252 0.01415 0.01962
Br16 0.00042 0.00159 0.00059
Br17 -0.00011 -0.00032 0.00007
Br18 -0.01116 0.01152 -0.01755
Pb1 -0.00040 -0.00031 -0.00099
Pb2 0.00040 0.01659 0.00167

Al2 moved by -0.00056 -0.01499 -0.00002
Li1 0.00457 0.01013 0.00204
Li2 -0.00012 0.00019 -0.00007
Al1 -0.00032 0.00009 0.00415
Al2 -0.00058 0.18022 -0.00620
Sc1 -0.00020 -0.00057 -0.00223
Sc2 0.00013 0.00023 -0.00019
Br1 0.00039 0.00030 -0.00006
Br2 -0.00072 0.00122 0.00314
Br3 -0.00003 -0.00020 -0.00033
Br4 0.00105 0.00155 -0.00042
Br5 -0.00091 -0.00096 0.00021
Br6 -0.00096 0.00002 -0.00316
Br7 -0.00076 -0.00101 -0.00075
Br8 0.00037 -0.00074 0.00087
Br9 0.00030 0.00046 -0.00101
Br10 -0.00070 0.00056 -0.00036
Br11 0.00004 0.00066 0.00054
Br12 -0.05331 -0.04866 -0.00314
Br13 -0.00025 0.00030 0.00035
Br14 0.03133 -0.10258 0.00783
Br15 0.01070 -0.01314 -0.01669
Br16 -0.00002 0.00091 0.00030
Br17 0.00014 -0.00045 -0.00002
Br18 0.00969 -0.01206 0.01610
Pb1 0.00023 -0.00058 -0.00063
Pb2 -0.00007 -0.01593 -0.00024

Al2 moved by 0.00247 0.00152 0.01472
Li1 -0.00296 -0.00475 -0.00499
Li2 0.00013 -0.00038 0.00301
Al1 0.00128 -0.00356 0.00266
Al2 -0.03321 -0.00906 -0.19963
Sc1 -0.00131 -0.00020 0.00469
Sc2 0.00064 -0.00087 0.00805
Br1 -0.00053 0.00159 -0.00161
Br2 -0.00071 0.00074 0.00056
Br3 -0.00055 -0.00081 -0.00424
Br4 0.00251 0.00115 -0.00333
Br5 -0.00095 -0.00024 -0.00329
Br6 0.00148 0.00143 -0.00071
Br7 0.00022 0.00261 -0.00159
Br8 0.00086 0.00022 -0.00056
Br9 -0.00090 0.00027 -0.00102
Br10 -0.00023 -0.00017 -0.00090
Br11 0.00107 0.00087 -0.00108
Br12 0.02554 0.01398 0.01342
Br13 -0.00059 0.00057 -0.00253
Br14 0.00385 0.00247 0.01220
Br15 -0.04676 0.02044 0.07885
Br16 -0.00019 0.00194 -0.00284
Br17 0.00073 0.00009 -0.00230
Br18 0.06012 -0.01557 0.10301
Pb1 -0.00073 -0.00089 0.00625
Pb2 -0.00880 -0.01186 -0.00206

Al2 moved by -0.00247 -0.00152 -0.01472
Li1 0.00312 0.00510 0.00521
Li2 0.00011 0.00057 -0.00267
Al1 -0.00092 0.00284 -0.00169
Al2 0.02513 0.01192 0.19561
Sc1 0.00180 0.00069 -0.00558
Sc2 -0.00041 0.00138 -0.00837
Br1 0.00100 -0.00097 0.00225
Br2 0.00084 0.00015 0.00145
Br3 0.00062 0.00021 0.00291
Br4 -0.00171 -0.00072 0.00180
Br5 -0.00077 -0.00171 0.00297
Br6 -0.00090 -0.00040 -0.00083
Br7 -0.00024 -0.00111 0.00175
Br8 -0.00081 -0.00161 -0.00012
Br9 0.00041 -0.00126 0.00045
Br10 0.00003 -0.00201 -0.00006
Br11 -0.00112 0.00020 0.00219
Br12 -0.02434 -0.01319 -0.01317
Br13 0.00042 -0.00003 0.00326
Br14 -0.00285 -0.00430 -0.01179
Br15 0.04836 -0.02066 -0.07899
Br16 0.00059 0.00056 0.00373
Br17 -0.00070 -0.00086 0.00235
Br18 -0.05738 0.01274 -0.09810
Pb1 0.00057 -0.00001 -0.00787
Pb2 0.00914 0.01246 0.00333

Sc1 moved by 0.01500 0.00000 -0.00001
Li1 -0.00025 0.00077 0.00046
Li2 0.00974 0.00292 0.00254
Al1 -0.00018 -0.00040 0.00124
Al2 0.00067 0.00013 -0.00189
Sc1 -0.11540 -0.00542 0.00046
Sc2 -0.00892 -0.00762 -0.00564
Br1 -0.00003 0.00041 0.00001
Br2 0.00623 0.00371 0.01339
Br3 0.00046 0.00051 -0.00062
Br4 0.02191 -0.02316 -0.00720
Br5 0.00964 0.00539 0.01109
Br6 0.00078 0.00049 -0.00146
Br7 0.00005 0.00060 0.00003
Br8 0.02506 -0.02035 -0.01638
Br9 -0.00025 -0.00041 -0.00033
Br10 0.01005 0.02166 -0.00362
Br11 0.00027 0.00108 0.00172
Br12 0.00013 0.00051 0.00016
Br13 0.00012 0.00112 -0.00075
Br14 0.00032 -0.00146 0.00068
Br15 -0.00089 0.00016 0.00131
Br16 0.01152 0.01489 0.00087
Br17 0.00036 -0.00053 0.00116
Br18 -0.00272 -0.00213 0.00052
Pb1 0.00153 -0.00028 -0.00048
Pb2 0.02979 0.00741 0.00276

Sc1 moved by -0.01500 0.00000 0.00001
Li1 0.00041 -0.00043 -0.00028
Li2 -0.00950 -0.00279 -0.00209
Al1 0.00056 -0.00037 -0.00030
Al2 -0.00121 -0.00072 0.00169
Sc1 0.11623 0.00545 -0.00131
Sc2 0.00917 0.00817 0.00530
Br1 0.00050 0.00023 0.00062
Br2 -0.00606 -0.00280 -0.01143
Br3 -0.00039 -0.00112 -0.00072
Br4 -0.01928 0.02226 0.00509
Br5 -0.01141 -0.00733 -0.01122
Br6 -0.00020 0.00055 -0.00006
Br7 -0.00009 0.00093 0.00013
Br8 -0.02723 0.02040 0.01645
Br9 -0.00025 -0.00057 -0.00023
Br10 -0.01016 -0.02325 0.00248
Br11 -0.00033 -0.00003 -0.00062
Br12 0.00082 0.00012 -0.00028
Br13 -0.00028 -0.00059 0.00147
Br14 0.00035 0.00044 -0.00037
Br15 -0.00055 0.00043 0.00113
Br16 -0.01116 -0.01272 0.00012
Br17 -0.00033 -0.00023 -0.00112
Br18 0.00151 0.00123 -0.00155
Pb1 -0.00170 -0.00062 -0.00112
Pb2 -0.02940 -0.00666 -0.00174

Sc1 moved by 0.00056 0.01499 0.00002
Li1 -0.00018 0.00079 -0.00059
Li2 0.00295 -0.00681 -0.00249
Al1 0.00013 -0.00024 -0.00071
Al2 0.00120 0.00049 -0.00093
Sc1 -0.00999 -0.12077 0.00652
Sc2 -0.00810 -0.00428 -0.01638
Br1 0.00036 0.00021 0.00086
Br2 -0.00304 0.00992 0.00979
Br3 0.00084 0.00033 0.00106
Br4 -0.01315 0.02447 0.00175
Br5 0.00305 0.00769 0.00263
Br6 0.00024 0.00044 -0.00030
Br7 -0.00001 0.00074 0.00077
Br8 -0.01441 0.01751 0.00787
Br9 -0.00017 -0.00067 0.00023
Br10 0.01535 0.05844 -0.00632
Br11 -0.00057 -0.00095 0.00287
Br12 -0.00004 -0.00067 0.00095
Br13 0.00061 0.00039 0.00144
Br14 0.00068 0.00028 0.00068
Br15 -0.00122 0.00032 0.00181
Br16 0.01410 0.03209 0.00038
Br17 -0.00111 0.00130 0.00181
Br18 -0.00042 0.00089 0.00006
Pb1 0.00036 -0.00056 -0.00222
Pb2 0.01253 -0.02135 -0.01154

Sc1 moved by -0.00056 -0.01499 -0.00002
Li1 0.00034 -0.00044 0.00076
Li2 -0.00278 0.00706 0.00285
Al1 0.00024 -0.00053 0.00165
Al2 -0.00173 -0.00105 0.00073
Sc1 0.00956 0.11980 -0.00721
Sc2 0.00841 0.00487 0.01621
Br1 0.00012 0.00042 -0.00022
Br2 0.00319 -0.00881 -0.00750
Br3 -0.00077 -0.00094 -0.00241
Br4 0.01461 -0.02424 -0.00347
Br5 -0.00491 -0.00972 -0.00326
Br6 0.00034 0.00060 -0.00123
Br7 -0.00004 0.00078 -0.00061
Br8 0.01393 -0.01879 -0.00844
Br9 -0.00033 -0.00031 -0.00079
Br10 -0.01370 -0.05706 0.00438
Br11 0.00051 0.00202 -0.00177
Br12 0.00100 0.00129 -0.00106
Br13 -0.00078 0.00014 -0.00073
Br14 0.00000 -0.00131 -0.00037
Br15 -0.00022 0.00026 0.00064
Br16 -0.01484 -0.03168 0.00129
Br17 0.00115 -0.00209 -0.00180
Br18 -0.00080 -0.00179 -0.00110
Pb1 -0.00052 -0.00034 0.00062
Pb2 -0.01196 0.02187 0.01284

Sc1 moved by 0.00247 0.00152 0.01472
Li1 -0.00023 0.00076 0.00424
Li2 0.00436 -0.00275 -0.00665
Al1 -0.00100 -0.00098 0.00942
Al2 -0.00063 0.00163 0.00460
Sc1 -0.01841 -0.00558 -0.13087
Sc2 -0.00753 -0.01746 0.00518
Br1 -0.00076 0.00189 -0.00325
Br2 0.00774 0.01328 0.05936
Br3 -0.00061 0.00084 -0.00420
Br4 -0.00481 0.00473 0.01091
Br5 0.01516 0.01204 0.03860
Br6 0.00235 0.00063 -0.00528
Br7 0.00033 -0.00003 -0.00293
Br8 -0.00433 0.00428 0.01486
Br9 -0.00052 0.00059 -0.00267
Br10 -0.00496 -0.00224 0.01035
Br11 0.00175 0.00210 0.00005
Br12 0.00050 0.00047 -0.00083
Br13 -0.00186 0.00288 0.00007
Br14 0.00001 -0.00121 -0.00071
Br15 0.00034 -0.00035 -0.00091
Br16 0.00081 -0.00243 0.01099
Br17 0.00090 0.00135 -0.00090
Br18 -0.00172 -0.00116 -0.00144
Pb1 -0.00028 -0.00256 0.00533
Pb2 0.01339 -0.01073 -0.01333

Sc1 moved by -0.00247 -0.00152 -0.01472
Li1 0.00039 -0.00043 -0.00408
Li2 -0.00404 0.00291 0.00690
Al1 0.00139 0.00021 -0.00849
Al2 0.00009 -0.00222 -0.00477
Sc1 0.01935 0.00675 0.13148
Sc2 0.00767 0.01777 -0.00548
Br1 0.00123 -0.00126 0.00388
Br2 -0.00912 -0.01316 -0.06199
Br3 0.00068 -0.00143 0.00287
Br4 0.00537 -0.00409 -0.01228
Br5 -0.01556 -0.01368 -0.03576
Br6 -0.00178 0.00040 0.00376
Br7 -0.00038 0.00156 0.00309
Br8 0.00460 -0.00584 -0.01578
Br9 0.00002 -0.00157 0.00210
Br10 0.00461 -0.00039 -0.01127
Br11 -0.00179 -0.00102 0.00106
Br12 0.00045 0.00016 0.00070
Br13 0.00169 -0.00230 0.00067
Br14 0.00066 0.00018 0.00099
Br15 -0.00177 0.00093 0.00334
Br16 -0.00028 0.00517 -0.01024
Br17 -0.00086 -0.00210 0.00097
Br18 0.00052 0.00030 0.00038
Pb1 0.00011 0.00167 -0.00693
Pb2 -0.01325 0.01147 0.01488

Sc2 moved by 0.01500 0.00000 -0.00001
Li1 0.00032 0.00022 -0.00001
Li2 0.01003 0.00359 0.00258
Al1 0.00096 -0.00022 -0.00138
Al2 -0.00059 -0.00029 0.00048
Sc1 -0.00880 -0.00769 -0.00585
Sc2 -0.11773 -0.00405 0.00014
Br1 -0.00193 -0.00133 0.00128
Br2 0.00046 0.00126 0.00102
Br3 0.00718 0.00367 0.01446
Br4 0.00065 -0.00004 0.00033
Br5 0.00985 0.01118 0.00084
Br6 0.00015 0.00043 -0.00065
Br7 -0.00028 0.00016 0.00070
Br8 0.00016 0.00007 -0.00146
Br9 -0.00072 0.00030 -0.00035
Br10 0.00015 -0.00048 0.00068
Br11 0.01124 0.02413 -0.00242
Br12 0.00046 0.00031 -0.00004
Br13 0.02764 -0.02079 -0.01597
Br14 0.00039 -0.00061 0.00015
Br15 -0.00042 0.00014 0.00082
Br16 0.00996 0.00730 0.00941
Br17 0.02083 -0.02249 -0.00618
Br18 -0.00082 -0.00036 -0.00078
Pb1 0.02891 0.00495 0.00128
Pb2 0.00191 0.00060 0.00092

Sc2 moved by -0.01500 0.00000 0.00001
Li1 -0.00017 0.00012 0.00017
Li2 -0.00980 -0.00333 -0.00236
Al1 -0.00057 -0.00055 0.00231
Al2 0.00006 -0.00029 -0.00069
Sc1 0.00929 0.00812 0.00498
Sc2 0.11770 0.00506 -0.00052
Br1 0.00239 0.00196 -0.00064
Br2 -0.00034 -0.00036 0.00099
Br3 -0.00715 -0.00428 -0.01570
Br4 0.00013 0.00047 -0.00184
Br5 -0.01154 -0.01285 -0.00124
Br6 0.00042 0.00060 -0.00087
Br7 0.00024 0.00138 -0.00053
Br8 -0.00012 -0.00146 0.00077
Br9 0.00022 -0.00130 -0.00020
Br10 -0.00035 -0.00168 -0.00164
Br11 -0.01139 -0.02371 0.00369
Br12 0.00049 0.00031 -0.00007
Br13 -0.02559 0.01989 0.01589
Br14 0.00029 -0.00040 0.00015
Br15 -0.00103 0.00044 0.00163
Br16 -0.00953 -0.00481 -0.00866
Br17 -0.02268 0.02310 0.00682
Br18 -0.00039 -0.00053 -0.00025
Pb1 -0.02910 -0.00596 -0.00256
Pb2 -0.00153 0.00004 0.00042

Sc2 moved by 0.00056 0.01499 0.00002
Li1 0.00006 0.00038 -0.00047
Li2 0.00247 -0.00719 -0.00242
Al1 0.00180 0.00088 -0.00049
Al2 -0.00038 -0.00027 -0.00120
Sc1 -0.00802 -0.00438 -0.01688
Sc2 -0.00825 -0.11907 0.00480
Br1 0.00037 0.00162 0.00074
Br2 0.00079 0.00112 0.00271
Br3 -0.00265 0.00929 0.00831
Br4 -0.00072 0.00187 0.00095
Br5 0.01276 0.02872 0.00032
Br6 -0.00024 0.00033 0.00006
Br7 0.00013 0.00130 0.00069
Br8 0.00070 -0.00047 0.00074
Br9 -0.00114 -0.00149 0.00099
Br10 -0.00064 -0.00254 0.00181
Br11 0.01496 0.05865 -0.00392
Br12 0.00061 0.00018 0.00033
Br13 -0.01409 0.01853 0.00829
Br14 0.00048 -0.00039 0.00061
Br15 -0.00082 0.00029 0.00161
Br16 0.00402 0.00977 0.00286
Br17 -0.01480 0.02385 0.00307
Br18 -0.00050 -0.00053 0.00004
Pb1 0.01237 -0.02055 -0.01293
Pb2 0.00074 0.00007 -0.00059

Sc2 moved by -0.00056 -0.01499 -0.00002
Li1 0.00009 -0.00004 0.00063
Li2 -0.00217 0.00732 0.00273
Al1 -0.00141 -0.00167 0.00142
Al2 -0.00014 -0.00032 0.00100
Sc1 0.00848 0.00477 0.01584
Sc2 0.00968 0.12139 -0.00526
Br1 0.00010 -0.00098 -0.00010
Br2 -0.00066 -0.00022 -0.00068
Br3 0.00269 -0.01012 -0.00994
Br4 0.00150 -0.00140 -0.00245
Br5 -0.01346 -0.02875 -0.00136
Br6 0.00082 0.00071 -0.00158
Br7 -0.00018 0.00024 -0.00053
Br8 -0.00065 -0.00090 -0.00142
Br9 0.00064 0.00050 -0.00155
Br10 0.00044 0.00036 -0.00278
Br11 -0.01697 -0.06128 0.00593
Br12 0.00035 0.00043 -0.00045
Br13 0.01445 -0.01811 -0.00771
Br14 0.00020 -0.00063 -0.00030
Br15 -0.00063 0.00030 0.00084
Br16 -0.00350 -0.00720 -0.00166
Br17 0.01414 -0.02440 -0.00283
Br18 -0.00072 -0.00036 -0.00107
Pb1 -0.01273 0.01979 0.01137
Pb2 -0.00036 0.00057 0.00193

Sc2 moved by 0.00247 0.00152 0.01472
Li1 0.00060 -0.00022 0.00349
Li2 0.00391 -0.00258 -0.00640
Al1 -0.00043 0.00089 0.00554
Al2 -0.00115 -0.00023 0.00822
Sc1 -0.00735 -0.01722 0.00488
Sc2 -0.01995 -0.00797 -0.13539
Br1 -0.00094 -0.00007 -0.00062
Br2 -0.00041 0.00134 -0.00273
Br3 0.01130 0.01492 0.07059
Br4 0.00125 0.00186 -0.00172
Br5 -0.00021 -0.00474 0.01057
Br6 0.00141 0.00039 -0.00353
Br7 -0.00007 0.00036 -0.00164
Br8 -0.00167 0.00175 -0.00088
Br9 0.00006 -0.00018 -0.00093
Br10 0.00157 0.00043 -0.00103
Br11 -0.00431 0.00139 0.01162
Br12 -0.00016 0.00118 -0.00204
Br13 -0.00559 0.00576 0.01629
Br14 -0.00003 -0.00163 -0.00203
Br15 0.00120 -0.00039 -0.00227
Br16 0.01306 0.01321 0.03081
Br17 -0.00456 0.00381 0.01161
Br18 -0.00140 0.00116 -0.00415
Pb1 0.01422 -0.01176 -0.01449
Pb2 -0.00036 -0.00147 0.00623

Sc2 moved by -0.00247 -0.00152 -0.01472
Li1 -0.00044 0.00056 -0.00333
Li2 -0.00376 0.00280 0.00682
Al1 0.00083 -0.00165 -0.00464
Al2 0.00062 -0.00035 -0.00843
Sc1 0.00795 0.01788 -0.00579
Sc2 0.01935 0.00763 0.13274
Br1 0.00139 0.00068 0.00127
Br2 0.00053 -0.00045 0.00473
Br3 -0.00952 -0.01470 -0.06684
Br4 -0.00047 -0.00144 0.00017
Br5 -0.00164 0.00259 -0.01076
Br6 -0.00085 0.00065 0.00202
Br7 0.00003 0.00118 0.00183
Br8 0.00172 -0.00316 0.00017
Br9 -0.00056 -0.00082 0.00040
Br10 -0.00178 -0.00262 0.00007
Br11 0.00441 0.00015 -0.01052
Br12 0.00111 -0.00057 0.00193
Br13 0.00523 -0.00505 -0.01533
Br14 0.00071 0.00061 0.00234
Br15 -0.00264 0.00098 0.00471
Br16 -0.01384 -0.01097 -0.03277
Br17 0.00483 -0.00478 -0.01170
Br18 0.00019 -0.00205 0.00312
Pb1 -0.01416 0.01078 0.01269
Pb2 0.00075 0.00211 -0.00489

Br1 moved by 0.01500 0.00000 -0.00001
Li1 0.00045 -0.00018 -0.00046
Li2 0.00053 0.00028 0.00021
Al1 0.04943 -0.01215 0.05947
Al2 -0.00072 -0.00043 -0.00078
Sc1 0.00000 0.00036 -0.00142
Sc2 -0.00203 0.00047 -0.00100
Br1 -0.07287 -0.00208 -0.06748
Br2 0.00017 0.00049 0.00131
Br3 0.00055 0.00100 0.00064
Br4 0.00027 0.00013 -0.00047
Br5 -0.00032 -0.00071 0.00059
Br6 -0.00127 0.00070 -0.00312
Br7 0.00051 -0.00214 0.00337
Br8 0.00015 -0.00073 -0.00019
Br9 0.00936 0.00435 0.00678
Br10 -0.00023 -0.00120 -0.00030
Br11 0.00156 0.00034 0.00134
Br12 0.00066 0.00025 0.00033
Br13 -0.00037 -0.00073 0.00044
Br14 0.00042 -0.00036 0.00036
Br15 -0.00055 0.00046 0.00156
Br16 0.00041 0.00127 0.00056
Br17 0.00282 0.00009 -0.00295
Br18 -0.00051 -0.00057 -0.00026
Pb1 0.01139 0.01057 0.00152
Pb2 0.00020 0.00050 -0.00002

Br1 moved by -0.01500 0.00000 0.00001
Li1 -0.00028 0.00052 0.00063
Li2 -0.00030 -0.00009 0.00012
Al1 -0.04843 0.01087 -0.05625
Al2 0.00019 -0.00016 0.00059
Sc1 0.00053 0.00010 0.00054
Sc2 0.00230 0.00004 0.00070
Br1 0.07254 0.00277 0.06583
Br2 -0.00005 0.00040 0.00069
Br3 -0.00048 -0.00163 -0.00200
Br4 0.00052 0.00031 -0.00106
Br5 -0.00142 -0.00124 -0.00092
Br6 0.00184 0.00036 0.00153
Br7 -0.00057 0.00365 -0.00319
Br8 -0.00011 -0.00066 -0.00051
Br9 -0.00971 -0.00523 -0.00715
Br10 0.00003 -0.00098 -0.00067
Br11 -0.00167 0.00077 -0.00026
Br12 0.00030 0.00037 -0.00044
Br13 0.00022 0.00126 0.00030
Br14 0.00026 -0.00066 -0.00006
Br15 -0.00089 0.00013 0.00089
Br16 -0.00002 0.00123 0.00033
Br17 -0.00278 -0.00089 0.00299
Br18 -0.00071 -0.00032 -0.00079
Pb1 -0.01148 -0.01107 -0.00322
Pb2 0.00017 0.00013 0.00139

Br1 moved by 0.00056 0.01499 0.00002
Li1 -0.00006 0.00002 0.00103
Li2 0.00029 0.00020 0.00099
Al1 -0.00312 0.01017 -0.00759
Al2 -0.00005 -0.00029 0.00115
Sc1 0.00034 0.00013 0.00113
Sc2 -0.00163 0.00164 -0.00043
Br1 -0.00519 -0.04069 0.01643
Br2 -0.00002 0.00033 0.00025
Br3 0.00120 0.00662 0.00044
Br4 0.00053 0.00031 -0.00121
Br5 -0.00062 -0.00076 -0.00061
Br6 -0.00014 -0.00130 -0.00341
Br7 -0.00541 0.00874 -0.00461
Br8 -0.00009 -0.00063 -0.00110
Br9 0.00327 -0.00166 0.00199
Br10 0.00010 -0.00100 -0.00080
Br11 0.00068 0.00017 -0.00034
Br12 0.00029 0.00061 -0.00055
Br13 -0.00018 0.00086 -0.00038
Br14 0.00023 -0.00074 -0.00022
Br15 -0.00066 0.00018 0.00072
Br16 0.00027 0.00135 0.00007
Br17 0.00243 0.00557 -0.00398
Br18 -0.00072 -0.00024 -0.00100
Pb1 0.00814 0.01020 0.00000
Pb2 0.00012 0.00022 0.00203

Br1 moved by -0.00056 -0.01499 -0.00002
Li1 0.00024 0.00031 -0.00086
Li2 -0.00005 0.00000 -0.00064
Al1 0.00333 -0.01075 0.00822
Al2 -0.00048 -0.00030 -0.00132
Sc1 0.00018 0.00033 -0.00199
Sc2 0.00181 -0.00111 0.00013
Br1 0.00527 0.04039 -0.01513
Br2 0.00014 0.00056 0.00173
Br3 -0.00125 -0.00736 -0.00181
Br4 0.00025 0.00014 -0.00033
Br5 -0.00111 -0.00119 0.00027
Br6 0.00070 0.00238 0.00179
Br7 0.00544 -0.00723 0.00487
Br8 0.00013 -0.00076 0.00038
Br9 -0.00381 0.00062 -0.00257
Br10 -0.00029 -0.00117 -0.00017
Br11 -0.00073 0.00088 0.00144
Br12 0.00067 0.00001 0.00043
Br13 0.00002 -0.00031 0.00110
Br14 0.00045 -0.00028 0.00052
Br15 -0.00077 0.00041 0.00171
Br16 0.00014 0.00116 0.00080
Br17 -0.00229 -0.00627 0.00392
Br18 -0.00050 -0.00064 -0.00005
Pb1 -0.00771 -0.01026 -0.00178
Pb2 0.00025 0.00042 -0.00063

Br1 moved by 0.00247 0.00152 0.01472
Li1 -0.00054 0.00155 -0.00037
Li2 0.00022 0.00046 -0.00099
Al1 0.06037 -0.01657 0.09673
Al2 -0.00053 0.00008 -0.00200
Sc1 -0.00008 0.00079 -0.00402
Sc2 0.00055 0.00079 -0.00149
Br1 -0.07960 0.01482 -0.11958
Br2 0.00026 0.00078 0.00302
Br3 0.00081 0.00013 -0.00124
Br4 0.00010 -0.00009 0.00021
Br5 -0.00017 -0.00082 0.00245
Br6 0.00153 -0.00243 0.01195
Br7 0.00273 -0.00487 0.00059
Br8 0.00026 -0.00081 0.00080
Br9 0.00891 0.00323 0.00235
Br10 -0.00054 -0.00125 0.00017
Br11 0.00128 -0.00062 0.00140
Br12 0.00079 -0.00004 0.00046
Br13 -0.00067 -0.00207 0.00177
Br14 0.00055 -0.00040 0.00072
Br15 -0.00090 0.00009 0.00179
Br16 0.00023 0.00091 0.00168
Br17 -0.00191 -0.00033 0.00187
Br18 -0.00040 -0.00094 0.00041
Pb1 0.00611 0.00708 0.00339
Pb2 0.00063 0.00051 -0.00208

Br1 moved by -0.00247 -0.00152 -0.01472
Li1 0.00069 -0.00119 0.00054
Li2 0.00000 -0.00028 0.00131
Al1 -0.05582 0.01417 -0.09061
Al2 0.00000 -0.00066 0.00183
Sc1 0.00060 -0.00033 0.00312
Sc2 -0.00029 -0.00032 0.00113
Br1 0.07586 -0.01244 0.11497
Br2 -0.00013 0.00011 -0.00101
Br3 -0.00072 -0.00073 -0.00006
Br4 0.00068 0.00053 -0.00174
Br5 -0.00160 -0.00117 -0.00284
Br6 -0.00094 0.00341 -0.01315
Br7 -0.00276 0.00637 -0.00045
Br8 -0.00022 -0.00058 -0.00150
Br9 -0.00927 -0.00419 -0.00289
Br10 0.00034 -0.00092 -0.00114
Br11 -0.00139 0.00174 -0.00031
Br12 0.00016 0.00066 -0.00058
Br13 0.00050 0.00269 -0.00111
Br14 0.00013 -0.00063 -0.00042
Br15 -0.00054 0.00049 0.00064
Br16 0.00017 0.00159 -0.00078
Br17 0.00192 -0.00051 -0.00176
Br18 -0.00082 0.00005 -0.00145
Pb1 -0.00630 -0.00803 -0.00516
Pb2 -0.00025 0.00012 0.00344

Br2 moved by 0.01500 0.00000 -0.00001
Li1 -0.00018 0.00057 0.00029
Li2 -0.00037 -0.00051 -0.00036
Al1 0.00003 -0.00025 0.00008
Al2 -0.00004 0.00048 -0.00101
Sc1 0.00641 -0.00308 0.00753
Sc2 0.00052 0.00096 -0.00077
Br1 0.00034 0.00023 0.00051
Br2 -0.04367 0.00807 -0.01309
Br3 0.00006 -0.00036 -0.00039
Br4 0.01219 -0.00154 0.00512
Br5 0.00066 -0.00116 0.00220
Br6 0.00021 0.00048 -0.00079
Br7 0.00000 0.00074 0.00034
Br8 -0.00035 -0.00131 -0.00432
Br9 -0.00019 -0.00056 -0.00013
Br10 0.01297 0.00335 -0.00416
Br11 -0.00015 0.00032 0.00062
Br12 0.00089 -0.00094 0.00109
Br13 -0.00003 0.00016 0.00073
Br14 0.00292 -0.00085 0.00040
Br15 -0.00081 0.00018 0.00140
Br16 -0.00030 0.00085 0.00036
Br17 -0.00002 -0.00035 0.00015
Br18 -0.00005 0.00116 0.00012
Pb1 -0.00024 -0.00037 -0.00129
Pb2 0.00920 -0.00631 0.00536

Br2 moved by -0.01500 0.00000 0.00001
Li1 0.00035 -0.00024 -0.00013
Li2 0.00060 0.00069 0.00068
Al1 0.00036 -0.00053 0.00085
Al2 -0.00052 -0.00107 0.00081
Sc1 -0.00587 0.00365 -0.00816
Sc2 -0.00028 -0.00046 0.00047
Br1 0.00013 0.00040 0.00014
Br2 0.04491 -0.00784 0.01449
Br3 0.00001 -0.00024 -0.00095
Br4 -0.01121 0.00189 -0.00641
Br5 -0.00240 -0.00079 -0.00257
Br6 0.00035 0.00055 -0.00071
Br7 -0.00005 0.00079 -0.00018
Br8 0.00042 -0.00007 0.00365
Br9 -0.00031 -0.00043 -0.00044
Br10 -0.01335 -0.00546 0.00337
Br11 0.00009 0.00076 0.00048
Br12 0.00006 0.00159 -0.00123
Br13 -0.00014 0.00038 0.00001
Br14 -0.00224 -0.00021 -0.00016
Br15 -0.00063 0.00040 0.00104
Br16 0.00070 0.00167 0.00047
Br17 0.00006 -0.00042 -0.00009
Br18 -0.00113 -0.00204 -0.00117
Pb1 0.00008 -0.00052 -0.00032
Pb2 -0.01001 0.00754 -0.00390

Br2 moved by 0.00056 0.01499 0.00002
Li1 0.00027 -0.00040 -0.00065
Li2 -0.00001 0.00073 0.00051
Al1 0.00053 -0.00048 -0.00041
Al2 -0.00034 -0.00104 0.00027
Sc1 0.00375 0.00922 0.01180
Sc2 0.00094 0.00091 0.00053
Br1 0.00029 0.00019 0.00067
Br2 0.00649 -0.02688 -0.01779
Br3 0.00000 -0.00032 -0.00064
Br4 -0.00274 -0.00111 -0.00324
Br5 -0.00052 -0.00099 0.00113
Br6 -0.00001 0.00038 -0.00042
Br7 -0.00008 0.00093 0.00031
Br8 -0.00225 -0.00048 0.00293
Br9 -0.00029 -0.00062 -0.00008
Br10 0.00201 0.00340 0.00575
Br11 -0.00006 0.00072 0.00045
Br12 0.00045 0.00083 -0.00040
Br13 -0.00009 0.00030 0.00061
Br14 0.00052 0.00002 0.00049
Br15 -0.00066 0.00033 0.00117
Br16 -0.00038 0.00160 -0.00364
Br17 0.00007 -0.00063 0.00011
Br18 0.00145 0.00713 -0.00119
Pb1 -0.00010 -0.00028 -0.00143
Pb2 -0.00921 0.00651 0.00315

Br2 moved by -0.00056 -0.01499 -0.00002
Li1 -0.00011 0.00075 0.00083
Li2 0.00025 -0.00054 -0.00018
Al1 -0.00015 -0.00028 0.00135
Al2 -0.00019 0.00047 -0.00045
Sc1 -0.00327 -0.00900 -0.01290
Sc2 -0.00071 -0.00042 -0.00083
Br1 0.00018 0.00044 -0.00004
Br2 -0.00603 0.02809 0.01983
Br3 0.00007 -0.00028 -0.00070
Br4 0.00350 0.00157 0.00174
Br5 -0.00123 -0.00094 -0.00150
Br6 0.00059 0.00065 -0.00111
Br7 0.00003 0.00060 -0.00015
Br8 0.00229 -0.00092 -0.00358
Br9 -0.00020 -0.00037 -0.00049
Br10 -0.00210 -0.00549 -0.00662
Br11 0.00000 0.00035 0.00066
Br12 0.00051 -0.00021 0.00028
Br13 -0.00008 0.00024 0.00012
Br14 0.00016 -0.00104 -0.00020
Br15 -0.00078 0.00025 0.00127
Br16 0.00078 0.00090 0.00457
Br17 -0.00003 -0.00014 -0.00006
Br18 -0.00282 -0.00819 0.00015
Pb1 -0.00006 -0.00061 -0.00017
Pb2 0.00941 -0.00589 -0.00181

Br2 moved by 0.00247 0.00152 0.01472
Li1 0.00050 -0.00092 -0.00217
Li2 0.00014 0.00051 0.00005
Al1 0.00180 -0.00047 -0.00400
Al2 -0.00030 -0.00233 -0.00045
Sc1 0.01460 0.00890 0.06212
Sc2 0.00028 0.00212 -0.00409
Br1 0.00056 -0.00045 0.00242
Br2 -0.02086 -0.01929 -0.09081
Br3 0.00042 -0.00039 0.00120
Br4 0.00921 -0.00129 -0.00089
Br5 0.00181 -0.00210 0.00691
Br6 -0.00171 0.00034 0.00540
Br7 -0.00034 0.00146 0.00152
Br8 -0.00642 0.00366 0.00255
Br9 -0.00037 -0.00116 0.00090
Br10 0.00965 0.00534 -0.00289
Br11 -0.00065 0.00007 0.00154
Br12 0.00025 0.00083 -0.00037
Br13 0.00037 -0.00006 0.00146
Br14 0.00178 0.00044 0.00110
Br15 -0.00100 0.00067 0.00163
Br16 -0.00020 -0.00222 0.00617
Br17 -0.00039 -0.00073 0.00100
Br18 0.00104 0.00226 -0.00174
Pb1 0.00008 0.00042 -0.00433
Pb2 -0.01026 0.00436 0.01578

Br2 moved by -0.00247 -0.00152 -0.01472
Li1 -0.00035 0.00128 0.00234
Li2 0.00008 -0.00031 0.00030
Al1 -0.00144 -0.00029 0.00492
Al2 -0.00022 0.00179 0.00020
Sc1 -0.01256 -0.00776 -0.05851
Sc2 -0.00004 -0.00158 0.00378
Br1 -0.00009 0.00108 -0.00179
Br2 0.01933 0.01939 0.08830
Br3 -0.00034 -0.00022 -0.00253
Br4 -0.00830 0.00170 -0.00067
Br5 -0.00349 0.00014 -0.00710
Br6 0.00232 0.00071 -0.00710
Br7 0.00029 0.00006 -0.00135
Br8 0.00636 -0.00495 -0.00316
Br9 -0.00012 0.00017 -0.00146
Br10 -0.00967 -0.00744 0.00181
Br11 0.00059 0.00099 -0.00043
Br12 0.00072 -0.00024 0.00028
Br13 -0.00054 0.00060 -0.00074
Br14 -0.00117 -0.00149 -0.00083
Br15 -0.00045 -0.00009 0.00082
Br16 0.00058 0.00465 -0.00520
Br17 0.00042 -0.00004 -0.00096
Br18 -0.00224 -0.00315 0.00076
Pb1 -0.00024 -0.00132 0.00272
Pb2 0.01056 -0.00368 -0.01438

Br3 moved by 0.01500 0.00000 -0.00001
Li1 0.00009 0.00023 -0.00011
Li2 -0.00041 -0.00054 -0.00039
Al1 0.00080 0.00060 -0.00033
Al2 -0.00036 -0.00021 -0.00068
Sc1 0.00068 0.00103 -0.00126
Sc2 0.00727 -0.00277 0.00934
Br1 0.00073 0.00152 0.00089
Br2 0.00009 0.00041 0.00139
Br3 -0.04456 0.00831 -0.01573
Br4 0.00033 0.00024 -0.00059
Br5 -0.00135 -0.00148 -0.00009
Br6 0.00017 0.00033 -0.00051
Br7 0.00203 0.00037 0.00027
Br8 0.00011 -0.00080 0.00009
Br9 0.00020 -0.00219 0.00193
Br10 -0.00024 -0.00131 -0.00036
Br11 0.01299 0.00499 -0.00324
Br12 0.00056 0.00024 0.00011
Br13 -0.00070 -0.00020 -0.00358
Br14 0.00041 -0.00045 0.00038
Br15 -0.00085 0.00030 0.00152
Br16 0.00167 0.00099 0.00302
Br17 0.01157 -0.00230 0.00578
Br18 -0.00050 -0.00057 -0.00020
Pb1 0.00919 -0.00714 0.00233
Pb2 0.00007 0.00039 0.00003

Br3 moved by -0.01500 0.00000 0.00001
Li1 0.00007 0.00011 0.00027
Li2 0.00065 0.00074 0.00073
Al1 -0.00039 -0.00136 0.00126
Al2 -0.00017 -0.00037 0.00049
Sc1 -0.00017 -0.00056 0.00035
Sc2 -0.00704 0.00316 -0.00994
Br1 -0.00030 -0.00090 -0.00024
Br2 0.00004 0.00049 0.00062
Br3 0.04356 -0.00825 0.01501
Br4 0.00045 0.00020 -0.00094
Br5 -0.00038 -0.00049 -0.00018
Br6 0.00040 0.00071 -0.00100
Br7 -0.00209 0.00119 -0.00004
Br8 -0.00006 -0.00058 -0.00080
Br9 -0.00071 0.00117 -0.00245
Br10 0.00004 -0.00086 -0.00060
Br11 -0.01287 -0.00398 0.00418
Br12 0.00040 0.00038 -0.00023
Br13 0.00050 0.00073 0.00428
Br14 0.00027 -0.00057 -0.00008
Br15 -0.00059 0.00029 0.00092
Br16 -0.00126 0.00151 -0.00208
Br17 -0.01172 0.00163 -0.00597
Br18 -0.00071 -0.00032 -0.00083
Pb1 -0.00822 0.00567 -0.00406
Pb2 0.00031 0.00025 0.00132

Br3 moved by 0.00056 0.01499 0.00002
Li1 0.00002 0.00011 -0.00016
Li2 0.00000 0.00075 0.00058
Al1 0.00017 -0.00112 0.00082
Al2 -0.00003 -0.00040 -0.00068
Sc1 0.00109 0.00087 0.00047
Sc2 0.00442 0.00983 0.01386
Br1 0.00164 0.00737 -0.00016
Br2 0.00000 0.00043 0.00095
Br3 0.00646 -0.02802 -0.02112
Br4 0.00047 0.00000 -0.00075
Br5 -0.00147 -0.00062 -0.00419
Br6 0.00030 0.00059 -0.00085
Br7 0.00013 0.00139 0.00052
Br8 0.00000 -0.00067 -0.00019
Br9 -0.00009 0.00016 -0.00091
Br10 -0.00010 -0.00090 -0.00064
Br11 0.00184 0.00440 0.00646
Br12 0.00047 0.00024 0.00005
Br13 -0.00212 0.00026 0.00343
Br14 0.00033 -0.00037 0.00029
Br15 -0.00091 0.00035 0.00130
Br16 0.00049 0.00120 0.00163
Br17 -0.00322 -0.00167 -0.00252
Br18 -0.00058 -0.00054 -0.00026
Pb1 -0.00949 0.00592 0.00181
Pb2 0.00018 0.00041 0.00028

Br3 moved by -0.00056 -0.01499 -0.00002
Li1 0.00014 0.00022 0.00031
Li2 0.00023 -0.00055 -0.00025
Al1 0.00021 0.00032 0.00009
Al2 -0.00050 -0.00019 0.00047
Sc1 -0.00057 -0.00039 -0.00137
Sc2 -0.00413 -0.00905 -0.01393
Br1 -0.00102 -0.00661 0.00081
Br2 0.00012 0.00046 0.00107
Br3 -0.00672 0.02709 0.01968
Br4 0.00032 0.00044 -0.00078
Br5 -0.00027 -0.00133 0.00382
Br6 0.00027 0.00045 -0.00067
Br7 -0.00017 0.00015 -0.00034
Br8 0.00005 -0.00072 -0.00051
Br9 -0.00041 -0.00115 0.00035
Br10 -0.00010 -0.00127 -0.00032
Br11 -0.00200 -0.00340 -0.00544
Br12 0.00048 0.00038 -0.00017
Br13 0.00195 0.00030 -0.00274
Br14 0.00035 -0.00065 0.00002
Br15 -0.00053 0.00024 0.00114
Br16 -0.00007 0.00128 -0.00068
Br17 0.00327 0.00088 0.00255
Br18 -0.00063 -0.00035 -0.00077
Pb1 0.00952 -0.00680 -0.00340
Pb2 0.00020 0.00022 0.00107

Br3 moved by 0.00247 0.00152 0.01472
Li1 -0.00032 0.00020 -0.00146
Li2 0.00015 0.00049 0.00007
Al1 0.00038 -0.00199 -0.00033
Al2 0.00093 -0.00066 -0.00398
Sc1 0.00045 0.00211 -0.00421
Sc2 0.01571 0.00868 0.06571
Br1 0.00173 0.00228 -0.00058
Br2 0.00034 0.00046 0.00287
Br3 -0.02062 -0.02068 -0.09376
Br4 0.00000 -0.00011 0.00013
Br5 -0.00120 -0.00416 0.00508
Br6 -0.00016 0.00068 0.00001
Br7 0.00112 0.00168 0.00150
Br8 0.00047 -0.00100 0.00069
Br9 -0.00058 -0.00019 -0.00069
Br10 -0.00068 -0.00154 0.00044
Br11 0.00983 0.00676 -0.00226
Br12 0.00061 -0.00016 0.00084
Br13 -0.00634 0.00449 0.00308
Br14 0.00040 0.00023 0.00119
Br15 -0.00209 0.00063 0.00525
Br16 0.00264 0.00009 0.00721
Br17 0.00882 -0.00200 -0.00012
Br18 -0.00038 -0.00116 0.00147
Pb1 -0.01172 0.00394 0.01428
Pb2 0.00052 0.00092 -0.00243

Br3 moved by -0.00247 -0.00152 -0.01472
Li1 0.00048 0.00014 0.00163
Li2 0.00009 -0.00030 0.00024
Al1 0.00000 0.00117 0.00131
Al2 -0.00144 0.00007 0.00380
Sc1 0.00005 -0.00168 0.00331
Sc2 -0.01719 -0.00890 -0.07093
Br1 -0.00128 -0.00164 0.00117
Br2 -0.00021 0.00044 -0.00087
Br3 0.02253 0.02090 0.09737
Br4 0.00079 0.00055 -0.00166
Br5 -0.00051 0.00228 -0.00547
Br6 0.00075 0.00036 -0.00155
Br7 -0.00111 -0.00011 -0.00131
Br8 -0.00043 -0.00038 -0.00138
Br9 0.00007 -0.00076 0.00009
Br10 0.00048 -0.00064 -0.00141
Br11 -0.01004 -0.00577 0.00348
Br12 0.00034 0.00078 -0.00095
Br13 0.00628 -0.00404 -0.00243
Br14 0.00027 -0.00125 -0.00089
Br15 0.00063 -0.00005 -0.00269
Br16 -0.00228 0.00242 -0.00644
Br17 -0.00890 0.00127 0.00020
Br18 -0.00084 0.00028 -0.00250
Pb1 0.01162 -0.00488 -0.01589
Pb2 -0.00014 -0.00028 0.00379

Br4 moved by 0.01500 0.00000 -0.00001
Li1 0.00019 -0.00026 0.00035
Li2 0.00194 0.00086 0.00234
Al1 0.00038 -0.00057 0.00119
Al2 0.00021 -0.00098 0.00204
Sc1 0.02002 -0.01374 -0.00728
Sc2 0.00036 -0.00087 0.00078
Br1 0.00011 0.00046 0.00003
Br2 0.01166 -0.00305 0.00824
Br3 -0.00002 -0.00022 -0.00106
Br4 -0.05942 0.01443 0.00845
Br5 -0.00074 -0.00197 -0.00462
Br6 0.00027 0.00058 -0.00101
Br7 -0.00004 0.00080 -0.00027
Br8 0.01146 0.00101 0.00068
Br9 -0.00036 -0.00040 -0.00054
Br10 -0.00164 -0.00482 0.00093
Br11 0.00012 0.00073 0.00033
Br12 -0.00006 0.00100 -0.00080
Br13 -0.00031 0.00027 0.00049
Br14 0.00031 -0.00008 -0.00028
Br15 -0.00054 0.00032 0.00068
Br16 0.01151 0.00321 -0.00240
Br17 0.00028 -0.00037 -0.00020
Br18 0.00263 0.00165 -0.00352
Pb1 -0.00018 -0.00061 -0.00014
Pb2 0.00185 0.00262 -0.00439

Br4 moved by -0.01500 0.00000 0.00001
Li1 -0.00003 0.00060 -0.00018
Li2 -0.00165 -0.00063 -0.00181
Al1 0.00000 -0.00020 -0.00027
Al2 -0.00074 0.00038 -0.00224
Sc1 -0.02116 0.01556 0.00700
Sc2 -0.00016 0.00138 -0.00112
Br1 0.00036 0.00017 0.00061
Br2 -0.01175 0.00408 -0.00642
Br3 0.00010 -0.00038 -0.00027
Br4 0.06194 -0.01566 -0.01065
Br5 -0.00094 0.00001 0.00431
Br6 0.00030 0.00046 -0.00051
Br7 -0.00001 0.00073 0.00044
Br8 -0.01146 -0.00230 -0.00136
Br9 -0.00014 -0.00059 -0.00002
Br10 0.00148 0.00266 -0.00190
Br11 -0.00017 0.00033 0.00079
Br12 0.00102 -0.00037 0.00068
Br13 0.00015 0.00028 0.00021
Br14 0.00036 -0.00094 0.00061
Br15 -0.00091 0.00026 0.00177
Br16 -0.01120 -0.00078 0.00348
Br17 -0.00025 -0.00040 0.00025
Br18 -0.00382 -0.00262 0.00245
Pb1 0.00003 -0.00028 -0.00148
Pb2 -0.00136 -0.00178 0.00563

Br4 moved by 0.00056 0.01499 0.00002
Li1 0.00003 -0.00019 0.00034
Li2 0.00240 0.00321 0.00561
Al1 0.00009 -0.00041 0.00100
Al2 0.00043 -0.00169 0.00098
Sc1 -0.02212 0.02501 0.00511
Sc2 -0.00013 0.00184 0.00143
Br1 0.00014 0.00041 0.00000
Br2 -0.00119 -0.00098 0.00019
Br3 0.00005 -0.00052 -0.00100
Br4 0.01329 -0.06919 0.00051
Br5 -0.00232 -0.00127 0.00414
Br6 0.00042 0.00053 -0.00104
Br7 0.00001 0.00071 -0.00022
Br8 0.00118 0.00287 0.00184
Br9 -0.00030 -0.00035 -0.00052
Br10 -0.00140 0.00740 -0.00122
Br11 0.00007 0.00073 0.00045
Br12 0.00000 0.00134 -0.00097
Br13 0.00024 0.00107 -0.00342
Br14 0.00002 -0.00027 0.00067
Br15 -0.00063 0.00033 0.00088
Br16 0.00177 0.00005 -0.00207
Br17 0.00005 -0.00076 -0.00023
Br18 -0.00031 0.00599 -0.00095
Pb1 0.00054 -0.00024 0.00044
Pb2 0.00764 0.02435 -0.01192

Br4 moved by -0.00056 -0.01499 -0.00002
Li1 0.00013 0.00052 -0.00017
Li2 -0.00214 -0.00309 -0.00526
Al1 0.00029 -0.00037 -0.00007
Al2 -0.00096 0.00108 -0.00113
Sc1 0.02173 -0.02429 -0.00578
Sc2 0.00036 -0.00136 -0.00174
Br1 0.00033 0.00022 0.00064
Br2 0.00135 0.00184 0.00185
Br3 0.00002 -0.00008 -0.00034
Br4 -0.01228 0.06823 -0.00157
Br5 0.00060 -0.00070 -0.00446
Br6 0.00016 0.00051 -0.00048
Br7 -0.00006 0.00082 0.00039
Br8 -0.00105 -0.00418 -0.00250
Br9 -0.00020 -0.00064 -0.00004
Br10 0.00108 -0.00949 0.00026
Br11 -0.00012 0.00034 0.00066
Br12 0.00095 -0.00071 0.00084
Br13 -0.00041 -0.00053 0.00420
Br14 0.00066 -0.00074 -0.00035
Br15 -0.00081 0.00025 0.00155
Br16 -0.00139 0.00248 0.00297
Br17 -0.00001 0.00000 0.00028
Br18 -0.00084 -0.00688 -0.00014
Pb1 -0.00072 -0.00066 -0.00205
Pb2 -0.00664 -0.02259 0.01247

Br4 moved by 0.00247 0.00152 0.01472
Li1 -0.00007 0.00035 -0.00082
Li2 0.00383 0.00247 0.01053
Al1 0.00019 -0.00015 -0.00171
Al2 -0.00025 -0.00087 -0.00216
Sc1 -0.00464 0.00310 0.01122
Sc2 0.00120 0.00187 -0.00112
Br1 0.00050 -0.00010 0.00122
Br2 0.00740 -0.00289 0.00130
Br3 0.00020 -0.00030 0.00010
Br4 0.00103 -0.00367 -0.04370
Br5 -0.00616 0.00253 0.00744
Br6 0.00000 0.00045 0.00016
Br7 -0.00004 0.00096 0.00099
Br8 0.00200 0.00293 -0.00164
Br9 -0.00009 -0.00084 0.00041
Br10 0.00160 0.00038 -0.00328
Br11 -0.00044 0.00044 0.00080
Br12 0.00084 -0.00006 0.00044
Br13 -0.00025 -0.00135 0.00422
Br14 -0.00009 -0.00061 0.00350
Br15 -0.00112 0.00048 0.00195
Br16 -0.00010 0.00087 0.00083
Br17 -0.00014 -0.00064 0.00067
Br18 -0.00327 -0.00304 0.00172
Pb1 -0.00031 -0.00014 -0.00304
Pb2 -0.00183 -0.00216 0.00997

Br4 moved by -0.00247 -0.00152 -0.01472
Li1 0.00023 -0.00001 0.00098
Li2 -0.00315 -0.00213 -0.00938
Al1 0.00019 -0.00062 0.00263
Al2 -0.00028 0.00030 0.00195
Sc1 0.00521 -0.00273 -0.01222
Sc2 -0.00097 -0.00135 0.00083
Br1 -0.00002 0.00073 -0.00057
Br2 -0.00741 0.00384 0.00069
Br3 -0.00013 -0.00030 -0.00143
Br4 -0.00071 0.00395 0.04135
Br5 0.00431 -0.00437 -0.00757
Br6 0.00057 0.00059 -0.00167
Br7 -0.00001 0.00057 -0.00083
Br8 -0.00187 -0.00430 0.00094
Br9 -0.00041 -0.00014 -0.00097
Br10 -0.00180 -0.00259 0.00232
Br11 0.00038 0.00064 0.00031
Br12 0.00012 0.00067 -0.00055
Br13 0.00008 0.00184 -0.00340
Br14 0.00080 -0.00041 -0.00335
Br15 -0.00032 0.00011 0.00049
Br16 0.00053 0.00164 0.00003
Br17 0.00018 -0.00013 -0.00062
Br18 0.00207 0.00213 -0.00277
Pb1 0.00014 -0.00075 0.00143
Pb2 0.00228 0.00284 -0.00861

Br5 moved by 0.01500 0.00000 -0.00001
Li1 0.00010 0.00016 -0.00005
Li2 0.00014 -0.00053 -0.00011
Al1 -0.00002 -0.00019 0.00000
Al2 -0.00037 -0.00024 -0.00017
Sc1 0.01082 0.00379 0.01285
Sc2 0.01081 0.01275 -0.00245
Br1 0.00079 0.00054 0.00094
Br2 0.00159 0.00074 0.00343
Br3 -0.00045 -0.00087 -0.00089
Br4 0.00048 -0.00124 -0.00597
Br5 -0.04536 -0.01692 -0.00980
Br6 0.00020 0.00049 -0.00047
Br7 -0.00002 0.00077 0.00019
Br8 0.00574 -0.00150 0.00166
Br9 -0.00015 -0.00046 -0.00023
Br10 -0.00081 -0.00101 -0.00203
Br11 0.00307 0.00150 -0.00073
Br12 0.00054 0.00025 -0.00002
Br13 0.00000 -0.00403 0.00170
Br14 0.00041 -0.00040 0.00009
Br15 -0.00075 0.00030 0.00131
Br16 0.00489 0.00741 0.00417
Br17 0.01115 0.00062 -0.00227
Br18 -0.00039 -0.00039 -0.00051
Pb1 -0.00135 -0.00114 -0.00152
Pb2 -0.00106 -0.00041 0.00090

Br5 moved by -0.01500 0.00000 0.00001
Li1 0.00006 0.00018 0.00021
Li2 0.00041 0.00052 0.00033
Al1 0.00040 -0.00058 0.00091
Al2 -0.00016 -0.00034 -0.00002
Sc1 -0.01023 -0.00334 -0.01411
Sc2 -0.01057 -0.01268 0.00232
Br1 -0.00031 0.00009 -0.00028
Br2 -0.00147 0.00016 -0.00139
Br3 0.00052 0.00028 -0.00046
Br4 0.00028 0.00168 0.00444
Br5 0.04345 0.01574 0.00974
Br6 0.00038 0.00055 -0.00105
Br7 -0.00003 0.00076 -0.00002
Br8 -0.00574 0.00015 -0.00249
Br9 -0.00035 -0.00052 -0.00033
Br10 0.00059 -0.00119 0.00110
Br11 -0.00314 -0.00038 0.00185
Br12 0.00041 0.00037 -0.00010
Br13 -0.00020 0.00458 -0.00097
Br14 0.00027 -0.00062 0.00021
Br15 -0.00069 0.00028 0.00113
Br16 -0.00451 -0.00501 -0.00335
Br17 -0.01119 -0.00152 0.00249
Br18 -0.00082 -0.00050 -0.00053
Pb1 0.00118 0.00028 -0.00009
Pb2 0.00144 0.00105 0.00048

Br5 moved by 0.00056 0.01499 0.00002
Li1 0.00014 0.00007 0.00056
Li2 -0.00409 0.00517 0.00092
Al1 -0.00022 -0.00023 0.00124
Al2 -0.00065 -0.00030 0.00070
Sc1 0.00704 0.00890 0.01132
Sc2 0.01195 0.02811 -0.00843
Br1 0.00053 0.00052 0.00047
Br2 -0.00004 0.00045 0.00003
Br3 -0.00048 0.00006 -0.00389
Br4 -0.00060 -0.00007 0.00277
Br5 -0.01837 -0.06923 -0.00134
Br6 0.00049 0.00050 -0.00116
Br7 0.00000 0.00060 -0.00034
Br8 -0.00123 -0.00093 -0.00248
Br9 -0.00015 -0.00023 -0.00065
Br10 0.00081 0.00196 -0.00795
Br11 0.00102 0.00831 0.00100
Br12 0.00053 0.00057 -0.00045
Br13 -0.00437 0.01131 -0.00110
Br14 0.00028 -0.00073 -0.00010
Br15 -0.00048 0.00022 0.00085
Br16 0.00641 0.00518 0.00642
Br17 0.00235 -0.00155 -0.00063
Br18 -0.00059 -0.00037 -0.00088
Pb1 0.00043 -0.00001 0.00084
Pb2 -0.00072 0.00169 0.00229

Br5 moved by -0.00056 -0.01499 -0.00002
Li1 0.00002 0.00027 -0.00041
Li2 0.00449 -0.00502 -0.00061
Al1 0.00060 -0.00054 -0.00035
Al2 0.00012 -0.00029 -0.00091
Sc1 -0.00651 -0.00827 -0.01211
Sc2 -0.01285 -0.02943 0.00907
Br1 -0.00005 0.00010 0.00020
Br2 0.00020 0.00046 0.00204
Br3 0.00055 -0.00065 0.00258
Br4 0.00138 0.00053 -0.00428
Br5 0.01761 0.06918 0.00008
Br6 0.00007 0.00054 -0.00034
Br7 -0.00005 0.00094 0.00051
Br8 0.00129 -0.00048 0.00177
Br9 -0.00035 -0.00076 0.00010
Br10 -0.00100 -0.00411 0.00684
Br11 -0.00116 -0.00723 0.00015
Br12 0.00043 0.00005 0.00034
Br13 0.00433 -0.01101 0.00186
Br14 0.00041 -0.00028 0.00041
Br15 -0.00096 0.00037 0.00161
Br16 -0.00614 -0.00274 -0.00565
Br17 -0.00233 0.00082 0.00065
Br18 -0.00063 -0.00052 -0.00015
Pb1 -0.00057 -0.00091 -0.00247
Pb2 0.00109 -0.00102 -0.00093

Br5 moved by 0.00247 0.00152 0.01472
Li1 -0.00003 0.00032 -0.00154
Li2 -0.00309 0.00149 0.00638
Al1 0.00036 0.00005 -0.00310
Al2 0.00019 -0.00066 -0.00319
Sc1 0.01295 0.00399 0.03647
Sc2 0.00413 0.00602 0.00897
Br1 0.00111 -0.00007 0.00304
Br2 0.00262 0.00168 0.00771
Br3 -0.00006 -0.00436 0.00471
Br4 -0.00401 0.00427 0.00646
Br5 -0.01884 -0.01073 -0.07473
Br6 -0.00042 0.00041 0.00110
Br7 -0.00010 0.00098 0.00130
Br8 0.00395 -0.00194 -0.00031
Br9 -0.00004 -0.00089 0.00065
Br10 -0.00129 -0.00631 0.00471
Br11 -0.00223 -0.00079 0.00136
Br12 0.00064 -0.00004 0.00078
Br13 0.00107 -0.00200 -0.00150
Br14 0.00052 -0.00001 0.00119
Br15 -0.00139 0.00054 0.00250
Br16 0.00542 0.00851 -0.00156
Br17 -0.00086 -0.00274 0.00068
Br18 -0.00050 -0.00077 0.00075
Pb1 -0.00062 0.00130 -0.00242
Pb2 0.00051 0.00172 -0.00039

Br5 moved by -0.00247 -0.00152 -0.01472
Li1 0.00019 0.00002 0.00172
Li2 0.00340 -0.00131 -0.00605
Al1 0.00001 -0.00082 0.00405
Al2 -0.00072 0.00008 0.00302
Sc1 -0.01378 -0.00375 -0.04042
Sc2 -0.00389 -0.00546 -0.00931
Br1 -0.00061 0.00074 -0.00233
Br2 -0.00254 -0.00081 -0.00583
Br3 0.00011 0.00364 -0.00592
Br4 0.00491 -0.00394 -0.00815
Br5 0.01839 0.00901 0.07769
Br6 0.00100 0.00062 -0.00263
Br7 0.00005 0.00055 -0.00114
Br8 -0.00397 0.00058 -0.00036
Br9 -0.00046 -0.00009 -0.00122
Br10 0.00111 0.00426 -0.00579
Br11 0.00220 0.00191 -0.00025
Br12 0.00031 0.00066 -0.00090
Br13 -0.00127 0.00263 0.00218
Br14 0.00016 -0.00101 -0.00089
Br15 -0.00005 0.00004 -0.00006
Br16 -0.00510 -0.00611 0.00247
Br17 0.00094 0.00197 -0.00066
Br18 -0.00072 -0.00012 -0.00179
Pb1 0.00044 -0.00219 0.00085
Pb2 -0.00012 -0.00110 0.00173

Br6 moved by 0.01500 0.00000 -0.00001
Li1 0.00459 -0.00610 -0.00086
Li2 0.00012 -0.00004 0.00065
Al1 0.04881 -0.00996 -0.05874
Al2 -0.00175 0.00101 0.00123
Sc1 0.00075 0.00016 0.00157
Sc2 -0.00002 -0.00028 0.00107
Br1 -0.00133 -0.00006 0.00191
Br2 0.00000 0.00016 -0.00101
Br3 -0.00008 -0.00028 -0.00111
Br4 0.00038 0.00035 -0.00107
Br5 -0.00096 -0.00076 -0.00089
Br6 -0.06923 0.01967 0.06775
Br7 0.00287 -0.00696 -0.00566
Br8 0.00011 -0.00074 -0.00077
Br9 0.00681 0.00347 -0.00701
Br10 -0.00002 -0.00119 -0.00074
Br11 0.00031 0.00078 0.00006
Br12 0.00111 0.00068 0.00033
Br13 -0.00041 0.00035 -0.00037
Br14 0.00618 -0.00241 0.00161
Br15 0.00101 0.00143 0.00054
Br16 0.00019 0.00152 -0.00027
Br17 0.00016 -0.00031 -0.00040
Br18 -0.00038 -0.00063 -0.00058
Pb1 0.00127 -0.00018 0.00148
Pb2 -0.00050 0.00028 0.00129

Br6 moved by -0.01500 0.00000 0.00001
Li1 -0.00450 0.00634 0.00105
Li2 0.00011 0.00023 -0.00032
Al1 -0.04766 0.00888 0.05718
Al2 0.00126 -0.00158 -0.00142
Sc1 -0.00023 0.00030 -0.00249
Sc2 0.00025 0.00078 -0.00139
Br1 0.00178 0.00067 -0.00118
Br2 0.00014 0.00074 0.00302
Br3 0.00015 -0.00032 -0.00022
Br4 0.00041 0.00009 -0.00046
Br5 -0.00077 -0.00119 0.00058
Br6 0.06893 -0.01815 -0.06681
Br7 -0.00293 0.00842 0.00577
Br8 -0.00007 -0.00065 0.00007
Br9 -0.00723 -0.00438 0.00631
Br10 -0.00018 -0.00098 -0.00022
Br11 -0.00037 0.00029 0.00106
Br12 -0.00016 -0.00004 -0.00044
Br13 0.00024 0.00018 0.00110
Br14 -0.00546 0.00131 -0.00121
Br15 -0.00245 -0.00085 0.00190
Br16 0.00022 0.00098 0.00116
Br17 -0.00012 -0.00046 0.00046
Br18 -0.00084 -0.00026 -0.00046
Pb1 -0.00141 -0.00071 -0.00309
Pb2 0.00090 0.00035 0.00007

Br6 moved by 0.00056 0.01499 0.00002
Li1 -0.00421 0.01130 -0.00010
Li2 0.00008 0.00008 0.00022
Al1 -0.00914 0.01331 0.01249
Al2 -0.00102 0.00027 0.00094
Sc1 0.00024 0.00015 -0.00026
Sc2 0.00003 0.00006 -0.00022
Br1 0.00033 -0.00156 -0.00237
Br2 0.00003 0.00031 0.00077
Br3 -0.00015 -0.00023 -0.00050
Br4 0.00045 0.00024 -0.00085
Br5 -0.00090 -0.00099 -0.00028
Br6 0.01670 -0.03741 -0.01265
Br7 -0.00734 0.00779 0.00765
Br8 -0.00003 -0.00066 -0.00046
Br9 0.00515 0.00000 -0.00410
Br10 -0.00004 -0.00104 -0.00055
Br11 -0.00010 0.00078 0.00051
Br12 0.00125 0.00121 -0.00049
Br13 -0.00007 0.00030 0.00044
Br14 -0.00163 -0.00016 -0.00099
Br15 0.00055 0.00817 0.00098
Br16 0.00019 0.00128 0.00041
Br17 0.00015 -0.00020 0.00005
Br18 -0.00043 -0.00046 -0.00074
Pb1 -0.00022 -0.00277 -0.00081
Pb2 0.00014 0.00023 0.00093

Br6 moved by -0.00056 -0.01499 -0.00002
Li1 0.00476 -0.01184 0.00049
Li2 0.00015 0.00011 0.00010
Al1 0.00920 -0.01382 -0.01105
Al2 0.00048 -0.00087 -0.00114
Sc1 0.00027 0.00031 -0.00066
Sc2 0.00020 0.00046 -0.00011
Br1 0.00012 0.00216 0.00310
Br2 0.00010 0.00059 0.00125
Br3 0.00023 -0.00038 -0.00083
Br4 0.00033 0.00021 -0.00067
Br5 -0.00083 -0.00096 -0.00003
Br6 -0.01618 0.03918 0.01036
Br7 0.00741 -0.00633 -0.00758
Br8 0.00008 -0.00072 -0.00023
Br9 -0.00565 -0.00102 0.00355
Br10 -0.00016 -0.00113 -0.00041
Br11 0.00004 0.00028 0.00061
Br12 -0.00027 -0.00057 0.00039
Br13 -0.00010 0.00024 0.00030
Br14 0.00230 -0.00085 0.00129
Br15 -0.00211 -0.00759 0.00150
Br16 0.00022 0.00122 0.00049
Br17 -0.00012 -0.00057 0.00001
Br18 -0.00078 -0.00043 -0.00030
Pb1 0.00007 0.00190 -0.00081
Pb2 0.00024 0.00040 0.00041

Br6 moved by 0.00247 0.00152 0.01472
Li1 -0.00109 0.00112 0.00330
Li2 0.00017 0.00040 -0.00105
Al1 -0.04560 0.00986 0.07917
Al2 -0.00056 0.00236 0.00006
Sc1 -0.00036 0.00070 -0.00457
Sc2 0.00019 0.00096 -0.00285
Br1 -0.00225 -0.00240 0.01331
Br2 0.00000 0.00071 0.00697
Br3 0.00024 -0.00038 0.00003
Br4 0.00015 -0.00002 0.00016
Br5 -0.00060 -0.00136 0.00158
Br6 0.05513 -0.01369 -0.10177
Br7 -0.00547 0.00713 0.00170
Br8 0.00016 -0.00073 0.00091
Br9 -0.00392 -0.00185 0.00053
Br10 -0.00052 -0.00110 0.00020
Br11 -0.00040 0.00018 0.00112
Br12 0.00121 0.00023 -0.00011
Br13 0.00012 -0.00022 0.00144
Br14 0.00287 -0.00280 0.00191
Br15 -0.00085 0.00003 -0.00031
Br16 0.00027 0.00077 0.00195
Br17 -0.00050 -0.00074 0.00102
Br18 -0.00030 -0.00118 0.00005
Pb1 0.00099 0.00199 -0.00269
Pb2 0.00092 0.00003 -0.00207

Br6 moved by -0.00247 -0.00152 -0.01472
Li1 0.00124 -0.00077 -0.00309
Li2 0.00006 -0.00020 0.00138
Al1 0.04919 -0.01107 -0.08158
Al2 0.00001 -0.00292 -0.00021
Sc1 0.00087 -0.00024 0.00365
Sc2 0.00004 -0.00044 0.00251
Br1 0.00277 0.00308 -0.01301
Br2 0.00011 0.00017 -0.00478
Br3 -0.00016 -0.00021 -0.00135
Br4 0.00063 0.00047 -0.00169
Br5 -0.00113 -0.00059 -0.00188
Br6 -0.05788 0.01514 0.10363
Br7 0.00547 -0.00561 -0.00149
Br8 -0.00012 -0.00065 -0.00161
Br9 0.00341 0.00085 -0.00104
Br10 0.00032 -0.00107 -0.00117
Br11 0.00034 0.00089 -0.00001
Br12 -0.00023 0.00041 -0.00001
Br13 -0.00028 0.00076 -0.00070
Br14 -0.00215 0.00174 -0.00161
Br15 -0.00056 0.00057 0.00272
Br16 0.00013 0.00172 -0.00106
Br17 0.00054 -0.00003 -0.00097
Br18 -0.00091 0.00029 -0.00110
Pb1 -0.00117 -0.00290 0.00104
Pb2 -0.00053 0.00060 0.00343

Br7 moved by 0.01500 0.00000 -0.00001
Li1 0.00441 -0.00138 -0.00491
Li2 0.00022 0.00010 0.00033
Al1 0.02110 -0.03341 0.00015
Al2 -0.00135 0.00048 0.00024
Sc1 0.00033 0.00024 -0.00009
Sc2 -0.00014 0.00042 -0.00018
Br1 0.00078 -0.00512 0.00358
Br2 0.00009 0.00039 0.00068
Br3 0.00210 -0.00024 0.00008
Br4 0.00037 0.00026 -0.00078
Br5 -0.00086 -0.00095 -0.00023
Br6 0.00319 -0.00693 -0.00601
Br7 -0.03619 0.04010 0.00291
Br8 0.00010 -0.00070 -0.00039
Br9 -0.00088 0.00382 -0.00068
Br10 -0.00012 -0.00113 -0.00051
Br11 0.00015 0.00056 0.00060
Br12 0.00089 0.00003 0.00043
Br13 -0.00036 0.00015 -0.00001
Br14 0.00098 0.00015 0.00188
Br15 0.00301 -0.00030 0.00028
Br16 0.00026 0.00127 0.00029
Br17 0.00017 -0.00076 -0.00074
Br18 -0.00053 -0.00040 -0.00074
Pb1 0.00242 0.00316 0.00318
Pb2 -0.00012 0.00016 0.00066

Br7 moved by -0.01500 0.00000 0.00001
Li1 -0.00423 0.00171 0.00525
Li2 0.00001 0.00009 0.00000
Al1 -0.02031 0.03300 0.00076
Al2 0.00081 -0.00107 -0.00044
Sc1 0.00019 0.00022 -0.00080
Sc2 0.00037 0.00009 -0.00013
Br1 -0.00030 0.00578 -0.00296
Br2 0.00004 0.00051 0.00132
Br3 -0.00202 -0.00039 -0.00148
Br4 0.00041 0.00018 -0.00075
Br5 -0.00087 -0.00100 -0.00008
Br6 -0.00261 0.00804 0.00456
Br7 0.03572 -0.03893 -0.00298
Br8 -0.00005 -0.00069 -0.00031
Br9 0.00034 -0.00486 0.00013
Br10 -0.00008 -0.00105 -0.00046
Br11 -0.00021 0.00051 0.00051
Br12 0.00006 0.00059 -0.00054
Br13 0.00019 0.00038 0.00074
Br14 -0.00030 -0.00116 -0.00157
Br15 -0.00444 0.00084 0.00224
Br16 0.00014 0.00123 0.00059
Br17 -0.00014 -0.00001 0.00080
Br18 -0.00068 -0.00048 -0.00030
Pb1 -0.00251 -0.00403 -0.00479
Pb2 0.00049 0.00047 0.00070

Br7 moved by 0.00056 0.01499 0.00002
Li1 -0.00124 0.00407 0.00212
Li2 0.00014 0.00030 -0.00005
Al1 -0.03095 0.09682 0.00051
Al2 0.00017 0.00149 0.00156
Sc1 0.00009 0.00022 -0.00121
Sc2 -0.00049 0.00080 -0.00053
Br1 -0.00266 0.00821 -0.00564
Br2 0.00004 0.00061 0.00169
Br3 -0.00029 0.00034 0.00028
Br4 0.00043 0.00017 -0.00057
Br5 -0.00086 -0.00114 0.00007
Br6 -0.00735 0.00761 0.00611
Br7 0.03955 -0.13147 -0.00332
Br8 -0.00002 -0.00069 -0.00016
Br9 0.00228 0.01738 -0.00222
Br10 -0.00017 -0.00091 -0.00036
Br11 -0.00176 0.00124 0.00122
Br12 0.00005 0.00157 -0.00250
Br13 0.00127 0.00008 0.00244
Br14 0.00102 -0.00109 0.00168
Br15 -0.00052 0.00013 -0.00044
Br16 0.00026 0.00111 0.00076
Br17 0.00050 -0.00006 -0.00033
Br18 -0.00063 -0.00063 -0.00064
Pb1 0.00043 -0.00588 -0.00067
Pb2 0.00073 -0.00028 0.00020

Br7 moved by -0.00056 -0.01499 -0.00002
Li1 0.00139 -0.00376 -0.00194
Li2 0.00009 -0.00012 0.00039
Al1 0.02867 -0.09075 0.00010
Al2 -0.00069 -0.00210 -0.00172
Sc1 0.00042 0.00024 0.00034
Sc2 0.00074 -0.00032 0.00021
Br1 0.00308 -0.00757 0.00627
Br2 0.00008 0.00028 0.00031
Br3 0.00036 -0.00093 -0.00161
Br4 0.00036 0.00028 -0.00097
Br5 -0.00087 -0.00080 -0.00040
Br6 0.00781 -0.00653 -0.00754
Br7 -0.03684 0.12610 0.00376
Br8 0.00006 -0.00069 -0.00055
Br9 -0.00269 -0.01824 0.00163
Br10 -0.00002 -0.00126 -0.00061
Br11 0.00174 -0.00016 -0.00012
Br12 0.00091 -0.00095 0.00240
Br13 -0.00148 0.00048 -0.00176
Br14 -0.00035 0.00005 -0.00140
Br15 -0.00091 0.00047 0.00288
Br16 0.00014 0.00140 0.00012
Br17 -0.00047 -0.00070 0.00040
Br18 -0.00059 -0.00025 -0.00041
Pb1 -0.00059 0.00492 -0.00096
Pb2 -0.00035 0.00092 0.00119

Br7 moved by 0.00247 0.00152 0.01472
Li1 -0.00361 0.00199 0.00718
Li2 -0.00002 0.00045 -0.00107
Al1 0.00122 0.00036 0.01534
Al2 -0.00147 0.00089 -0.00143
Sc1 0.00020 0.00092 -0.00354
Sc2 0.00061 0.00091 -0.00210
Br1 0.00323 -0.00453 0.00073
Br2 0.00032 0.00067 0.00239
Br3 0.00047 0.00018 0.00088
Br4 0.00005 -0.00007 0.00025
Br5 -0.00076 -0.00141 0.00110
Br6 -0.00564 0.00772 0.00081
Br7 0.00106 -0.00909 -0.03834
Br8 0.00040 -0.00087 0.00100
Br9 -0.00036 0.00162 -0.00339
Br10 -0.00063 -0.00122 0.00024
Br11 -0.00135 0.00066 0.00146
Br12 0.00110 -0.00156 0.00227
Br13 0.00089 -0.00017 0.00246
Br14 0.00258 0.00147 0.00531
Br15 -0.00074 -0.00023 0.00236
Br16 0.00015 0.00087 0.00189
Br17 -0.00044 0.00008 0.00368
Br18 -0.00029 -0.00090 0.00021
Pb1 0.00277 0.00106 0.00293
Pb2 0.00028 0.00018 -0.00261

Br7 moved by -0.00247 -0.00152 -0.01472
Li1 0.00343 -0.00165 -0.00645
Li2 0.00026 -0.00026 0.00141
Al1 -0.00066 -0.00160 -0.01443
Al2 0.00095 -0.00146 0.00128
Sc1 0.00031 -0.00045 0.00265
Sc2 -0.00038 -0.00041 0.00178
Br1 -0.00280 0.00517 -0.00006
Br2 -0.00019 0.00022 -0.00039
Br3 -0.00042 -0.00080 -0.00223
Br4 0.00074 0.00051 -0.00178
Br5 -0.00097 -0.00054 -0.00142
Br6 0.00617 -0.00667 -0.00236
Br7 -0.00084 0.01135 0.03816
Br8 -0.00036 -0.00052 -0.00171
Br9 -0.00016 -0.00273 0.00284
Br10 0.00043 -0.00095 -0.00121
Br11 0.00132 0.00041 -0.00036
Br12 -0.00014 0.00215 -0.00235
Br13 -0.00107 0.00071 -0.00176
Br14 -0.00183 -0.00242 -0.00485
Br15 -0.00067 0.00080 0.00008
Br16 0.00025 0.00163 -0.00101
Br17 0.00049 -0.00085 -0.00377
Br18 -0.00092 0.00001 -0.00126
Pb1 -0.00301 -0.00212 -0.00476
Pb2 0.00009 0.00044 0.00397

Br8 moved by 0.01500 0.00000 -0.00001
Li1 -0.00038 0.00059 0.00000
Li2 0.00038 -0.00129 0.00102
Al1 -0.00007 -0.00014 -0.00010
Al2 0.00121 -0.00069 0.00055
Sc1 0.02744 -0.01561 -0.00818
Sc2 0.00027 0.00095 -0.00198
Br1 0.00036 0.00020 0.00056
Br2 -0.00035 -0.00180 -0.00523
Br3 0.00012 -0.00033 -0.00022
Br4 0.01189 0.00086 -0.00082
Br5 0.00491 -0.00249 0.00313
Br6 0.00038 0.00046 -0.00063
Br7 0.00005 0.00073 0.00046
Br8 -0.06715 0.02030 0.00338
Br9 -0.00015 -0.00060 -0.00006
Br10 0.01753 0.00174 -0.00379
Br11 -0.00003 0.00061 0.00144
Br12 0.00100 -0.00091 0.00084
Br13 0.00061 -0.00032 0.00033
Br14 0.00032 0.00170 0.00122
Br15 -0.00102 0.00039 0.00139
Br16 0.00022 -0.00326 0.00197
Br17 -0.00021 -0.00013 -0.00010
Br18 -0.00085 -0.00062 -0.00100
Pb1 -0.00013 -0.00045 -0.00143
Pb2 0.00365 0.00010 0.00725

Br8 moved by -0.01500 0.00000 0.00001
Li1 0.00054 -0.00025 0.00017
Li2 -0.00022 0.00139 -0.00065
Al1 0.00045 -0.00063 0.00103
Al2 -0.00175 0.00011 -0.00074
Sc1 -0.02485 0.01470 0.00659
Sc2 0.00000 -0.00041 0.00165
Br1 0.00011 0.00043 0.00009
Br2 0.00043 0.00269 0.00721
Br3 -0.00005 -0.00027 -0.00111
Br4 -0.01103 -0.00052 -0.00079
Br5 -0.00658 0.00046 -0.00333
Br6 0.00020 0.00058 -0.00089
Br7 -0.00010 0.00081 -0.00029
Br8 0.06526 -0.02012 -0.00288
Br9 -0.00035 -0.00039 -0.00050
Br10 -0.01765 -0.00379 0.00262
Br11 -0.00003 0.00045 -0.00032
Br12 -0.00004 0.00152 -0.00095
Br13 -0.00078 0.00087 0.00041
Br14 0.00037 -0.00272 -0.00092
Br15 -0.00042 0.00019 0.00105
Br16 0.00012 0.00575 -0.00108
Br17 0.00024 -0.00062 0.00013
Br18 -0.00035 -0.00027 -0.00002
Pb1 -0.00004 -0.00044 -0.00019
Pb2 -0.00347 0.00048 -0.00627

Br8 moved by 0.00056 0.01499 0.00002
Li1 0.00010 -0.00001 0.00013
Li2 0.00075 0.00390 0.00006
Al1 0.00027 -0.00044 0.00068
Al2 0.00057 -0.00030 0.00074
Sc1 -0.01882 0.01856 0.00586
Sc2 0.00089 0.00044 0.00212
Br1 0.00021 0.00037 0.00022
Br2 -0.00057 0.00061 0.00523
Br3 -0.00007 -0.00027 -0.00095
Br4 0.00242 0.00368 0.00226
Br5 -0.00147 -0.00121 -0.00117
Br6 0.00025 0.00055 -0.00079
Br7 -0.00003 0.00076 -0.00007
Br8 0.01746 -0.04495 -0.01563
Br9 -0.00029 -0.00044 -0.00039
Br10 0.00079 -0.00292 -0.00255
Br11 0.00046 0.00131 0.00098
Br12 0.00030 0.00031 -0.00016
Br13 -0.00066 0.00078 0.00023
Br14 0.00007 -0.00068 -0.00020
Br15 -0.00059 0.00023 0.00073
Br16 -0.00403 0.01232 -0.00218
Br17 0.00000 0.00023 -0.00151
Br18 -0.00162 0.00039 -0.00320
Pb1 -0.00007 -0.00055 -0.00049
Pb2 0.00368 0.00731 0.01006

Br8 moved by -0.00056 -0.01499 -0.00002
Li1 0.00006 0.00035 0.00003
Li2 -0.00068 -0.00398 0.00043
Al1 0.00012 -0.00032 0.00023
Al2 -0.00107 -0.00030 -0.00092
Sc1 0.01998 -0.01812 -0.00687
Sc2 -0.00065 0.00003 -0.00245
Br1 0.00027 0.00025 0.00043
Br2 0.00071 0.00030 -0.00324
Br3 0.00014 -0.00032 -0.00038
Br4 -0.00175 -0.00330 -0.00383
Br5 -0.00026 -0.00072 0.00084
Br6 0.00033 0.00049 -0.00072
Br7 -0.00002 0.00077 0.00025
Br8 -0.01798 0.04399 0.01487
Br9 -0.00021 -0.00055 -0.00017
Br10 -0.00099 0.00071 0.00156
Br11 -0.00051 -0.00022 0.00015
Br12 0.00066 0.00029 0.00005
Br13 0.00048 -0.00022 0.00052
Br14 0.00061 -0.00031 0.00051
Br15 -0.00085 0.00035 0.00171
Br16 0.00460 -0.01006 0.00311
Br17 0.00003 -0.00099 0.00158
Br18 0.00039 -0.00125 0.00210
Pb1 -0.00009 -0.00035 -0.00115
Pb2 -0.00330 -0.00653 -0.00861

Br8 moved by 0.00247 0.00152 0.01472
Li1 -0.00047 0.00056 -0.00119
Li2 0.00173 0.00305 0.00144
Al1 0.00028 -0.00006 -0.00256
Al2 0.00186 -0.00161 -0.00032
Sc1 -0.01361 0.00825 0.01623
Sc2 -0.00087 0.00148 -0.00064
Br1 0.00041 -0.00043 0.00155
Br2 -0.00392 0.00340 0.00355
Br3 0.00047 -0.00016 0.00032
Br4 0.00341 0.00279 -0.00212
Br5 0.00207 -0.00342 0.00016
Br6 -0.00012 0.00041 0.00060
Br7 -0.00005 0.00095 0.00147
Br8 -0.00526 -0.01681 -0.05927
Br9 -0.00007 -0.00095 0.00066
Br10 0.00225 -0.00166 -0.00290
Br11 0.00042 0.00177 0.00257
Br12 0.00115 -0.00140 0.00144
Br13 -0.00006 0.00008 0.00085
Br14 0.00036 0.00297 0.00215
Br15 -0.00142 0.00063 0.00201
Br16 0.00119 0.00001 -0.00144
Br17 0.00021 -0.00381 0.00396
Br18 -0.00065 -0.00130 0.00092
Pb1 0.00080 0.00085 -0.00354
Pb2 0.00990 0.00441 0.03411

Br8 moved by -0.00247 -0.00152 -0.01472
Li1 0.00064 -0.00022 0.00136
Li2 -0.00152 -0.00287 -0.00106
Al1 0.00011 -0.00071 0.00350
Al2 -0.00243 0.00105 0.00009
Sc1 0.01409 -0.00775 -0.01695
Sc2 0.00111 -0.00098 0.00040
Br1 0.00006 0.00106 -0.00091
Br2 0.00414 -0.00259 -0.00164
Br3 -0.00040 -0.00044 -0.00166
Br4 -0.00270 -0.00234 0.00062
Br5 -0.00373 0.00143 -0.00048
Br6 0.00069 0.00063 -0.00212
Br7 0.00000 0.00058 -0.00131
Br8 0.00640 0.01571 0.06047
Br9 -0.00043 -0.00003 -0.00122
Br10 -0.00250 -0.00052 0.00198
Br11 -0.00044 -0.00063 -0.00138
Br12 -0.00021 0.00205 -0.00158
Br13 -0.00012 0.00047 -0.00013
Br14 0.00033 -0.00405 -0.00187
Br15 -0.00002 -0.00005 0.00043
Br16 -0.00082 0.00258 0.00228
Br17 -0.00017 0.00296 -0.00382
Br18 -0.00055 0.00045 -0.00199
Pb1 -0.00096 -0.00174 0.00195
Pb2 -0.01059 -0.00406 -0.03494

Br9 moved by 0.01500 0.00000 -0.00001
Li1 0.00059 -0.00102 0.00029
Li2 0.00019 0.00014 -0.00003
Al1 0.08898 0.05854 0.00154
Al2 -0.00104 -0.00081 -0.00059
Sc1 0.00026 0.00031 -0.00073
Sc2 -0.00035 -0.00062 0.00033
Br1 0.00970 0.00344 0.00757
Br2 0.00012 0.00040 0.00087
Br3 0.00051 -0.00016 -0.00110
Br4 0.00029 0.00017 -0.00058
Br5 -0.00076 -0.00088 0.00003
Br6 0.00727 0.00563 -0.00616
Br7 -0.00060 0.00329 -0.00018
Br8 0.00012 -0.00074 -0.00018
Br9 -0.11353 -0.06775 -0.00823
Br10 -0.00018 -0.00118 -0.00038
Br11 0.00026 0.00131 -0.00073
Br12 0.00063 0.00051 0.00002
Br13 0.00054 0.00008 0.00107
Br14 0.00067 -0.00046 0.00019
Br15 0.00004 0.00120 0.00165
Br16 0.00027 0.00138 0.00042
Br17 -0.00072 -0.00102 0.00065
Br18 -0.00046 -0.00056 -0.00026
Pb1 0.00723 -0.00181 0.00439
Pb2 -0.00001 0.00057 0.00014

Br9 moved by -0.01500 0.00000 0.00001
Li1 -0.00045 0.00137 -0.00011
Li2 0.00005 0.00005 0.00036
Al1 -0.09270 -0.06354 -0.00057
Al2 0.00054 0.00023 0.00038
Sc1 0.00026 0.00015 -0.00017
Sc2 0.00059 0.00113 -0.00064
Br1 -0.00937 -0.00291 -0.00711
Br2 0.00001 0.00050 0.00114
Br3 -0.00040 -0.00045 -0.00025
Br4 0.00050 0.00027 -0.00095
Br5 -0.00097 -0.00107 -0.00034
Br6 -0.00677 -0.00469 0.00474
Br7 0.00062 -0.00173 0.00034
Br8 -0.00007 -0.00065 -0.00052
Br9 0.11731 0.07104 0.00790
Br10 -0.00002 -0.00100 -0.00059
Br11 -0.00033 -0.00025 0.00185
Br12 0.00032 0.00010 -0.00015
Br13 -0.00069 0.00046 -0.00031
Br14 0.00001 -0.00056 0.00011
Br15 -0.00146 -0.00059 0.00082
Br16 0.00014 0.00111 0.00046
Br17 0.00075 0.00024 -0.00059
Br18 -0.00075 -0.00033 -0.00077
Pb1 -0.00748 0.00103 -0.00623
Pb2 0.00039 0.00006 0.00121

Br9 moved by 0.00056 0.01499 0.00002
Li1 -0.00014 -0.00044 0.00128
Li2 0.00003 -0.00021 0.00054
Al1 0.05884 0.05305 -0.00080
Al2 -0.00030 -0.00127 0.00076
Sc1 0.00034 0.00005 0.00065
Sc2 0.00091 -0.00080 0.00016
Br1 0.00541 -0.00087 0.00373
Br2 0.00000 0.00032 0.00034
Br3 -0.00162 0.00043 -0.00019
Br4 0.00048 0.00037 -0.00115
Br5 -0.00083 -0.00071 -0.00059
Br6 0.00447 0.00111 -0.00303
Br7 0.00421 0.01842 -0.00026
Br8 -0.00008 -0.00064 -0.00080
Br9 -0.07213 -0.07281 0.00192
Br10 0.00006 -0.00115 -0.00074
Br11 0.00016 0.00060 0.00004
Br12 0.00042 0.00135 0.00084
Br13 -0.00217 0.00042 -0.00238
Br14 0.00017 0.00009 -0.00076
Br15 -0.00007 0.00069 0.00112
Br16 0.00008 0.00157 0.00001
Br17 0.00079 0.00077 -0.00058
Br18 -0.00067 -0.00018 -0.00091
Pb1 0.00171 -0.00062 -0.00099
Pb2 -0.00006 0.00045 0.00182

Br9 moved by -0.00056 -0.01499 -0.00002
Li1 0.00031 0.00077 -0.00112
Li2 0.00021 0.00040 -0.00020
Al1 -0.06183 -0.05553 0.00176
Al2 -0.00022 0.00068 -0.00096
Sc1 0.00018 0.00041 -0.00153
Sc2 -0.00065 0.00130 -0.00047
Br1 -0.00490 0.00153 -0.00304
Br2 0.00013 0.00057 0.00166
Br3 0.00169 -0.00101 -0.00115
Br4 0.00030 0.00008 -0.00039
Br5 -0.00090 -0.00124 0.00027
Br6 -0.00388 0.00000 0.00150
Br7 -0.00442 -0.01705 0.00044
Br8 0.00012 -0.00075 0.00009
Br9 0.07513 0.07351 -0.00252
Br10 -0.00026 -0.00102 -0.00022
Br11 -0.00021 0.00045 0.00108
Br12 0.00053 -0.00072 -0.00093
Br13 0.00197 0.00012 0.00307
Br14 0.00051 -0.00111 0.00108
Br15 -0.00135 -0.00008 0.00134
Br16 0.00032 0.00093 0.00088
Br17 -0.00076 -0.00154 0.00064
Br18 -0.00054 -0.00071 -0.00013
Pb1 -0.00189 -0.00017 -0.00066
Pb2 0.00044 0.00018 -0.00045

Br9 moved by 0.00247 0.00152 0.01472
Li1 -0.00006 0.00069 0.00026
Li2 0.00015 0.00042 -0.00070
Al1 0.02530 0.01746 0.01226
Al2 -0.00162 0.00029 -0.00069
Sc1 0.00021 0.00073 -0.00281
Sc2 0.00006 0.00126 -0.00084
Br1 0.00905 0.00267 0.00311
Br2 0.00022 0.00062 0.00205
Br3 0.00208 -0.00090 -0.00136
Br4 0.00013 0.00000 -0.00002
Br5 -0.00079 -0.00130 0.00079
Br6 -0.00469 -0.00211 0.00036
Br7 -0.00007 0.00113 -0.00285
Br8 0.00025 -0.00081 0.00055
Br9 -0.03418 -0.01683 -0.02685
Br10 -0.00046 -0.00122 0.00007
Br11 -0.00053 -0.00068 0.00323
Br12 0.00066 0.00149 0.00245
Br13 0.00151 0.00004 0.00269
Br14 0.00068 -0.00120 0.00109
Br15 -0.00044 0.00023 0.00145
Br16 0.00027 0.00079 0.00141
Br17 -0.00111 -0.00172 0.00106
Br18 -0.00024 -0.00092 0.00018
Pb1 0.00330 -0.00068 0.00475
Pb2 0.00032 0.00054 -0.00162

Br9 moved by -0.00247 -0.00152 -0.01472
Li1 0.00022 -0.00035 -0.00007
Li2 0.00008 -0.00023 0.00103
Al1 -0.02462 -0.01801 -0.01097
Al2 0.00108 -0.00087 0.00052
Sc1 0.00031 -0.00027 0.00192
Sc2 0.00019 -0.00075 0.00051
Br1 -0.00873 -0.00207 -0.00248
Br2 -0.00009 0.00028 -0.00005
Br3 -0.00203 0.00031 0.00003
Br4 0.00065 0.00044 -0.00152
Br5 -0.00094 -0.00065 -0.00111
Br6 0.00528 0.00315 -0.00191
Br7 0.00005 0.00047 0.00302
Br8 -0.00020 -0.00057 -0.00125
Br9 0.03370 0.01526 0.02624
Br10 0.00026 -0.00095 -0.00103
Br11 0.00049 0.00177 -0.00222
Br12 0.00028 -0.00081 -0.00247
Br13 -0.00170 0.00050 -0.00199
Br14 0.00001 0.00015 -0.00076
Br15 -0.00099 0.00036 0.00099
Br16 0.00013 0.00171 -0.00052
Br17 0.00116 0.00097 -0.00102
Br18 -0.00097 0.00003 -0.00122
Pb1 -0.00367 0.00002 -0.00664
Pb2 0.00005 0.00010 0.00299

Br10 moved by 0.01500 0.00000 -0.00001
Li1 0.00040 0.00007 0.00052
Li2 -0.00031 -0.00033 -0.00018
Al1 0.00025 -0.00057 0.00160
Al2 -0.00120 0.00036 -0.00014
Sc1 0.01031 0.01407 -0.00841
Sc2 0.00036 -0.00031 0.00157
Br1 0.00011 0.00052 -0.00013
Br2 0.01328 0.00196 0.00848
Br3 -0.00011 -0.00029 -0.00124
Br4 -0.00117 -0.00096 0.00136
Br5 -0.00155 -0.00001 -0.00139
Br6 0.00036 0.00058 -0.00121
Br7 -0.00005 0.00069 -0.00045
Br8 0.01760 -0.00056 -0.00081
Br9 -0.00033 -0.00033 -0.00065
Br10 -0.04938 -0.01088 0.01508
Br11 0.00019 0.00078 0.00021
Br12 0.00069 0.00035 -0.00046
Br13 -0.00011 0.00075 0.00075
Br14 0.00020 -0.00256 -0.00096
Br15 -0.00041 0.00016 0.00094
Br16 0.00341 0.00246 -0.00221
Br17 0.00016 -0.00030 -0.00042
Br18 0.00116 0.00002 0.00055
Pb1 -0.00027 -0.00062 0.00027
Pb2 0.00641 -0.00506 -0.01266

Br10 moved by -0.01500 0.00000 0.00001
Li1 -0.00024 0.00027 -0.00035
Li2 0.00055 0.00054 0.00051
Al1 0.00013 -0.00021 -0.00066
Al2 0.00066 -0.00091 -0.00006
Sc1 -0.00990 -0.01425 0.00767
Sc2 -0.00014 0.00081 -0.00187
Br1 0.00036 0.00011 0.00077
Br2 -0.01305 -0.00113 -0.00648
Br3 0.00018 -0.00031 -0.00010
Br4 0.00194 0.00141 -0.00288
Br5 -0.00016 -0.00189 0.00103
Br6 0.00021 0.00046 -0.00031
Br7 0.00000 0.00084 0.00061
Br8 -0.01758 -0.00104 0.00030
Br9 -0.00017 -0.00065 0.00009
Br10 0.04858 0.01002 -0.01564
Br11 -0.00024 0.00029 0.00089
Br12 0.00026 0.00026 0.00034
Br13 -0.00006 -0.00021 -0.00003
Br14 0.00047 0.00151 0.00123
Br15 -0.00102 0.00042 0.00150
Br16 -0.00304 0.00011 0.00311
Br17 -0.00012 -0.00047 0.00047
Br18 -0.00241 -0.00088 -0.00164
Pb1 0.00011 -0.00027 -0.00187
Pb2 -0.00532 0.00517 0.01339

Br10 moved by 0.00056 0.01499 0.00002
Li1 0.00021 -0.00047 0.00021
Li2 0.00028 0.00017 0.00062
Al1 0.00054 -0.00055 0.00079
Al2 -0.00121 -0.00190 0.00117
Sc1 0.02208 0.05595 -0.01076
Sc2 0.00072 -0.00125 0.00149
Br1 0.00012 0.00041 0.00015
Br2 0.00485 0.00478 0.00654
Br3 -0.00019 -0.00010 -0.00112
Br4 -0.00335 0.00872 0.00054
Br5 -0.00081 0.00209 -0.00587
Br6 0.00019 0.00057 -0.00077
Br7 -0.00006 0.00094 -0.00008
Br8 0.00340 -0.00256 -0.00123
Br9 -0.00034 -0.00055 -0.00040
Br10 -0.01152 -0.09504 0.00220
Br11 0.00023 0.00096 -0.00006
Br12 0.00096 0.00085 -0.00134
Br13 -0.00003 0.00113 0.00152
Br14 0.00038 0.00030 0.00022
Br15 -0.00045 0.00042 0.00086
Br16 0.00155 0.00916 -0.00187
Br17 0.00021 -0.00020 -0.00016
Br18 -0.00077 -0.00053 -0.00188
Pb1 -0.00052 -0.00049 -0.00083
Pb2 -0.01646 0.01718 0.01008

Br10 moved by -0.00056 -0.01499 -0.00002
Li1 -0.00006 0.00081 -0.00004
Li2 -0.00003 0.00000 -0.00029
Al1 -0.00015 -0.00022 0.00012
Al2 0.00070 0.00130 -0.00134
Sc1 -0.02355 -0.05894 0.01098
Sc2 -0.00050 0.00174 -0.00185
Br1 0.00035 0.00022 0.00050
Br2 -0.00493 -0.00390 -0.00466
Br3 0.00027 -0.00050 -0.00020
Br4 0.00424 -0.00835 -0.00211
Br5 -0.00092 -0.00403 0.00561
Br6 0.00039 0.00047 -0.00074
Br7 0.00001 0.00059 0.00026
Br8 -0.00341 0.00126 0.00050
Br9 -0.00016 -0.00044 -0.00015
Br10 0.01299 0.09646 -0.00400
Br11 -0.00028 0.00010 0.00118
Br12 -0.00001 -0.00024 0.00122
Br13 -0.00013 -0.00058 -0.00077
Br14 0.00030 -0.00129 0.00009
Br15 -0.00100 0.00016 0.00158
Br16 -0.00123 -0.00666 0.00284
Br17 -0.00017 -0.00056 0.00022
Br18 -0.00043 -0.00036 0.00082
Pb1 0.00035 -0.00040 -0.00080
Pb2 0.01736 -0.01666 -0.00896

Br10 moved by 0.00247 0.00152 0.01472
Li1 -0.00004 0.00026 -0.00058
Li2 -0.00012 0.00054 0.00075
Al1 0.00032 -0.00025 -0.00102
Al2 0.00055 -0.00052 -0.00056
Sc1 0.00129 0.00335 0.00898
Sc2 0.00136 0.00224 -0.00067
Br1 0.00038 0.00004 0.00089
Br2 -0.00105 0.00730 0.00039
Br3 0.00011 -0.00044 0.00012
Br4 0.00113 0.00014 -0.00324
Br5 -0.00252 -0.00781 0.00539
Br6 0.00003 0.00047 -0.00010
Br7 -0.00006 0.00090 0.00070
Br8 0.00008 -0.00276 -0.00225
Br9 -0.00017 -0.00073 0.00021
Br10 0.00567 -0.01005 -0.02654
Br11 -0.00032 0.00001 0.00069
Br12 -0.00017 -0.00017 0.00182
Br13 0.00076 0.00081 0.00229
Br14 0.00059 -0.00005 0.00059
Br15 -0.00106 0.00039 0.00155
Br16 -0.00053 0.00229 0.00094
Br17 -0.00018 -0.00045 0.00024
Br18 0.00060 -0.00113 0.00038
Pb1 -0.00026 -0.00005 -0.00229
Pb2 -0.00639 0.00567 0.01134

Br10 moved by -0.00247 -0.00152 -0.01472
Li1 0.00020 0.00008 0.00074
Li2 0.00035 -0.00035 -0.00041
Al1 0.00007 -0.00053 0.00194
Al2 -0.00109 -0.00007 0.00036
Sc1 -0.00063 -0.00254 -0.00992
Sc2 -0.00111 -0.00171 0.00037
Br1 0.00009 0.00059 -0.00025
Br2 0.00111 -0.00652 0.00159
Br3 -0.00003 -0.00016 -0.00145
Br4 -0.00037 0.00034 0.00171
Br5 0.00075 0.00570 -0.00556
Br6 0.00054 0.00056 -0.00142
Br7 0.00000 0.00064 -0.00053
Br8 0.00003 0.00136 0.00153
Br9 -0.00033 -0.00025 -0.00077
Br10 -0.00620 0.00768 0.02554
Br11 0.00026 0.00106 0.00041
Br12 0.00115 0.00081 -0.00203
Br13 -0.00090 -0.00023 -0.00147
Br14 0.00009 -0.00096 -0.00028
Br15 -0.00038 0.00020 0.00089
Br16 0.00095 0.00028 -0.00008
Br17 0.00022 -0.00032 -0.00019
Br18 -0.00185 0.00026 -0.00144
Pb1 0.00009 -0.00083 0.00067
Pb2 0.00696 -0.00511 -0.00997

Br11 moved by 0.01500 0.00000 -0.00001
Li1 -0.00001 0.00005 0.00072
Li2 -0.00033 -0.00039 -0.00014
Al1 -0.00084 -0.00001 0.00059
Al2 -0.00016 -0.00036 0.00100
Sc1 0.00057 -0.00032 0.00136
Sc2 0.01149 0.01616 -0.00819
Br1 0.00187 0.00095 0.00136
Br2 -0.00006 0.00042 0.00040
Br3 0.01293 0.00115 0.00714
Br4 0.00054 0.00032 -0.00122
Br5 0.00225 -0.00002 -0.00304
Br6 0.00063 0.00044 -0.00118
Br7 0.00016 -0.00097 -0.00111
Br8 0.00002 -0.00021 0.00004
Br9 0.00005 -0.00032 -0.00087
Br10 0.00012 -0.00084 -0.00084
Br11 -0.04841 -0.01256 0.01582
Br12 0.00035 0.00045 -0.00038
Br13 0.01737 0.00067 -0.00054
Br14 0.00022 -0.00066 -0.00025
Br15 -0.00057 0.00027 0.00083
Br16 -0.00050 0.00218 -0.00074
Br17 -0.00154 -0.00133 0.00203
Br18 -0.00072 -0.00023 -0.00100
Pb1 0.00468 -0.00503 -0.01347
Pb2 -0.00009 0.00019 0.00169

Br11 moved by -0.01500 0.00000 0.00001
Li1 0.00018 0.00029 -0.00057
Li2 0.00056 0.00057 0.00048
Al1 0.00124 -0.00079 0.00034
Al2 -0.00037 -0.00022 -0.00121
Sc1 -0.00004 0.00079 -0.00227
Sc2 -0.01113 -0.01496 0.00773
Br1 -0.00136 -0.00034 -0.00068
Br2 0.00018 0.00047 0.00162
Br3 -0.01295 -0.00169 -0.00848
Br4 0.00024 0.00013 -0.00032
Br5 -0.00396 -0.00199 0.00272
Br6 -0.00006 0.00060 -0.00033
Br7 -0.00021 0.00254 0.00131
Br8 0.00003 -0.00118 -0.00074
Br9 -0.00054 -0.00066 0.00031
Br10 -0.00032 -0.00134 -0.00012
Br11 0.04889 0.01230 -0.01510
Br12 0.00061 0.00016 0.00027
Br13 -0.01751 0.00008 0.00108
Br14 0.00046 -0.00035 0.00056
Br15 -0.00087 0.00032 0.00162
Br16 0.00088 0.00027 0.00167
Br17 0.00159 0.00056 -0.00199
Br18 -0.00049 -0.00066 -0.00004
Pb1 -0.00551 0.00463 0.01249
Pb2 0.00046 0.00045 -0.00035

Br11 moved by 0.00056 0.01499 0.00002
Li1 0.00006 0.00006 0.00018
Li2 0.00032 0.00021 0.00066
Al1 -0.00075 -0.00200 0.00169
Al2 0.00007 -0.00043 0.00025
Sc1 0.00084 -0.00128 0.00129
Sc2 0.02548 0.06170 -0.01043
Br1 0.00008 -0.00001 -0.00076
Br2 -0.00016 0.00064 0.00053
Br3 0.00510 0.00349 0.00493
Br4 0.00060 0.00041 -0.00094
Br5 0.00022 0.00680 -0.00264
Br6 0.00055 0.00076 -0.00120
Br7 0.00001 0.00139 0.00008
Br8 0.00010 0.00008 0.00078
Br9 0.00055 -0.00043 -0.00168
Br10 0.00015 -0.00066 -0.00112
Br11 -0.01515 -0.09831 0.00329
Br12 0.00039 0.00027 -0.00017
Br13 0.00353 -0.00174 -0.00061
Br14 0.00027 -0.00040 0.00009
Br15 -0.00078 0.00036 0.00116
Br16 0.00038 0.00457 -0.00552
Br17 -0.00383 0.00841 0.00139
Br18 -0.00071 -0.00034 -0.00069
Pb1 -0.01702 0.01620 0.00890
Pb2 -0.00029 0.00023 0.00057

Br11 moved by -0.00056 -0.01499 -0.00002
Li1 0.00010 0.00028 0.00000
Li2 -0.00010 0.00001 -0.00033
Al1 0.00112 0.00124 -0.00079
Al2 -0.00060 -0.00015 -0.00043
Sc1 -0.00030 0.00176 -0.00214
Sc2 -0.02317 -0.05761 0.00909
Br1 0.00039 0.00064 0.00142
Br2 0.00029 0.00025 0.00147
Br3 -0.00482 -0.00408 -0.00613
Br4 0.00019 0.00002 -0.00060
Br5 -0.00188 -0.00875 0.00223
Br6 0.00004 0.00028 -0.00032
Br7 -0.00006 0.00012 0.00007
Br8 -0.00007 -0.00148 -0.00151
Br9 -0.00103 -0.00053 0.00112
Br10 -0.00035 -0.00152 0.00014
Br11 0.01329 0.09569 -0.00140
Br12 0.00057 0.00035 0.00005
Br13 -0.00364 0.00220 0.00136
Br14 0.00041 -0.00062 0.00021
Br15 -0.00065 0.00023 0.00128
Br16 0.00001 -0.00208 0.00635
Br17 0.00376 -0.00912 -0.00130
Br18 -0.00051 -0.00054 -0.00035
Pb1 0.01636 -0.01701 -0.01028
Pb2 0.00067 0.00041 0.00081

Br11 moved by 0.00247 0.00152 0.01472
Li1 0.00004 0.00028 -0.00059
Li2 -0.00011 0.00058 0.00072
Al1 0.00113 -0.00035 -0.00002
Al2 -0.00020 -0.00030 -0.00152
Sc1 0.00150 0.00222 -0.00092
Sc2 0.00133 0.00388 0.00964
Br1 0.00128 -0.00053 0.00120
Br2 0.00009 0.00035 0.00184
Br3 -0.00099 0.00635 -0.00172
Br4 0.00021 0.00016 -0.00056
Br5 -0.00153 0.00040 0.00012
Br6 -0.00012 0.00050 -0.00022
Br7 0.00005 0.00120 0.00072
Br8 0.00087 -0.00019 0.00158
Br9 -0.00141 -0.00094 0.00253
Br10 -0.00037 -0.00160 -0.00035
Br11 0.00605 -0.00942 -0.02684
Br12 0.00062 0.00013 0.00035
Br13 0.00017 -0.00181 -0.00122
Br14 0.00044 -0.00026 0.00060
Br15 -0.00100 0.00038 0.00176
Br16 -0.00148 -0.00553 0.00587
Br17 0.00054 -0.00046 -0.00233
Br18 -0.00049 -0.00072 0.00008
Pb1 -0.00671 0.00505 0.01002
Pb2 0.00007 0.00062 -0.00074

Br11 moved by -0.00247 -0.00152 -0.01472
Li1 0.00012 0.00006 0.00076
Li2 0.00034 -0.00038 -0.00040
Al1 -0.00074 -0.00042 0.00096
Al2 -0.00033 -0.00028 0.00133
Sc1 -0.00100 -0.00177 0.00000
Sc2 -0.00126 -0.00375 -0.00994
Br1 -0.00078 0.00114 -0.00054
Br2 0.00003 0.00054 0.00016
Br3 0.00113 -0.00684 0.00041
Br4 0.00057 0.00028 -0.00097
Br5 -0.00021 -0.00242 -0.00039
Br6 0.00070 0.00054 -0.00130
Br7 -0.00010 0.00032 -0.00056
Br8 -0.00087 -0.00124 -0.00237
Br9 0.00087 -0.00007 -0.00296
Br10 0.00017 -0.00057 -0.00061
Br11 -0.00572 0.01069 0.02793
Br12 0.00033 0.00050 -0.00047
Br13 -0.00040 0.00236 0.00198
Br14 0.00024 -0.00077 -0.00031
Br15 -0.00044 0.00021 0.00068
Br16 0.00192 0.00820 -0.00512
Br17 -0.00049 -0.00035 0.00237
Br18 -0.00073 -0.00016 -0.00112
Pb1 0.00633 -0.00586 -0.01163
Pb2 0.00031 0.00001 0.00211

Br12 moved by 0.01500 0.00000 -0.00001
Li1 -0.00091 0.00109 -0.00126
Li2 0.00018 0.00017 -0.00012
Al1 -0.00041 -0.00035 0.00001
Al2 0.08449 0.05113 0.00653
Sc1 -0.00009 -0.00028 -0.00032
Sc2 0.00010 0.00038 -0.00081
Br1 0.00042 0.00012 0.00063
Br2 0.00047 0.00041 0.00070
Br3 0.00012 -0.00031 -0.00054
Br4 -0.00014 -0.00023 -0.00026
Br5 -0.00080 -0.00093 0.00000
Br6 0.00092 0.00124 -0.00022
Br7 0.00039 0.00031 0.00070
Br8 0.00053 -0.00089 0.00027
Br9 -0.00009 -0.00055 -0.00010
Br10 0.00012 -0.00061 -0.00125
Br11 -0.00016 0.00045 0.00073
Br12 -0.11072 -0.06239 -0.01050
Br13 0.00002 0.00021 0.00066
Br14 -0.00050 0.00366 -0.00012
Br15 0.01395 0.00404 -0.00253
Br16 0.00032 0.00131 0.00079
Br17 -0.00011 -0.00044 0.00032
Br18 0.00861 0.00205 0.00631
Pb1 -0.00028 -0.00022 -0.00167
Pb2 0.00358 0.00060 0.00207

Br12 moved by -0.01500 0.00000 0.00001
Li1 0.00099 -0.00066 0.00137
Li2 0.00005 0.00002 0.00046
Al1 0.00077 -0.00043 0.00093
Al2 -0.08052 -0.04791 -0.00642
Sc1 0.00060 0.00073 -0.00058
Sc2 0.00013 0.00012 0.00050
Br1 0.00006 0.00051 0.00001
Br2 -0.00036 0.00049 0.00132
Br3 -0.00004 -0.00029 -0.00079
Br4 0.00093 0.00068 -0.00128
Br5 -0.00093 -0.00102 -0.00031
Br6 -0.00035 -0.00023 -0.00132
Br7 -0.00043 0.00121 -0.00052
Br8 -0.00050 -0.00049 -0.00099
Br9 -0.00040 -0.00043 -0.00045
Br10 -0.00031 -0.00156 0.00027
Br11 0.00010 0.00062 0.00038
Br12 0.10714 0.05907 0.01003
Br13 -0.00019 0.00033 0.00007
Br14 0.00111 -0.00474 0.00041
Br15 -0.01534 -0.00335 0.00484
Br16 0.00008 0.00119 0.00010
Br17 0.00014 -0.00033 -0.00027
Br18 -0.00970 -0.00287 -0.00719
Pb1 0.00012 -0.00067 0.00006
Pb2 -0.00315 -0.00001 -0.00060

Br12 moved by 0.00056 0.01499 0.00002
Li1 -0.00152 0.00648 -0.00254
Li2 0.00008 -0.00008 0.00046
Al1 0.00001 -0.00179 0.00141
Al2 0.05455 0.04869 0.00082
Sc1 0.00043 -0.00077 -0.00022
Sc2 0.00011 0.00013 0.00071
Br1 0.00018 0.00061 -0.00004
Br2 -0.00117 0.00100 0.00169
Br3 -0.00003 -0.00036 -0.00112
Br4 0.00105 0.00120 -0.00133
Br5 -0.00093 -0.00071 -0.00052
Br6 0.00066 0.00140 -0.00099
Br7 -0.00030 0.00202 -0.00187
Br8 -0.00115 -0.00064 -0.00186
Br9 -0.00004 0.00053 0.00075
Br10 -0.00005 -0.00052 -0.00107
Br11 0.00011 0.00049 0.00036
Br12 -0.06551 -0.07258 0.00047
Br13 -0.00016 0.00032 -0.00001
Br14 0.00738 0.01916 0.00170
Br15 0.00192 -0.00054 0.00069
Br16 0.00023 0.00144 0.00009
Br17 0.00011 -0.00032 -0.00031
Br18 0.00195 -0.00213 0.00106
Pb1 -0.00024 -0.00023 0.00013
Pb2 0.00231 -0.00283 0.00155

Br12 moved by -0.00056 -0.01499 -0.00002
Li1 0.00144 -0.00575 0.00247
Li2 0.00015 0.00028 -0.00014
Al1 0.00036 0.00104 -0.00048
Al2 -0.05236 -0.04818 -0.00087
Sc1 0.00006 0.00124 -0.00068
Sc2 0.00012 0.00038 -0.00104
Br1 0.00029 0.00002 0.00069
Br2 0.00132 -0.00012 0.00032
Br3 0.00010 -0.00024 -0.00021
Br4 -0.00027 -0.00077 -0.00019
Br5 -0.00080 -0.00124 0.00021
Br6 -0.00011 -0.00040 -0.00055
Br7 0.00024 -0.00050 0.00203
Br8 0.00123 -0.00074 0.00121
Br9 -0.00046 -0.00152 -0.00133
Br10 -0.00015 -0.00164 0.00010
Br11 -0.00017 0.00059 0.00076
Br12 0.06393 0.07156 -0.00041
Br13 0.00000 0.00022 0.00074
Br14 -0.00650 -0.01986 -0.00138
Br15 -0.00339 0.00107 0.00178
Br16 0.00016 0.00105 0.00080
Br17 -0.00007 -0.00045 0.00037
Br18 -0.00324 0.00121 -0.00217
Pb1 0.00008 -0.00067 -0.00176
Pb2 -0.00196 0.00342 -0.00025

Br12 moved by 0.00247 0.00152 0.01472
Li1 0.00021 0.00081 0.00174
Li2 0.00012 0.00032 -0.00058
Al1 -0.00117 0.00103 0.00073
Al2 0.02410 0.01527 0.01290
Sc1 0.00044 0.00103 -0.00130
Sc2 0.00013 0.00065 -0.00220
Br1 0.00064 -0.00018 0.00084
Br2 0.00115 0.00012 0.00054
Br3 0.00021 -0.00021 0.00016
Br4 -0.00035 -0.00062 -0.00004
Br5 -0.00082 -0.00133 0.00070
Br6 0.00080 0.00028 -0.00076
Br7 0.00049 -0.00158 0.00244
Br8 0.00087 -0.00085 0.00098
Br9 -0.00011 0.00044 0.00216
Br10 -0.00046 -0.00221 0.00149
Br11 -0.00035 0.00042 0.00103
Br12 -0.03367 -0.01578 -0.02438
Br13 0.00009 0.00016 0.00116
Br14 0.00040 0.00068 -0.00308
Br15 -0.00282 -0.00156 0.00077
Br16 0.00027 0.00100 0.00130
Br17 -0.00021 -0.00052 0.00072
Br18 0.00855 0.00145 0.00314
Pb1 -0.00011 -0.00029 -0.00291
Pb2 0.00161 0.00147 0.00245

Br12 moved by -0.00247 -0.00152 -0.01472
Li1 -0.00008 -0.00042 -0.00159
Li2 0.00011 -0.00012 0.00092
Al1 0.00157 -0.00181 0.00017
Al2 -0.02472 -0.01595 -0.01345
Sc1 0.00007 -0.00057 0.00042
Sc2 0.00010 -0.00014 0.00188
Br1 -0.00017 0.00081 -0.00020
Br2 -0.00101 0.00077 0.00146
Br3 -0.00014 -0.00039 -0.00150
Br4 0.00113 0.00105 -0.00149
Br5 -0.00091 -0.00062 -0.00102
Br6 -0.00024 0.00075 -0.00076
Br7 -0.00055 0.00317 -0.00233
Br8 -0.00081 -0.00053 -0.00167
Br9 -0.00038 -0.00148 -0.00281
Br10 0.00024 0.00002 -0.00238
Br11 0.00030 0.00065 0.00008
Br12 0.03462 0.01665 0.02457
Br13 -0.00026 0.00038 -0.00043
Br14 0.00023 -0.00179 0.00335
Br15 0.00131 0.00215 0.00169
Br16 0.00013 0.00150 -0.00041
Br17 0.00025 -0.00025 -0.00067
Br18 -0.00960 -0.00231 -0.00413
Pb1 -0.00005 -0.00061 0.00130
Pb2 -0.00116 -0.00092 -0.00098

Br13 moved by 0.01500 0.00000 -0.00001
Li1 0.00021 0.00029 -0.00026
Li2 0.00095 -0.00042 0.00055
Al1 0.00196 -0.00019 0.00110
Al2 -0.00053 -0.00012 -0.00058
Sc1 0.00044 0.00090 -0.00236
Sc2 0.02569 -0.01433 -0.00820
Br1 -0.00007 0.00023 -0.00023
Br2 0.00012 0.00044 0.00146
Br3 -0.00054 -0.00231 -0.00678
Br4 0.00017 0.00055 -0.00092
Br5 -0.00074 -0.00533 0.00146
Br6 -0.00003 0.00055 -0.00051
Br7 -0.00030 0.00215 0.00098
Br8 0.00072 -0.00129 -0.00039
Br9 0.00036 -0.00258 0.00146
Br10 -0.00012 -0.00103 0.00036
Br11 0.01738 0.00342 -0.00228
Br12 0.00059 0.00023 0.00011
Br13 -0.06519 0.01914 0.00564
Br14 0.00046 -0.00049 0.00038
Br15 -0.00071 0.00026 0.00135
Br16 0.00612 -0.00035 0.00373
Br17 0.01117 -0.00007 0.00028
Br18 -0.00050 -0.00054 -0.00030
Pb1 0.00225 0.00066 0.00376
Pb2 0.00014 0.00024 0.00017

Br13 moved by -0.01500 0.00000 0.00001
Li1 -0.00005 0.00005 0.00043
Li2 -0.00064 0.00075 -0.00026
Al1 -0.00157 -0.00058 -0.00018
Al2 0.00000 -0.00047 0.00039
Sc1 0.00004 -0.00047 0.00147
Sc2 -0.02754 0.01621 0.00864
Br1 0.00052 0.00040 0.00085
Br2 0.00001 0.00046 0.00055
Br3 0.00066 0.00171 0.00547
Br4 0.00062 -0.00013 -0.00058
Br5 -0.00094 0.00338 -0.00179
Br6 0.00061 0.00049 -0.00101
Br7 0.00025 -0.00062 -0.00082
Br8 -0.00067 -0.00010 -0.00033
Br9 -0.00087 0.00160 -0.00203
Br10 -0.00007 -0.00113 -0.00133
Br11 -0.01750 -0.00247 0.00359
Br12 0.00037 0.00039 -0.00023
Br13 0.06697 -0.02018 -0.00610
Br14 0.00022 -0.00053 -0.00008
Br15 -0.00073 0.00033 0.00109
Br16 -0.00578 0.00294 -0.00296
Br17 -0.01121 -0.00060 -0.00017
Br18 -0.00072 -0.00035 -0.00074
Pb1 -0.00223 -0.00151 -0.00505
Pb2 0.00025 0.00040 0.00119

Br13 moved by 0.00056 0.01499 0.00002
Li1 0.00007 0.00007 0.00025
Li2 0.00196 0.00627 -0.00085
Al1 0.00095 -0.00045 0.00124
Al2 -0.00020 -0.00032 0.00018
Sc1 0.00112 0.00037 0.00198
Sc2 -0.01954 0.01878 0.00657
Br1 -0.00077 0.00092 -0.00199
Br2 -0.00004 0.00048 0.00070
Br3 -0.00046 -0.00039 0.00354
Br4 0.00038 0.00103 -0.00248
Br5 -0.00525 0.01031 -0.00293
Br6 0.00036 0.00055 -0.00127
Br7 -0.00015 0.00062 -0.00029
Br8 -0.00054 -0.00020 -0.00051
Br9 -0.00042 -0.00041 -0.00044
Br10 0.00038 -0.00025 -0.00010
Br11 0.00091 -0.00131 -0.00152
Br12 0.00043 0.00036 -0.00016
Br13 0.01734 -0.04575 -0.01324
Br14 0.00030 -0.00056 0.00001
Br15 -0.00070 0.00031 0.00115
Br16 -0.00057 0.00106 -0.00053
Br17 0.00194 0.00295 0.00288
Br18 -0.00063 -0.00036 -0.00066
Pb1 0.00297 0.00577 0.00750
Pb2 0.00016 0.00016 0.00100

Br13 moved by -0.00056 -0.01499 -0.00002
Li1 0.00009 0.00027 -0.00008
Li2 -0.00149 -0.00570 0.00098
Al1 -0.00060 -0.00032 -0.00032
Al2 -0.00033 -0.00026 -0.00036
Sc1 -0.00060 0.00013 -0.00285
Sc2 0.01914 -0.01825 -0.00674
Br1 0.00125 -0.00031 0.00269
Br2 0.00017 0.00041 0.00130
Br3 0.00052 -0.00023 -0.00485
Br4 0.00040 -0.00059 0.00093
Br5 0.00335 -0.01202 0.00257
Br6 0.00022 0.00049 -0.00025
Br7 0.00010 0.00090 0.00045
Br8 0.00060 -0.00120 -0.00021
Br9 -0.00009 -0.00055 -0.00014
Br10 -0.00058 -0.00194 -0.00089
Br11 -0.00097 0.00243 0.00265
Br12 0.00053 0.00026 0.00004
Br13 -0.01702 0.04576 0.01407
Br14 0.00038 -0.00047 0.00029
Br15 -0.00073 0.00027 0.00129
Br16 0.00097 0.00142 0.00144
Br17 -0.00179 -0.00367 -0.00280
Br18 -0.00059 -0.00053 -0.00038
Pb1 -0.00313 -0.00681 -0.00919
Pb2 0.00022 0.00048 0.00038

Br13 moved by 0.00247 0.00152 0.01472
Li1 0.00012 0.00047 -0.00140
Li2 0.00158 0.00265 0.00180
Al1 0.00284 -0.00067 -0.00004
Al2 -0.00030 -0.00024 -0.00305
Sc1 -0.00071 0.00147 -0.00078
Sc2 -0.01317 0.00808 0.01664
Br1 0.00015 -0.00038 0.00151
Br2 0.00042 0.00067 0.00207
Br3 -0.00401 0.00258 0.00189
Br4 0.00049 -0.00335 0.00316
Br5 0.00004 -0.00208 -0.00206
Br6 -0.00048 0.00062 0.00041
Br7 -0.00045 0.00307 0.00216
Br8 0.00004 -0.00088 0.00015
Br9 0.00052 -0.00356 0.00251
Br10 0.00031 0.00008 0.00136
Br11 0.00210 -0.00011 -0.00152
Br12 0.00078 -0.00008 0.00074
Br13 -0.00371 -0.01486 -0.05579
Br14 0.00059 -0.00012 0.00119
Br15 -0.00122 0.00043 0.00235
Br16 0.00318 -0.00123 0.00079
Br17 0.00247 0.00217 -0.00121
Br18 -0.00048 -0.00123 0.00077
Pb1 0.00755 0.00494 0.02822
Pb2 0.00135 0.00155 -0.00188

Br13 moved by -0.00247 -0.00152 -0.01472
Li1 0.00004 -0.00013 0.00156
Li2 -0.00132 -0.00245 -0.00151
Al1 -0.00241 -0.00011 0.00100
Al2 -0.00024 -0.00034 0.00285
Sc1 0.00123 -0.00100 -0.00019
Sc2 0.01341 -0.00759 -0.01713
Br1 0.00031 0.00098 -0.00085
Br2 -0.00029 0.00022 -0.00005
Br3 0.00399 -0.00310 -0.00314
Br4 0.00029 0.00389 -0.00479
Br5 -0.00173 0.00005 0.00179
Br6 0.00105 0.00042 -0.00193
Br7 0.00039 -0.00149 -0.00197
Br8 0.00001 -0.00051 -0.00084
Br9 -0.00100 0.00251 -0.00303
Br10 -0.00055 -0.00232 -0.00240
Br11 -0.00211 0.00119 0.00259
Br12 0.00017 0.00070 -0.00086
Br13 0.00264 0.01517 0.05491
Br14 0.00009 -0.00090 -0.00088
Br15 -0.00022 0.00015 0.00009
Br16 -0.00285 0.00376 0.00009
Br17 -0.00236 -0.00295 0.00123
Br18 -0.00073 0.00034 -0.00181
Pb1 -0.00682 -0.00559 -0.02796
Pb2 -0.00099 -0.00093 0.00322

Br14 moved by 0.01500 0.00000 -0.00001
Li1 -0.00289 -0.00103 -0.00143
Li2 0.00020 0.00017 0.00004
Al1 -0.00001 0.00027 -0.00011
Al2 0.02104 -0.03381 0.00316
Sc1 0.00024 0.00057 -0.00081
Sc2 0.00017 0.00039 -0.00055
Br1 0.00032 0.00020 0.00053
Br2 0.00265 0.00054 0.00211
Br3 0.00011 -0.00031 -0.00061
Br4 0.00037 -0.00010 -0.00119
Br5 -0.00080 -0.00104 0.00002
Br6 0.00607 -0.00162 0.00099
Br7 0.00061 0.00142 0.00214
Br8 -0.00001 -0.00096 -0.00031
Br9 0.00008 -0.00067 0.00002
Br10 -0.00023 -0.00104 -0.00021
Br11 -0.00015 0.00047 0.00069
Br12 -0.00030 0.00731 -0.00055
Br13 0.00003 0.00023 0.00060
Br14 -0.03308 0.03875 -0.00668
Br15 0.00338 -0.00628 -0.00314
Br16 0.00022 0.00119 0.00067
Br17 -0.00008 -0.00041 0.00025
Br18 0.00007 -0.00627 0.00268
Pb1 -0.00030 -0.00047 -0.00147
Pb2 0.00229 0.00249 0.00319

Br14 moved by -0.01500 0.00000 0.00001
Li1 0.00295 0.00132 0.00156
Li2 0.00004 0.00002 0.00029
Al1 0.00040 -0.00104 0.00105
Al2 -0.02189 0.03273 -0.00333
Sc1 0.00027 -0.00012 -0.00009
Sc2 0.00007 0.00012 0.00025
Br1 0.00015 0.00043 0.00011
Br2 -0.00251 0.00038 -0.00001
Br3 -0.00003 -0.00029 -0.00072
Br4 0.00042 0.00054 -0.00036
Br5 -0.00093 -0.00091 -0.00034
Br6 -0.00557 0.00274 -0.00263
Br7 -0.00066 0.00011 -0.00199
Br8 0.00004 -0.00042 -0.00040
Br9 -0.00058 -0.00031 -0.00059
Br10 0.00004 -0.00113 -0.00076
Br11 0.00010 0.00060 0.00042
Br12 0.00131 -0.00665 0.00044
Br13 -0.00020 0.00031 0.00013
Br14 0.03422 -0.03927 0.00710
Br15 -0.00482 0.00679 0.00553
Br16 0.00018 0.00131 0.00021
Br17 0.00012 -0.00036 -0.00020
Br18 -0.00130 0.00535 -0.00369
Pb1 0.00014 -0.00042 -0.00014
Pb2 -0.00195 -0.00186 -0.00183

Br14 moved by 0.00056 0.01499 0.00002
Li1 0.00086 0.00421 0.00048
Li2 0.00016 0.00041 -0.00024
Al1 -0.00003 0.00087 0.00179
Al2 -0.03055 0.10177 -0.00187
Sc1 -0.00071 0.00110 -0.00109
Sc2 0.00001 0.00039 -0.00132
Br1 0.00039 0.00007 0.00045
Br2 -0.00015 0.00098 0.00202
Br3 0.00010 -0.00017 0.00007
Br4 0.00082 0.00042 -0.00099
Br5 -0.00075 -0.00121 0.00037
Br6 -0.00135 0.00084 -0.00273
Br7 0.00066 0.00020 0.00211
Br8 0.00226 -0.00098 0.00293
Br9 -0.00019 0.00010 -0.00103
Br10 -0.00216 -0.00021 0.00025
Br11 -0.00019 0.00065 0.00084
Br12 0.00457 0.01978 -0.00153
Br13 -0.00006 0.00022 0.00078
Br14 0.03666 -0.13647 0.00176
Br15 -0.00735 0.00563 0.00487
Br16 0.00020 0.00096 0.00086
Br17 -0.00003 -0.00052 0.00043
Br18 -0.00348 0.00733 -0.00674
Pb1 0.00032 -0.00075 -0.00197
Pb2 -0.00001 -0.00564 -0.00047

Br14 moved by -0.00056 -0.01499 -0.00002
Li1 -0.00082 -0.00396 -0.00038
Li2 0.00008 -0.00021 0.00057
Al1 0.00041 -0.00161 -0.00089
Al2 0.03305 -0.10963 0.00211
Sc1 0.00119 -0.00059 0.00021
Sc2 0.00022 0.00012 0.00098
Br1 0.00008 0.00055 0.00020
Br2 0.00029 -0.00011 -0.00003
Br3 -0.00003 -0.00043 -0.00139
Br4 -0.00003 0.00000 -0.00057
Br5 -0.00098 -0.00075 -0.00068
Br6 0.00193 0.00016 0.00122
Br7 -0.00070 0.00134 -0.00192
Br8 -0.00216 -0.00041 -0.00355
Br9 -0.00031 -0.00109 0.00046
Br10 0.00192 -0.00196 -0.00120
Br11 0.00013 0.00042 0.00028
Br12 -0.00376 -0.01946 0.00142
Br13 -0.00011 0.00032 -0.00004
Br14 -0.03887 0.14308 -0.00182
Br15 0.00599 -0.00507 -0.00247
Br16 0.00021 0.00154 0.00004
Br17 0.00006 -0.00025 -0.00037
Br18 0.00231 -0.00820 0.00570
Pb1 -0.00047 -0.00015 0.00033
Pb2 0.00038 0.00634 0.00181

Br14 moved by 0.00247 0.00152 0.01472
Li1 -0.00156 0.00000 0.00084
Li2 -0.00002 0.00041 -0.00086
Al1 -0.00008 0.00126 -0.00077
Al2 0.00430 -0.00255 0.01225
Sc1 0.00067 0.00087 -0.00155
Sc2 0.00011 0.00074 -0.00257
Br1 0.00047 -0.00010 0.00095
Br2 0.00074 0.00085 0.00217
Br3 0.00028 -0.00017 0.00041
Br4 -0.00001 0.00070 0.00265
Br5 -0.00090 -0.00126 0.00100
Br6 0.00242 -0.00096 0.00098
Br7 0.00181 0.00222 0.00518
Br8 0.00130 -0.00116 0.00187
Br9 -0.00015 -0.00136 0.00070
Br10 -0.00141 -0.00089 0.00025
Br11 -0.00046 0.00049 0.00113
Br12 0.00052 0.00500 -0.00361
Br13 0.00017 0.00011 0.00146
Br14 -0.00793 -0.00679 -0.02878
Br15 -0.00533 0.00497 0.00172
Br16 0.00026 0.00090 0.00136
Br17 -0.00024 -0.00060 0.00089
Br18 0.00198 -0.00497 -0.00028
Pb1 -0.00002 -0.00063 -0.00353
Pb2 0.00308 0.00288 0.00617

Br14 moved by -0.00247 -0.00152 -0.01472
Li1 0.00168 0.00033 -0.00070
Li2 0.00025 -0.00022 0.00119
Al1 0.00045 -0.00204 0.00166
Al2 -0.00505 0.00254 -0.01251
Sc1 -0.00015 -0.00041 0.00068
Sc2 0.00012 -0.00023 0.00225
Br1 0.00000 0.00073 -0.00030
Br2 -0.00059 0.00006 -0.00014
Br3 -0.00021 -0.00043 -0.00174
Br4 0.00078 -0.00026 -0.00406
Br5 -0.00083 -0.00069 -0.00131
Br6 -0.00189 0.00202 -0.00250
Br7 -0.00192 -0.00076 -0.00518
Br8 -0.00124 -0.00023 -0.00254
Br9 -0.00035 0.00039 -0.00128
Br10 0.00119 -0.00128 -0.00120
Br11 0.00041 0.00058 -0.00002
Br12 0.00046 -0.00427 0.00351
Br13 -0.00034 0.00043 -0.00072
Br14 0.00881 0.00490 0.02891
Br15 0.00391 -0.00439 0.00075
Br16 0.00014 0.00160 -0.00048
Br17 0.00028 -0.00017 -0.00084
Br18 -0.00316 0.00408 -0.00078
Pb1 -0.00014 -0.00025 0.00191
Pb2 -0.00261 -0.00203 -0.00455

Br15 moved by 0.01500 0.00000 -0.00001
Li1 0.00543 0.00551 0.00145
Li2 0.00012 -0.00004 0.00071
Al1 -0.00103 -0.00052 0.00181
Al2 0.04955 -0.01339 -0.05428
Sc1 0.00009 -0.00026 0.00071
Sc2 0.00042 0.00015 0.00177
Br1 0.00040 0.00037 0.00010
Br2 -0.00003 0.00051 0.00073
Br3 -0.00009 -0.00049 -0.00202
Br4 0.00058 0.00031 -0.00121
Br5 -0.00090 -0.00073 -0.00086
Br6 0.00201 0.00179 -0.00132
Br7 0.00371 0.00086 -0.00062
Br8 -0.00028 -0.00055 -0.00103
Br9 0.00050 0.00012 -0.00019
Br10 0.00021 -0.00082 -0.00091
Br11 0.00012 0.00047 0.00025
Br12 0.01508 0.00239 -0.00474
Br13 -0.00007 0.00028 -0.00015
Br14 0.00445 -0.00730 -0.00451
Br15 -0.07875 0.01077 0.06342
Br16 0.00011 0.00144 -0.00030
Br17 0.00006 -0.00028 -0.00039
Br18 -0.00191 -0.00063 -0.00127
Pb1 -0.00066 -0.00036 0.00029
Pb2 0.00085 0.00039 0.00256

Br15 moved by -0.01500 0.00000 0.00001
Li1 -0.00465 -0.00475 -0.00111
Li2 0.00011 0.00023 -0.00037
Al1 0.00140 -0.00027 -0.00089
Al2 -0.05144 0.01346 0.05693
Sc1 0.00042 0.00073 -0.00160
Sc2 -0.00019 0.00036 -0.00207
Br1 0.00007 0.00026 0.00054
Br2 0.00015 0.00038 0.00127
Br3 0.00016 -0.00012 0.00069
Br4 0.00021 0.00014 -0.00032
Br5 -0.00084 -0.00122 0.00055
Br6 -0.00145 -0.00075 -0.00018
Br7 -0.00375 0.00075 0.00071
Br8 0.00032 -0.00083 0.00033
Br9 -0.00100 -0.00111 -0.00038
Br10 -0.00041 -0.00135 -0.00006
Br11 -0.00018 0.00060 0.00086
Br12 -0.01421 -0.00185 0.00482
Br13 -0.00010 0.00025 0.00088
Br14 -0.00375 0.00634 0.00486
Br15 0.07811 -0.01130 -0.06407
Br16 0.00029 0.00106 0.00118
Br17 -0.00002 -0.00049 0.00044
Br18 0.00074 -0.00024 0.00013
Pb1 0.00049 -0.00053 -0.00189
Pb2 -0.00049 0.00023 -0.00121

Br15 moved by 0.00056 0.01499 0.00002
Li1 0.00669 0.00582 0.00365
Li2 0.00010 0.00015 0.00002
Al1 -0.00081 0.00073 0.00204
Al2 -0.01277 0.01317 0.01968
Sc1 0.00012 0.00025 -0.00103
Sc2 -0.00002 0.00025 -0.00075
Br1 0.00040 0.00019 0.00010
Br2 -0.00005 0.00049 0.00139
Br3 0.00004 -0.00026 -0.00038
Br4 0.00043 0.00026 -0.00060
Br5 -0.00086 -0.00104 0.00008
Br6 0.00155 0.00841 -0.00206
Br7 -0.00046 0.00062 -0.00035
Br8 0.00011 -0.00075 -0.00004
Br9 0.00067 -0.00013 -0.00053
Br10 -0.00022 -0.00094 -0.00039
Br11 -0.00005 0.00060 0.00063
Br12 0.00471 -0.00053 -0.00265
Br13 -0.00012 0.00029 0.00049
Br14 -0.00609 0.00486 0.00530
Br15 0.00720 -0.02854 -0.02248
Br16 0.00020 0.00115 0.00062
Br17 0.00005 -0.00042 0.00011
Br18 -0.00098 -0.00299 -0.00204
Pb1 0.00007 -0.00066 -0.00101
Pb2 0.00009 -0.00101 0.00025

Br15 moved by -0.00056 -0.01499 -0.00002
Li1 -0.00628 -0.00545 -0.00343
Li2 0.00013 0.00005 0.00032
Al1 0.00121 -0.00148 -0.00112
Al2 0.01250 -0.01419 -0.02024
Sc1 0.00040 0.00021 0.00015
Sc2 0.00026 0.00025 0.00046
Br1 0.00006 0.00043 0.00054
Br2 0.00017 0.00040 0.00061
Br3 0.00004 -0.00035 -0.00097
Br4 0.00036 0.00018 -0.00093
Br5 -0.00088 -0.00091 -0.00040
Br6 -0.00084 -0.00736 0.00053
Br7 0.00041 0.00091 0.00052
Br8 -0.00007 -0.00063 -0.00067
Br9 -0.00118 -0.00087 -0.00003
Br10 0.00002 -0.00123 -0.00057
Br11 -0.00001 0.00047 0.00048
Br12 -0.00375 0.00118 0.00253
Br13 -0.00005 0.00025 0.00023
Br14 0.00667 -0.00581 -0.00493
Br15 -0.00920 0.02942 0.02528
Br16 0.00020 0.00135 0.00026
Br17 -0.00002 -0.00035 -0.00006
Br18 -0.00021 0.00213 0.00092
Pb1 -0.00024 -0.00023 -0.00059
Pb2 0.00029 0.00163 0.00112

Br15 moved by 0.00247 0.00152 0.01472
Li1 0.00813 0.00538 0.00635
Li2 0.00018 0.00033 -0.00084
Al1 -0.00028 0.00108 0.00039
Al2 -0.05229 0.01917 0.08075
Sc1 0.00030 0.00073 -0.00250
Sc2 -0.00024 0.00063 -0.00336
Br1 0.00061 -0.00019 0.00084
Br2 0.00022 0.00040 0.00137
Br3 0.00031 -0.00026 0.00299
Br4 -0.00011 -0.00007 0.00002
Br5 -0.00078 -0.00132 0.00105
Br6 0.00000 0.00128 -0.00234
Br7 -0.00044 -0.00082 0.00140
Br8 0.00015 -0.00116 0.00038
Br9 0.00036 -0.00049 -0.00012
Br10 -0.00034 -0.00137 -0.00013
Br11 -0.00039 0.00048 0.00112
Br12 -0.00033 0.00016 -0.00092
Br13 0.00004 0.00020 0.00141
Br14 -0.00390 0.00268 0.00070
Br15 0.05149 -0.02691 -0.10165
Br16 0.00042 0.00098 0.00183
Br17 -0.00021 -0.00059 0.00084
Br18 -0.00467 -0.00265 0.01392
Pb1 0.00029 -0.00032 -0.00339
Pb2 0.00148 0.00264 -0.00010

Br15 moved by -0.00247 -0.00152 -0.01472
Li1 -0.00779 -0.00491 -0.00628
Li2 0.00006 -0.00014 0.00118
Al1 0.00069 -0.00186 0.00048
Al2 0.04864 -0.01893 -0.07837
Sc1 0.00022 -0.00027 0.00164
Sc2 0.00048 -0.00012 0.00307
Br1 -0.00014 0.00082 -0.00019
Br2 -0.00009 0.00049 0.00062
Br3 -0.00024 -0.00033 -0.00446
Br4 0.00090 0.00052 -0.00156
Br5 -0.00095 -0.00062 -0.00138
Br6 0.00054 -0.00027 0.00087
Br7 0.00038 0.00239 -0.00123
Br8 -0.00011 -0.00022 -0.00109
Br9 -0.00088 -0.00052 -0.00044
Br10 0.00014 -0.00080 -0.00084
Br11 0.00034 0.00059 -0.00002
Br12 0.00133 0.00046 0.00076
Br13 -0.00021 0.00034 -0.00069
Br14 0.00457 -0.00373 -0.00044
Br15 -0.04991 0.02661 0.10142
Br16 -0.00002 0.00153 -0.00096
Br17 0.00024 -0.00018 -0.00079
Br18 0.00337 0.00173 -0.01458
Pb1 -0.00047 -0.00057 0.00180
Pb2 -0.00109 -0.00200 0.00151

Br16 moved by 0.01500 0.00000 -0.00001
Li1 0.00007 0.00020 0.00003
Li2 -0.00019 -0.00022 -0.00013
Al1 0.00011 -0.00029 0.00045
Al2 -0.00049 -0.00007 -0.00047
Sc1 0.01160 0.01453 -0.00336
Sc2 0.00983 0.00363 0.01170
Br1 0.00045 0.00037 0.00031
Br2 -0.00044 -0.00012 0.00075
Br3 0.00150 -0.00008 0.00155
Br4 0.01178 0.00146 -0.00320
Br5 0.00384 0.00517 0.00382
Br6 0.00027 0.00050 -0.00068
Br7 0.00004 0.00082 0.00001
Br8 0.00009 -0.00501 0.00111
Br9 -0.00018 -0.00061 -0.00021
Br10 0.00313 0.00017 -0.00191
Br11 -0.00071 0.00076 -0.00111
Br12 0.00059 0.00034 -0.00001
Br13 0.00589 -0.00074 0.00261
Br14 0.00036 -0.00052 0.00020
Br15 -0.00081 0.00030 0.00146
Br16 -0.04438 -0.01702 -0.00724
Br17 0.00018 -0.00189 -0.00517
Br18 -0.00003 -0.00017 0.00023
Pb1 -0.00132 -0.00104 -0.00067
Pb2 -0.00118 -0.00050 -0.00005

Br16 moved by -0.01500 0.00000 0.00001
Li1 0.00009 0.00014 0.00014
Li2 0.00010 0.00060 0.00059
Al1 0.00028 -0.00048 0.00048
Al2 -0.00003 -0.00052 0.00029
Sc1 -0.01108 -0.01359 0.00226
Sc2 -0.00966 -0.00312 -0.01167
Br1 0.00002 0.00026 0.00034
Br2 0.00056 0.00100 0.00128
Br3 -0.00143 -0.00053 -0.00292
Br4 -0.01093 -0.00087 0.00149
Br5 -0.00556 -0.00702 -0.00407
Br6 0.00030 0.00053 -0.00084
Br7 -0.00009 0.00071 0.00015
Br8 -0.00002 0.00362 -0.00181
Br9 -0.00031 -0.00037 -0.00035
Br10 -0.00332 -0.00239 0.00095
Br11 0.00067 0.00033 0.00219
Br12 0.00036 0.00028 -0.00011
Br13 -0.00601 0.00124 -0.00175
Br14 0.00032 -0.00050 0.00010
Br15 -0.00063 0.00029 0.00098
Br16 0.04495 0.01872 0.00790
Br17 -0.00012 0.00113 0.00522
Br18 -0.00119 -0.00072 -0.00128
Pb1 0.00115 0.00014 -0.00096
Pb2 0.00157 0.00110 0.00141

Br16 moved by 0.00056 0.01499 0.00002
Li1 0.00014 0.00013 0.00059
Li2 -0.00445 0.00512 0.00108
Al1 -0.00028 -0.00054 0.00138
Al2 -0.00063 0.00007 0.00063
Sc1 0.01510 0.03313 -0.01048
Sc2 0.00656 0.00855 0.01073
Br1 0.00026 0.00041 -0.00004
Br2 -0.00037 0.00079 -0.00248
Br3 -0.00018 -0.00033 -0.00174
Br4 0.00281 -0.00105 -0.00143
Br5 0.00559 0.00302 0.00606
Br6 0.00056 0.00054 -0.00129
Br7 0.00000 0.00062 -0.00030
Br8 -0.00455 0.01063 -0.00204
Br9 -0.00011 -0.00018 -0.00080
Br10 0.00123 0.00682 -0.00054
Br11 0.00089 0.00382 -0.00691
Br12 0.00054 0.00050 -0.00034
Br13 -0.00151 0.00013 -0.00180
Br14 0.00028 -0.00080 -0.00017
Br15 -0.00053 0.00018 0.00092
Br16 -0.01989 -0.07227 0.00254
Br17 -0.00092 -0.00073 0.00343
Br18 -0.00022 -0.00023 -0.00023
Pb1 -0.00090 0.00067 0.00087
Pb2 0.00060 0.00098 0.00238

Br16 moved by -0.00056 -0.01499 -0.00002
Li1 0.00002 0.00021 -0.00041
Li2 0.00452 -0.00491 -0.00072
Al1 0.00066 -0.00023 -0.00043
Al2 0.00010 -0.00066 -0.00079
Sc1 -0.01334 -0.03069 0.00857
Sc2 -0.00632 -0.00819 -0.01112
Br1 0.00021 0.00022 0.00067
Br2 0.00050 0.00010 0.00445
Br3 0.00022 -0.00028 0.00034
Br4 -0.00201 0.00145 -0.00007
Br5 -0.00719 -0.00490 -0.00626
Br6 0.00002 0.00050 -0.00024
Br7 -0.00005 0.00091 0.00046
Br8 0.00446 -0.01177 0.00131
Br9 -0.00039 -0.00080 0.00023
Br10 -0.00135 -0.00899 -0.00047
Br11 -0.00096 -0.00278 0.00817
Br12 0.00041 0.00012 0.00022
Br13 0.00132 0.00043 0.00254
Br14 0.00040 -0.00022 0.00046
Br15 -0.00090 0.00040 0.00151
Br16 0.01918 0.07270 -0.00068
Br17 0.00096 -0.00006 -0.00341
Br18 -0.00100 -0.00066 -0.00083
Pb1 0.00075 -0.00159 -0.00247
Pb2 -0.00024 -0.00032 -0.00100

Br16 moved by 0.00247 0.00152 0.01472
Li1 0.00002 0.00037 -0.00150
Li2 -0.00281 0.00126 0.00616
Al1 0.00078 -0.00044 -0.00280
Al2 -0.00021 -0.00008 -0.00342
Sc1 0.00389 0.00521 0.00876
Sc2 0.01184 0.00358 0.03432
Br1 0.00039 -0.00003 0.00153
Br2 -0.00010 -0.00358 0.00665
Br3 0.00278 0.00077 0.00595
Br4 -0.00045 -0.00208 -0.00007
Br5 0.00426 0.00625 -0.00214
Br6 -0.00039 0.00050 0.00083
Br7 -0.00016 0.00108 0.00148
Br8 0.00109 -0.00295 -0.00210
Br9 -0.00024 -0.00091 0.00069
Br10 -0.00207 -0.00232 0.00046
Br11 -0.00124 -0.00495 0.00587
Br12 0.00084 -0.00003 0.00076
Br13 0.00405 -0.00101 0.00039
Br14 0.00056 -0.00014 0.00097
Br15 -0.00144 0.00048 0.00273
Br16 -0.01702 -0.00707 -0.07287
Br17 -0.00443 0.00374 0.00746
Br18 0.00034 -0.00071 0.00257
Pb1 -0.00002 0.00106 -0.00210
Pb2 -0.00026 0.00200 -0.00057

Br16 moved by -0.00247 -0.00152 -0.01472
Li1 0.00014 -0.00003 0.00166
Li2 0.00296 -0.00105 -0.00582
Al1 -0.00039 -0.00033 0.00371
Al2 -0.00031 -0.00051 0.00320
Sc1 -0.00339 -0.00484 -0.00961
Sc2 -0.01041 -0.00289 -0.03186
Br1 0.00008 0.00067 -0.00089
Br2 0.00025 0.00460 -0.00478
Br3 -0.00266 -0.00136 -0.00716
Br4 0.00118 0.00254 -0.00144
Br5 -0.00592 -0.00810 0.00181
Br6 0.00096 0.00054 -0.00234
Br7 0.00011 0.00046 -0.00130
Br8 -0.00101 0.00147 0.00144
Br9 -0.00026 -0.00008 -0.00125
Br10 0.00185 0.00009 -0.00142
Br11 0.00116 0.00590 -0.00465
Br12 0.00011 0.00064 -0.00087
Br13 -0.00415 0.00152 0.00031
Br14 0.00012 -0.00087 -0.00066
Br15 0.00000 0.00010 -0.00028
Br16 0.01630 0.00944 0.07077
Br17 0.00436 -0.00440 -0.00725
Br18 -0.00159 -0.00022 -0.00369
Pb1 -0.00016 -0.00193 0.00051
Pb2 0.00066 -0.00137 0.00188

Br17 moved by 0.01500 0.00000 -0.00001
Li1 0.00003 0.00004 0.00046
Li2 0.00230 0.00100 0.00275
Al1 0.00057 -0.00112 0.00254
Al2 -0.00006 -0.00042 0.00061
Sc1 0.00061 -0.00091 0.00052
Sc2 0.02272 -0.01573 -0.00733
Br1 0.00303 0.00261 -0.00232
Br2 0.00002 0.00050 0.00059
Br3 0.01179 -0.00406 0.00689
Br4 0.00066 0.00024 -0.00098
Br5 0.01035 0.00099 -0.00324
Br6 0.00043 0.00065 -0.00133
Br7 0.00014 0.00125 -0.00048
Br8 -0.00020 -0.00070 -0.00011
Br9 -0.00099 0.00031 -0.00139
Br10 0.00004 -0.00090 -0.00073
Br11 -0.00162 -0.00321 0.00173
Br12 0.00035 0.00041 -0.00028
Br13 0.01113 0.00167 0.00078
Br14 0.00024 -0.00055 -0.00010
Br15 -0.00068 0.00033 0.00098
Br16 0.00032 0.00031 -0.00397
Br17 -0.06169 0.01669 0.00807
Br18 -0.00072 -0.00029 -0.00082
Pb1 0.00124 0.00073 -0.00411
Pb2 0.00000 0.00018 0.00126

Br17 moved by -0.01500 0.00000 0.00001
Li1 0.00013 0.00030 -0.00029
Li2 -0.00213 -0.00085 -0.00264
Al1 -0.00018 0.00036 -0.00160
Al2 -0.00047 -0.00016 -0.00080
Sc1 -0.00007 0.00138 -0.00139
Sc2 -0.02079 0.01485 0.00641
Br1 -0.00257 -0.00192 0.00299
Br2 0.00010 0.00039 0.00142
Br3 -0.01150 0.00332 -0.00804
Br4 0.00013 0.00020 -0.00056
Br5 -0.01199 -0.00287 0.00273
Br6 0.00015 0.00039 -0.00019
Br7 -0.00018 0.00029 0.00062
Br8 0.00024 -0.00069 -0.00057
Br9 0.00049 -0.00130 0.00084
Br10 -0.00024 -0.00127 -0.00024
Br11 0.00152 0.00427 -0.00062
Br12 0.00061 0.00022 0.00017
Br13 -0.01125 -0.00122 -0.00009
Br14 0.00044 -0.00047 0.00040
Br15 -0.00076 0.00026 0.00146
Br16 0.00003 0.00219 0.00485
Br17 0.05994 -0.01576 -0.00731
Br18 -0.00050 -0.00060 -0.00022
Pb1 -0.00151 -0.00179 0.00259
Pb2 0.00037 0.00045 0.00010

Br17 moved by 0.00056 0.01499 0.00002
Li1 0.00025 0.00006 0.00016
Li2 0.00271 0.00364 0.00598
Al1 0.00075 -0.00204 0.00141
Al2 -0.00035 -0.00023 0.00041
Sc1 0.00012 0.00191 0.00119
Sc2 -0.02139 0.02451 0.00511
Br1 0.00080 0.00629 -0.00035
Br2 0.00010 0.00020 0.00066
Br3 -0.00149 -0.00162 -0.00162
Br4 0.00042 -0.00016 -0.00100
Br5 0.00062 -0.00214 -0.00272
Br6 0.00036 0.00071 -0.00117
Br7 -0.00039 0.00111 0.00057
Br8 0.00025 -0.00009 -0.00391
Br9 -0.00090 0.00072 -0.00170
Br10 -0.00001 -0.00091 -0.00059
Br11 -0.00097 0.00916 -0.00021
Br12 0.00042 0.00038 -0.00020
Br13 0.00056 0.00360 0.00259
Br14 0.00031 -0.00065 -0.00006
Br15 -0.00061 0.00026 0.00099
Br16 -0.00132 0.00094 0.00473
Br17 0.01379 -0.06472 -0.00147
Br18 -0.00069 -0.00035 -0.00085
Pb1 0.00587 0.01874 -0.00978
Pb2 0.00078 0.00068 0.00186

Br17 moved by -0.00056 -0.01499 -0.00002
Li1 -0.00009 0.00028 0.00000
Li2 -0.00250 -0.00336 -0.00567
Al1 -0.00038 0.00129 -0.00053
Al2 -0.00018 -0.00035 -0.00061
Sc1 0.00040 -0.00142 -0.00209
Sc2 0.02255 -0.02428 -0.00564
Br1 -0.00038 -0.00567 0.00104
Br2 0.00003 0.00069 0.00135
Br3 0.00154 0.00106 0.00025
Br4 0.00036 0.00060 -0.00053
Br5 -0.00234 0.00016 0.00240
Br6 0.00021 0.00033 -0.00034
Br7 0.00035 0.00041 -0.00041
Br8 -0.00021 -0.00130 0.00316
Br9 0.00041 -0.00170 0.00115
Br10 -0.00019 -0.00127 -0.00037
Br11 0.00103 -0.00817 0.00132
Br12 0.00054 0.00024 0.00008
Br13 -0.00080 -0.00312 -0.00189
Br14 0.00037 -0.00038 0.00036
Br15 -0.00083 0.00033 0.00146
Br16 0.00170 0.00157 -0.00383
Br17 -0.01411 0.06521 0.00117
Br18 -0.00053 -0.00054 -0.00018
Pb1 -0.00656 -0.02060 0.00887
Pb2 -0.00039 -0.00004 -0.00050

Br17 moved by 0.00247 0.00152 0.01472
Li1 0.00019 0.00035 -0.00111
Li2 0.00434 0.00293 0.01122
Al1 0.00019 -0.00078 -0.00180
Al2 -0.00033 -0.00025 -0.00224
Sc1 0.00141 0.00194 -0.00144
Sc2 -0.00501 0.00343 0.01174
Br1 -0.00217 -0.00248 0.00252
Br2 0.00018 0.00051 0.00186
Br3 0.00758 -0.00376 -0.00040
Br4 0.00022 -0.00006 -0.00011
Br5 -0.00127 -0.00133 0.00024
Br6 -0.00010 0.00059 0.00017
Br7 -0.00080 0.00054 0.00401
Br8 -0.00010 -0.00212 0.00335
Br9 0.00018 -0.00086 0.00039
Br10 -0.00050 -0.00121 -0.00023
Br11 0.00159 0.00209 -0.00215
Br12 0.00074 -0.00001 0.00057
Br13 0.00196 0.00362 -0.00088
Br14 0.00054 -0.00014 0.00088
Br15 -0.00111 0.00039 0.00203
Br16 -0.00496 0.00455 0.00792
Br17 -0.00057 -0.00578 -0.04222
Br18 -0.00038 -0.00089 0.00045
Pb1 -0.00187 -0.00176 0.00675
Pb2 0.00006 0.00047 -0.00150

Br17 moved by -0.00247 -0.00152 -0.01472
Li1 -0.00002 -0.00001 0.00127
Li2 -0.00462 -0.00293 -0.01178
Al1 0.00018 -0.00001 0.00274
Al2 -0.00020 -0.00033 0.00206
Sc1 -0.00090 -0.00149 0.00052
Sc2 0.00518 -0.00283 -0.01195
Br1 0.00263 0.00313 -0.00187
Br2 -0.00005 0.00039 0.00015
Br3 -0.00737 0.00310 -0.00092
Br4 0.00057 0.00050 -0.00142
Br5 -0.00049 -0.00063 -0.00052
Br6 0.00067 0.00045 -0.00169
Br7 0.00072 0.00099 -0.00369
Br8 0.00015 0.00079 -0.00414
Br9 -0.00068 -0.00012 -0.00097
Br10 0.00030 -0.00097 -0.00073
Br11 -0.00164 -0.00098 0.00324
Br12 0.00022 0.00063 -0.00069
Br13 -0.00221 -0.00308 0.00161
Br14 0.00014 -0.00088 -0.00058
Br15 -0.00033 0.00019 0.00041
Br16 0.00548 -0.00216 -0.00722
Br17 0.00114 0.00521 0.04315
Br18 -0.00083 0.00000 -0.00149
Pb1 0.00166 0.00083 -0.00836
Pb2 0.00032 0.00017 0.00286

Br18 moved by 0.01500 0.00000 -0.00001
Li1 -0.00132 0.00067 0.00050
Li2 0.00050 0.00026 0.00025
Al1 -0.00021 -0.00036 -0.00011
Al2 0.04013 -0.01209 0.05324
Sc1 -0.00187 0.00050 -0.00127
Sc2 -0.00010 0.00038 -0.00095
Br1 0.00034 0.00020 0.00053
Br2 0.00060 0.00258 0.00238
Br3 0.00014 -0.00028 -0.00045
Br4 0.00362 0.00039 -0.00404
Br5 -0.00065 -0.00096 -0.00008
Br6 0.00052 0.00068 -0.00051
Br7 0.00005 0.00074 0.00040
Br8 -0.00023 -0.00168 -0.00026
Br9 -0.00010 -0.00056 0.00007
Br10 0.00171 -0.00135 0.00051
Br11 -0.00014 0.00044 0.00071
Br12 0.00957 0.00252 0.00733
Br13 0.00003 0.00025 0.00048
Br14 0.00104 -0.00343 0.00295
Br15 -0.00206 -0.00004 -0.00260
Br16 0.00079 0.00162 0.00130
Br17 -0.00009 -0.00046 0.00028
Br18 -0.06141 0.00050 -0.06190
Pb1 -0.00014 -0.00025 -0.00145
Pb2 0.00930 0.00971 0.00270

Br18 moved by -0.01500 0.00000 0.00001
Li1 0.00148 -0.00034 -0.00031
Li2 -0.00026 -0.00006 0.00009
Al1 0.00060 -0.00041 0.00103
Al2 -0.04084 0.01194 -0.05519
Sc1 0.00235 -0.00004 0.00036
Sc2 0.00033 0.00013 0.00061
Br1 0.00014 0.00043 0.00011
Br2 -0.00048 -0.00165 -0.00035
Br3 -0.00007 -0.00032 -0.00088
Br4 -0.00284 0.00009 0.00252
Br5 -0.00108 -0.00099 -0.00023
Br6 0.00006 0.00035 -0.00101
Br7 -0.00010 0.00079 -0.00023
Br8 0.00026 0.00031 -0.00045
Br9 -0.00040 -0.00043 -0.00063
Br10 -0.00186 -0.00087 -0.00143
Br11 0.00008 0.00063 0.00041
Br12 -0.00874 -0.00197 -0.00763
Br13 -0.00019 0.00029 0.00025
Br14 -0.00033 0.00242 -0.00266
Br15 0.00059 0.00062 0.00511
Br16 -0.00038 0.00089 -0.00039
Br17 0.00013 -0.00031 -0.00023
Br18 0.06052 -0.00148 0.06258
Pb1 -0.00002 -0.00064 -0.00017
Pb2 -0.00895 -0.00939 -0.00127

Br18 moved by 0.00056 0.01499 0.00002
Li1 -0.00034 0.00061 0.00075
Li2 0.00025 0.00019 0.00100
Al1 0.00027 -0.00041 0.00185
Al2 -0.00481 0.01116 -0.01241
Sc1 -0.00148 0.00164 -0.00109
Sc2 0.00019 0.00017 0.00142
Br1 0.00012 0.00052 -0.00017
Br2 0.00175 0.00820 0.00277
Br3 -0.00009 -0.00038 -0.00135
Br4 0.00258 0.00655 -0.00447
Br5 -0.00080 -0.00090 -0.00049
Br6 0.00011 0.00052 -0.00147
Br7 0.00002 0.00057 -0.00035
Br8 -0.00016 0.00008 -0.00128
Br9 -0.00036 -0.00023 -0.00075
Br10 0.00042 -0.00119 -0.00121
Br11 0.00018 0.00062 0.00023
Br12 0.00331 -0.00135 0.00193
Br13 -0.00018 0.00036 -0.00041
Br14 -0.00548 0.00737 -0.00425
Br15 -0.00097 -0.00228 -0.00078
Br16 0.00049 0.00147 0.00017
Br17 0.00016 -0.00030 -0.00044
Br18 -0.00178 -0.04048 0.01847
Pb1 -0.00007 -0.00067 0.00064
Pb2 0.00668 0.00817 0.00171

Br18 moved by -0.00056 -0.01499 -0.00002
Li1 0.00051 -0.00025 -0.00058
Li2 -0.00002 0.00000 -0.00068
Al1 0.00011 -0.00036 -0.00095
Al2 0.00437 -0.01198 0.01243
Sc1 0.00204 -0.00119 0.00018
Sc2 0.00004 0.00034 -0.00177
Br1 0.00036 0.00011 0.00082
Br2 -0.00149 -0.00714 -0.00074
Br3 0.00016 -0.00022 0.00003
Br4 -0.00191 -0.00619 0.00306
Br5 -0.00093 -0.00105 0.00019
Br6 0.00046 0.00052 -0.00005
Br7 -0.00007 0.00096 0.00053
Br8 0.00020 -0.00149 0.00061
Br9 -0.00013 -0.00076 0.00020
Br10 -0.00062 -0.00097 0.00026
Br11 -0.00024 0.00045 0.00088
Br12 -0.00231 0.00200 -0.00201
Br13 0.00001 0.00018 0.00116
Br14 0.00608 -0.00838 0.00445
Br15 -0.00048 0.00284 0.00333
Br16 -0.00010 0.00103 0.00073
Br17 -0.00013 -0.00047 0.00051
Br18 0.00096 0.04046 -0.02007
Pb1 -0.00009 -0.00022 -0.00229
Pb2 -0.00680 -0.00825 -0.00024

Br18 moved by 0.00247 0.00152 0.01472
Li1 0.00101 0.00154 0.00074
Li2 0.00023 0.00050 -0.00102
Al1 -0.00008 0.00008 -0.00149
Al2 0.05140 -0.01854 0.09893
Sc1 0.00074 0.00097 -0.00175
Sc2 -0.00018 0.00083 -0.00377
Br1 0.00050 -0.00016 0.00124
Br2 0.00094 0.00088 0.00010
Br3 0.00035 -0.00007 0.00121
Br4 -0.00178 0.00063 0.00106
Br5 -0.00081 -0.00133 0.00112
Br6 0.00024 0.00033 -0.00018
Br7 -0.00022 0.00064 0.00087
Br8 -0.00052 -0.00340 0.00140
Br9 0.00001 -0.00087 0.00043
Br10 0.00134 -0.00253 0.00047
Br11 -0.00049 0.00038 0.00124
Br12 0.00878 0.00183 0.00371
Br13 0.00015 0.00013 0.00157
Br14 0.00298 -0.00638 0.00054
Br15 -0.00161 -0.00145 0.01472
Br16 0.00109 0.00162 0.00358
Br17 -0.00028 -0.00071 0.00107
Br18 -0.06978 0.01599 -0.12602
Pb1 0.00021 -0.00002 -0.00389
Pb2 0.00576 0.00912 0.00413

Br18 moved by -0.00247 -0.00152 -0.01472
Li1 -0.00085 -0.00120 -0.00060
Li2 0.00001 -0.00030 0.00136
Al1 0.00047 -0.00085 0.00240
Al2 -0.05583 0.01992 -0.10495
Sc1 -0.00025 -0.00047 0.00090
Sc2 0.00040 -0.00032 0.00346
Br1 -0.00003 0.00079 -0.00059
Br2 -0.00083 0.00001 0.00188
Br3 -0.00028 -0.00053 -0.00254
Br4 0.00259 -0.00012 -0.00265
Br5 -0.00092 -0.00062 -0.00145
Br6 0.00033 0.00071 -0.00133
Br7 0.00017 0.00090 -0.00070
Br8 0.00056 0.00193 -0.00203
Br9 -0.00051 -0.00011 -0.00098
Br10 -0.00149 0.00031 -0.00143
Br11 0.00044 0.00069 -0.00013
Br12 -0.00797 -0.00122 -0.00386
Br13 -0.00031 0.00041 -0.00085
Br14 -0.00232 0.00540 -0.00022
Br15 0.00021 0.00207 -0.01264
Br16 -0.00064 0.00093 -0.00259
Br17 0.00031 -0.00006 -0.00102
Br18 0.07248 -0.01896 0.13092
Pb1 -0.00037 -0.00086 0.00227
Pb2 -0.00536 -0.00845 -0.00262

Pb1 moved by 0.01500 0.00000 -0.00001
Li1 -0.00047 0.00009 0.00014
Li2 -0.00211 -0.00187 -0.00076
Al1 -0.01249 -0.00166 -0.00783
Al2 0.00093 -0.00065 -0.00093
Sc1 0.00188 0.00062 -0.00097
Sc2 0.02910 0.01177 0.00809
Br1 0.01159 0.00765 0.00397
Br2 -0.00009 0.00043 0.00120
Br3 0.00809 -0.00984 -0.01289
Br4 0.00028 0.00086 -0.00104
Br5 -0.00213 -0.00043 -0.00053
Br6 0.00162 0.00032 0.00014
Br7 0.00241 0.00122 0.00259
Br8 -0.00002 -0.00068 0.00056
Br9 0.00716 0.00098 0.00195
Br10 -0.00029 -0.00152 -0.00059
Br11 0.00551 -0.01659 -0.00552
Br12 0.00028 0.00016 -0.00004
Br13 0.00208 0.00323 0.00686
Br14 0.00012 -0.00011 0.00021
Br15 -0.00129 0.00046 0.00169
Br16 -0.00104 0.00047 0.00081
Br17 0.00146 0.00588 -0.00273
Br18 -0.00067 -0.00044 -0.00021
Pb1 -0.05150 -0.00047 0.00563
Pb2 -0.00042 0.00010 0.00019

Pb1 moved by -0.01500 0.00000 0.00001
Li1 0.00065 0.00025 0.00002
Li2 0.00235 0.00206 0.00111
Al1 0.01295 0.00088 0.00876
Al2 -0.00148 0.00007 0.00074
Sc1 -0.00136 -0.00015 0.00006
Sc2 -0.02891 -0.01119 -0.00876
Br1 -0.01129 -0.00734 -0.00329
Br2 0.00022 0.00046 0.00081
Br3 -0.00929 0.00980 0.01181
Br4 0.00050 -0.00041 -0.00049
Br5 0.00041 -0.00152 0.00023
Br6 -0.00106 0.00072 -0.00166
Br7 -0.00251 0.00039 -0.00238
Br8 0.00007 -0.00070 -0.00125
Br9 -0.00755 -0.00207 -0.00236
Br10 0.00009 -0.00066 -0.00038
Br11 -0.00470 0.01719 0.00602
Br12 0.00068 0.00046 -0.00007
Br13 -0.00240 -0.00268 -0.00636
Br14 0.00057 -0.00092 0.00010
Br15 -0.00014 0.00012 0.00075
Br16 0.00143 0.00203 0.00009
Br17 -0.00129 -0.00648 0.00262
Br18 -0.00055 -0.00045 -0.00083
Pb1 0.05182 -0.00043 -0.00642
Pb2 0.00080 0.00053 0.00116

Pb1 moved by 0.00056 0.01499 0.00002
Li1 -0.00100 0.00075 0.00137
Li2 -0.00194 -0.00138 -0.00385
Al1 -0.00573 0.01771 -0.01407
Al2 -0.00059 -0.00016 -0.00050
Sc1 0.00049 0.00013 -0.00262
Sc2 0.00672 -0.01979 -0.01016
Br1 0.01119 0.00992 0.00540
Br2 0.00013 0.00060 0.00185
Br3 -0.00612 0.00596 0.00380
Br4 0.00023 0.00047 -0.00047
Br5 -0.00162 -0.00047 0.00168
Br6 0.00061 -0.00184 0.00194
Br7 0.00369 -0.00470 0.00180
Br8 0.00001 -0.00079 0.00101
Br9 -0.00137 -0.00067 -0.00024
Br10 -0.00028 -0.00115 -0.00006
Br11 -0.00456 0.01668 0.00491
Br12 0.00069 0.00052 0.00004
Br13 0.00106 0.00668 0.00518
Br14 0.00031 -0.00080 -0.00002
Br15 -0.00065 0.00008 0.00136
Br16 -0.00044 0.00238 0.00196
Br17 0.00153 0.01996 -0.00391
Br18 -0.00042 -0.00067 -0.00010
Pb1 -0.00204 -0.04964 0.00445
Pb2 0.00011 0.00019 -0.00072

Pb1 moved by -0.00056 -0.01499 -0.00002
Li1 0.00116 -0.00042 -0.00117
Li2 0.00215 0.00154 0.00416
Al1 0.00618 -0.01851 0.01520
Al2 0.00007 -0.00043 0.00034
Sc1 0.00003 0.00033 0.00174
Sc2 -0.00634 0.02011 0.00984
Br1 -0.01131 -0.01028 -0.00462
Br2 0.00000 0.00029 0.00014
Br3 0.00601 -0.00650 -0.00510
Br4 0.00056 -0.00002 -0.00107
Br5 -0.00011 -0.00146 -0.00199
Br6 -0.00004 0.00288 -0.00349
Br7 -0.00370 0.00633 -0.00157
Br8 0.00003 -0.00059 -0.00171
Br9 0.00090 -0.00044 -0.00022
Br10 0.00008 -0.00103 -0.00091
Br11 0.00475 -0.01566 -0.00397
Br12 0.00026 0.00011 -0.00016
Br13 -0.00130 -0.00605 -0.00446
Br14 0.00037 -0.00023 0.00031
Br15 -0.00079 0.00050 0.00107
Br16 0.00082 0.00014 -0.00107
Br17 -0.00108 -0.01973 0.00338
Br18 -0.00080 -0.00021 -0.00095
Pb1 0.00184 0.04889 -0.00578
Pb2 0.00026 0.00043 0.00211

Pb1 moved by 0.00247 0.00152 0.01472
Li1 -0.00034 -0.00037 0.00399
Li2 -0.00148 -0.00401 0.00339
Al1 -0.01296 -0.00162 -0.00266
Al2 0.00031 -0.00054 0.00675
Sc1 0.00086 -0.00114 0.00549
Sc2 0.00727 -0.01187 -0.01241
Br1 0.00559 0.00335 0.00526
Br2 -0.00043 -0.00013 -0.00227
Br3 0.00400 0.00114 0.01208
Br4 0.00101 0.00155 -0.00325
Br5 -0.00184 0.00081 -0.00173
Br6 0.00278 0.00017 -0.00257
Br7 0.00472 0.00033 0.00397
Br8 -0.00060 -0.00035 -0.00275
Br9 0.00615 -0.00073 0.00509
Br10 0.00091 -0.00121 -0.00211
Br11 -0.01226 0.00927 0.01200
Br12 -0.00038 0.00127 -0.00211
Br13 0.00428 0.00926 0.02745
Br14 -0.00035 -0.00157 -0.00236
Br15 0.00026 0.00006 -0.00144
Br16 0.00007 0.00287 -0.00086
Br17 -0.00287 -0.00640 0.00827
Br18 -0.00123 0.00100 -0.00356
Pb1 -0.00259 -0.00041 -0.06160
Pb2 -0.00085 -0.00076 0.00796

Pb1 moved by -0.00247 -0.00152 -0.01472
Li1 0.00050 0.00071 -0.00380
Li2 0.00174 0.00425 -0.00308
Al1 0.01320 0.00088 0.00346
Al2 -0.00083 -0.00004 -0.00692
Sc1 -0.00034 0.00159 -0.00635
Sc2 -0.00714 0.01244 0.01225
Br1 -0.00503 -0.00267 -0.00453
Br2 0.00056 0.00102 0.00426
Br3 -0.00385 -0.00181 -0.01348
Br4 -0.00022 -0.00111 0.00171
Br5 0.00013 -0.00277 0.00139
Br6 -0.00219 0.00086 0.00106
Br7 -0.00465 0.00134 -0.00356
Br8 0.00063 -0.00103 0.00204
Br9 -0.00641 -0.00047 -0.00532
Br10 -0.00110 -0.00096 0.00114
Br11 0.01249 -0.00832 -0.01092
Br12 0.00133 -0.00065 0.00199
Br13 -0.00538 -0.00896 -0.02872
Br14 0.00103 0.00055 0.00265
Br15 -0.00170 0.00052 0.00387
Br16 0.00032 -0.00037 0.00171
Br17 0.00297 0.00568 -0.00821
Br18 0.00001 -0.00189 0.00251
Pb1 0.00270 -0.00021 0.06143
Pb2 0.00123 0.00139 -0.00657

Pb2 moved by 0.01500 0.00000 -0.00001
Li1 0.00149 -0.00129 -0.00074
Li2 -0.00212 -0.00181 -0.00107
Al1 0.00131 -0.00068 -0.00087
Al2 -0.01001 0.00033 -0.00768
Sc1 0.02986 0.01134 0.00720
Sc2 0.00183 0.00074 -0.00106
Br1 0.00025 0.00025 0.00078
Br2 0.01032 -0.00951 -0.01035
Br3 -0.00008 -0.00031 -0.00031
Br4 0.00194 0.00723 -0.00379
Br5 -0.00211 -0.00183 0.00045
Br6 -0.00042 0.00049 0.00011
Br7 -0.00033 0.00132 0.00017
Br8 0.00367 0.00264 0.00926
Br9 -0.00045 -0.00073 -0.00008
Br10 0.00532 -0.01797 -0.00620
Br11 -0.00030 0.00007 0.00053
Br12 0.00381 0.00234 0.00056
Br13 -0.00013 0.00024 0.00157
Br14 0.00248 -0.00084 0.00270
Br15 -0.00004 0.00016 0.00243
Br16 -0.00118 0.00172 0.00014
Br17 -0.00017 0.00020 -0.00014
Br18 0.00858 0.00608 0.00294
Pb1 -0.00069 -0.00050 -0.00176
Pb2 -0.05282 0.00029 0.00522

Pb2 moved by -0.01500 0.00000 0.00001
Li1 -0.00130 0.00162 0.00090
Li2 0.00235 0.00201 0.00139
Al1 -0.00091 -0.00010 0.00178
Al2 0.00942 -0.00089 0.00747
Sc1 -0.02933 -0.01095 -0.00774
Sc2 -0.00160 -0.00024 0.00076
Br1 0.00022 0.00038 -0.00013
Br2 -0.00886 0.00982 0.01211
Br3 0.00016 -0.00029 -0.00103
Br4 -0.00128 -0.00697 0.00243
Br5 0.00039 -0.00011 -0.00078
Br6 0.00098 0.00055 -0.00161
Br7 0.00028 0.00022 -0.00001
Br8 -0.00346 -0.00403 -0.00966
Br9 -0.00005 -0.00025 -0.00048
Br10 -0.00642 0.01631 0.00586
Br11 0.00025 0.00101 0.00058
Br12 -0.00291 -0.00168 -0.00072
Br13 -0.00003 0.00030 -0.00085
Br14 -0.00177 -0.00028 -0.00243
Br15 -0.00139 0.00042 0.00001
Br16 0.00157 0.00078 0.00072
Br17 0.00020 -0.00098 0.00019
Br18 -0.00967 -0.00671 -0.00401
Pb1 0.00053 -0.00039 0.00016
Pb2 0.05265 0.00045 -0.00487

Pb2 moved by 0.00056 0.01499 0.00002
Li1 0.00125 0.00334 -0.00020
Li2 -0.00204 -0.00155 -0.00383
Al1 -0.00020 -0.00024 0.00064
Al2 -0.00683 0.01627 -0.01354
Sc1 0.00832 -0.02115 -0.01042
Sc2 0.00046 0.00001 -0.00203
Br1 0.00042 0.00020 0.00052
Br2 -0.00638 0.00651 0.00518
Br3 0.00010 -0.00021 -0.00006
Br4 0.00237 0.02327 -0.00584
Br5 -0.00163 0.00037 0.00128
Br6 0.00023 0.00043 -0.00100
Br7 -0.00019 0.00019 0.00005
Br8 0.00001 0.00633 0.00367
Br9 0.00000 -0.00038 -0.00010
Br10 -0.00513 0.01543 0.00397
Br11 -0.00017 0.00044 0.00089
Br12 0.00091 -0.00272 0.00145
Br13 -0.00016 0.00011 0.00170
Br14 0.00260 -0.00665 0.00297
Br15 -0.00061 -0.00104 0.00377
Br16 -0.00065 0.00194 0.00221
Br17 -0.00013 0.00000 0.00016
Br18 0.00954 0.00807 0.00612
Pb1 -0.00032 -0.00056 -0.00189
Pb2 -0.00177 -0.04843 0.00433

Pb2 moved by -0.00056 -0.01499 -0.00002
Li1 -0.00108 -0.00300 0.00035
Li2 0.00229 0.00177 0.00419
Al1 0.00057 -0.00053 0.00025
Al2 0.00623 -0.01680 0.01315
Sc1 -0.00794 0.02177 0.00952
Sc2 -0.00023 0.00050 0.00171
Br1 0.00005 0.00042 0.00013
Br2 0.00671 -0.00568 -0.00321
Br3 -0.00003 -0.00039 -0.00126
Br4 -0.00213 -0.02401 0.00503
Br5 -0.00008 -0.00234 -0.00159
Br6 0.00035 0.00060 -0.00051
Br7 0.00014 0.00134 0.00013
Br8 0.00010 -0.00779 -0.00439
Br9 -0.00050 -0.00061 -0.00044
Br10 0.00468 -0.01753 -0.00478
Br11 0.00011 0.00064 0.00023
Br12 0.00004 0.00340 -0.00159
Br13 0.00000 0.00043 -0.00096
Br14 -0.00192 0.00552 -0.00276
Br15 -0.00083 0.00163 -0.00129
Br16 0.00105 0.00055 -0.00133
Br17 0.00016 -0.00078 -0.00010
Br18 -0.01025 -0.00809 -0.00722
Pb1 0.00017 -0.00033 0.00024
Pb2 0.00233 0.04932 -0.00348

Pb2 moved by 0.00247 0.00152 0.01472
Li1 0.00245 -0.00116 0.00216
Li2 -0.00149 -0.00395 0.00311
Al1 0.00052 -0.00135 0.00712
Al2 -0.01089 0.00270 -0.00400
Sc1 0.00809 -0.01220 -0.01355
Sc2 0.00068 -0.00095 0.00514
Br1 -0.00044 0.00163 -0.00236
Br2 0.00543 0.00180 0.01373
Br3 -0.00061 -0.00065 -0.00351
Br4 -0.00407 -0.00808 0.00950
Br5 -0.00093 0.00060 -0.00115
Br6 0.00077 0.00075 -0.00351
Br7 -0.00011 0.00031 -0.00314
Br8 0.00783 0.00959 0.03525
Br9 -0.00078 0.00062 -0.00256
Br10 -0.01256 0.00768 0.01078
Br11 0.00091 0.00030 -0.00099
Br12 0.00232 0.00120 0.00154
Br13 -0.00060 0.00057 -0.00179
Br14 0.00332 -0.00247 0.00578
Br15 0.00124 -0.00035 0.00060
Br16 -0.00083 0.00309 -0.00069
Br17 0.00054 0.00089 -0.00237
Br18 0.00377 0.00226 0.00362
Pb1 -0.00067 -0.00185 0.00640
Pb2 -0.00389 -0.00099 -0.06510

Pb2 moved by -0.00247 -0.00152 -0.01472
Li1 -0.00232 0.00150 -0.00200
Li2 0.00170 0.00410 -0.00276
Al1 -0.00014 0.00059 -0.00624
Al2 0.01051 -0.00336 0.00395
Sc1 -0.00747 0.01263 0.01254
Sc2 -0.00045 0.00146 -0.00549
Br1 0.00091 -0.00100 0.00302
Br2 -0.00543 -0.00082 -0.01168
Br3 0.00069 0.00005 0.00219
Br4 0.00478 0.00846 -0.01106
Br5 -0.00079 -0.00255 0.00087
Br6 -0.00019 0.00029 0.00201
Br7 0.00006 0.00122 0.00332
Br8 -0.00665 -0.01066 -0.03360
Br9 0.00029 -0.00161 0.00201
Br10 0.01209 -0.00976 -0.01173
Br11 -0.00097 0.00077 0.00211
Br12 -0.00147 -0.00049 -0.00179
Br13 0.00044 -0.00004 0.00254
Br14 -0.00275 0.00129 -0.00578
Br15 -0.00270 0.00094 0.00182
Br16 0.00121 -0.00058 0.00160
Br17 -0.00051 -0.00166 0.00243
Br18 -0.00506 -0.00319 -0.00476
Pb1 0.00051 0.00096 -0.00805
Pb2 0.00371 0.00145 0.06455
```

### The modes' shifts

Each relaxed mode's eigenvector was applied to the two cells' dynamical matrices, which gives its frequency in each to first order and keeps the modes paired. The bulk modulus from the two cells is 0.2999/0.02400 = 12.5 GPa. For the highest mode the slope is (421.69 − 420.75)/0.2999 = 3.14 cm⁻¹ per GPa, and its Grüneisen parameter, the modulus times the slope over the frequency, is 12.5 × 3.14/421.2 = 0.09. An error bar is half the difference between the slopes from squeezing and from stretching, so it holds both the noise and the curvature.

| cm⁻¹ | Symmetry | Squeezed | Stretched | Slope (cm⁻¹ per GPa) | Grüneisen parameter | Kinetic energy and motion |
| --- | --- | --- | --- | --- | --- | --- |
| 21.24 | A | 22.11 | 20.42 | 5.63 ± 0.01 | 3.31 | Br 78%, Pb 16% |
| 22.60 | A | 23.59 | 21.68 | 6.36 ± 0.03 | 3.52 | Br 72%, Pb 23% |
| 25.65 | A | 26.44 | 24.93 | 5.05 ± 0.04 | 2.46 | Br 68%, Pb 27% |
| 27.93 | A | 28.30 | 27.59 | 2.37 ± 0.06 | 1.06 | Br 90% |
| 29.59 | A | 30.83 | 28.44 | 7.99 ± 0.07 | 3.38 | Br 89%; turns AlBr₄ groups |
| 33.57 | A | 34.61 | 32.65 | 6.53 ± 0.14 | 2.43 | Br 90% |
| 36.04 | A | 36.92 | 35.22 | 5.68 ± 0.01 | 1.97 | Br 74%, Pb 21% |
| 38.67 | A | 39.93 | 37.52 | 8.04 ± 0.11 | 2.60 | Br 79%, Pb 17% |
| 43.33 | A | 44.45 | 42.28 | 7.23 ± 0.01 | 2.08 | Br 65%, Pb 31% |
| 45.63 | A | 46.52 | 44.81 | 5.70 ± 0.02 | 1.56 | Br 65%, Pb 31% |
| 47.96 | A | 49.38 | 46.62 | 9.22 ± 0.03 | 2.40 | Br 82% |
| 49.02 | A | 49.90 | 48.19 | 5.73 ± 0.02 | 1.46 | Br 69%, Pb 28% |
| 50.01 | A | 51.03 | 49.07 | 6.54 ± 0.03 | 1.63 | Br 88% |
| 52.69 | A | 53.53 | 51.90 | 5.43 ± 0.01 | 1.29 | Br 71%, Pb 28% |
| 57.68 | A | 58.23 | 57.17 | 3.53 ± 0.03 | 0.76 | Br 56%, Pb 38% |
| 60.38 | A | 61.29 | 59.53 | 5.89 ± 0.01 | 1.22 | Br 80% |
| 63.67 | A | 64.84 | 62.56 | 7.59 ± 0.02 | 1.49 | Br 71%, Pb 15% |
| 66.27 | A | 67.26 | 65.33 | 6.45 ± 0.08 | 1.22 | Br 76%, Pb 21% |
| 67.10 | A | 67.93 | 66.30 | 5.43 ± 0.07 | 1.01 | Br 69%, Pb 27% |
| 68.66 | A | 69.63 | 67.73 | 6.32 ± 0.10 | 1.15 | Br 81%, Pb 16% |
| 70.30 | A | 71.25 | 69.41 | 6.14 ± 0.01 | 1.09 | Br 81% |
| 72.89 | A | 74.16 | 71.68 | 8.25 ± 0.10 | 1.41 | Br 93% |
| 74.11 | A | 75.43 | 72.86 | 8.57 ± 0.07 | 1.45 | Br 87% |
| 75.03 | A | 76.31 | 73.82 | 8.30 ± 0.07 | 1.38 | Br 89% |
| 77.15 | A | 78.20 | 76.15 | 6.82 ± 0.08 | 1.10 | Br 91% |
| 78.63 | A | 79.53 | 77.76 | 5.92 ± 0.09 | 0.94 | Br 91% |
| 79.31 | A | 80.56 | 78.11 | 8.17 ± 0.10 | 1.29 | Br 87% |
| 85.61 | A | 86.73 | 84.55 | 7.26 ± 0.04 | 1.06 | Br 91%; bends AlBr₄ groups |
| 89.40 | A | 90.21 | 88.61 | 5.32 ± 0.08 | 0.74 | Br 88%; bends AlBr₄ groups |
| 96.75 | A | 97.59 | 95.94 | 5.52 ± 0.08 | 0.71 | Br 84% |
| 97.91 | A | 98.69 | 97.17 | 5.06 ± 0.05 | 0.65 | Br 89% |
| 99.39 | A | 100.10 | 98.70 | 4.66 ± 0.07 | 0.59 | Br 84% |
| 100.49 | A | 101.22 | 99.79 | 4.75 ± 0.04 | 0.59 | Br 93%; bends AlBr₄ groups |
| 101.99 | A | 102.81 | 101.21 | 5.31 ± 0.05 | 0.65 | Br 86% |
| 103.92 | A | 104.65 | 103.23 | 4.75 ± 0.07 | 0.57 | Br 92% |
| 104.96 | A | 105.44 | 104.52 | 3.08 ± 0.07 | 0.37 | Br 90%; bends AlBr₄ groups |
| 105.58 | A | 106.17 | 105.04 | 3.79 ± 0.05 | 0.45 | Br 88%; bends AlBr₄ groups |
| 108.43 | A | 109.16 | 107.73 | 4.79 ± 0.06 | 0.55 | Br 95% |
| 109.58 | A | 110.40 | 108.80 | 5.33 ± 0.02 | 0.61 | Br 90% |
| 111.38 | A | 112.18 | 110.59 | 5.29 ± 0.12 | 0.59 | Br 87% |
| 113.45 | A | 114.12 | 112.81 | 4.37 ± 0.05 | 0.48 | Br 90% |
| 114.80 | A | 115.62 | 114.02 | 5.34 ± 0.07 | 0.58 | Br 94%; bends AlBr₄ groups |
| 117.45 | A | 118.19 | 116.75 | 4.81 ± 0.04 | 0.51 | Br 92% |
| 119.45 | A | 120.35 | 118.58 | 5.91 ± 0.10 | 0.62 | Br 95% |
| 121.31 | A | 122.08 | 120.56 | 5.08 ± 0.09 | 0.52 | Br 91% |
| 122.25 | A | 122.97 | 121.57 | 4.67 ± 0.06 | 0.48 | Br 95%; bends AlBr₄ groups |
| 126.89 | A | 127.60 | 126.20 | 4.68 ± 0.10 | 0.46 | Br 95% |
| 129.22 | A | 130.22 | 128.23 | 6.62 ± 0.19 | 0.64 | Br 93% |
| 131.44 | A | 132.38 | 130.53 | 6.20 ± 0.08 | 0.59 | Br 95% |
| 134.40 | A | 135.75 | 133.11 | 8.81 ± 0.11 | 0.82 | Br 92% |
| 136.52 | A | 137.72 | 135.37 | 7.83 ± 0.10 | 0.72 | Br 92% |
| 136.99 | A | 138.01 | 136.01 | 6.66 ± 0.09 | 0.61 | Br 97% |
| 141.25 | A | 141.99 | 140.56 | 4.77 ± 0.04 | 0.42 | Br 86% |
| 162.33 | A | 163.99 | 160.69 | 11.02 ± 0.33 | 0.85 | Br 51%, Li 41% |
| 165.42 | A | 166.39 | 164.48 | 6.39 ± 0.12 | 0.48 | Br 95% |
| 170.42 | A | 171.63 | 169.22 | 8.05 ± 0.24 | 0.59 | Br 72%, Li 24% |
| 189.55 | A | 190.30 | 188.68 | 5.40 ± 0.59 | 0.36 | Li 80% |
| 198.49 | A | 204.34 | 192.76 | 38.61 ± 0.92 | 2.43 | Li 75%, Br 15% |
| 207.80 | A | 208.31 | 207.28 | 3.43 ± 0.16 | 0.21 | Br 100%; stretches Al–Br symmetrically |
| 208.15 | A | 208.70 | 207.60 | 3.68 ± 0.13 | 0.22 | Br 99%; stretches Al–Br symmetrically |
| 227.43 | A | 228.60 | 226.13 | 8.23 ± 0.71 | 0.45 | Li 77% |
| 231.32 | A | 232.36 | 230.28 | 6.92 ± 0.27 | 0.37 | Sc 66%, Br 21%; stretches Sc–Br |
| 238.57 | A | 240.09 | 237.05 | 10.13 ± 0.36 | 0.53 | Sc 62%, Br 20%, Li 17%; stretches Sc–Br |
| 241.19 | A | 242.52 | 239.86 | 8.90 ± 0.29 | 0.46 | Sc 70%, Br 24%; stretches Sc–Br |
| 243.90 | A | 245.19 | 242.60 | 8.66 ± 0.30 | 0.44 | Sc 57%, Li 24%, Br 17%; stretches Sc–Br |
| 263.06 | A | 264.73 | 261.39 | 11.11 ± 0.38 | 0.53 | Li 80% |
| 275.46 | A | 276.34 | 274.57 | 5.92 ± 0.23 | 0.27 | Sc 80%, Br 19%; stretches Sc–Br |
| 281.02 | A | 282.53 | 279.54 | 9.98 ± 0.24 | 0.44 | Sc 66%, Li 18%; stretches Sc–Br |
| 304.64 | A | 306.33 | 302.91 | 11.43 ± 0.50 | 0.47 | Li 79% |
| 376.76 | A | 376.79 | 376.70 | 0.30 ± 0.13 | 0.01 | Al 80%, Br 18%; stretches Al–Br out of phase |
| 385.46 | A | 385.53 | 385.36 | 0.56 ± 0.16 | 0.02 | Al 79%, Br 17%; stretches Al–Br out of phase |
| 398.51 | A | 399.53 | 397.45 | 6.91 ± 0.36 | 0.22 | Al 81%, Br 18%; stretches Al–Br out of phase |
| 408.05 | A | 408.71 | 407.30 | 4.72 ± 0.47 | 0.14 | Al 82%, Br 17%; stretches Al–Br out of phase |
| 413.00 | A | 414.16 | 411.82 | 7.81 ± 0.37 | 0.24 | Al 80%, Br 16%; stretches Al–Br out of phase |
| 421.24 | A | 421.69 | 420.75 | 3.14 ± 0.22 | 0.09 | Al 82%, Br 15%; stretches Al–Br out of phase |

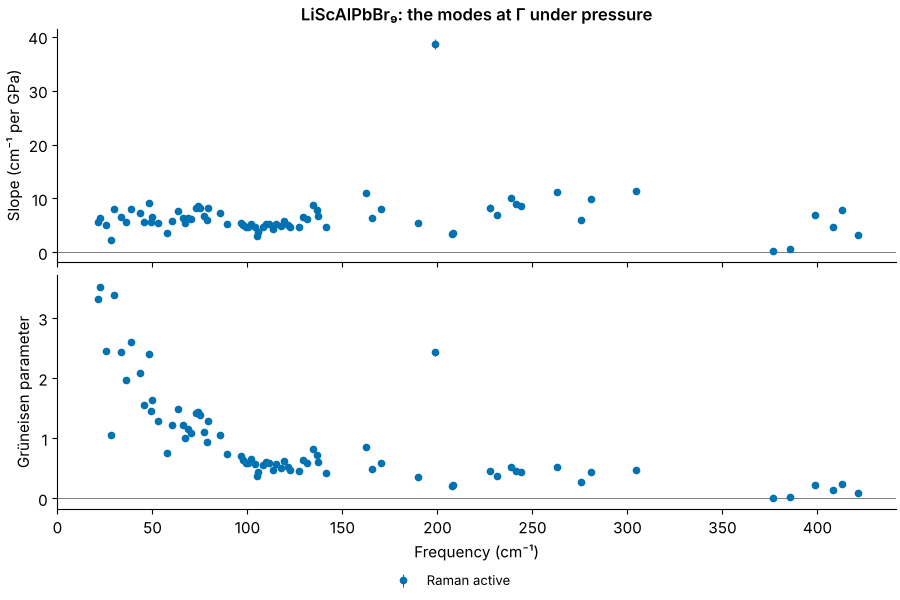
The slope with pressure (top) and the Grüneisen parameter (bottom) of each mode at Γ of polymorph F1 of LiScAlPbBr9. An error bar is half the difference between the slopes from squeezing and from stretching.

The error bars are numerical, and rounded up. They leave out the functional's own error, which is usually the larger, and all effects of temperature.


```
Our DFT code, r²SCAN+rVV10, the forces in the squeezed cell: 26 atoms (P1 at rest), 4×3×2 k-points, 500 eV, 5 s (median of 157 runs) on one NVIDIA H100 GPU
Our DFT code, r²SCAN+rVV10, the forces in the stretched cell: 26 atoms (P1 at rest), 4×3×2 k-points, 500 eV, 5 s (median of 157 runs) on one NVIDIA H100 GPU
```

## Optical properties of LiScAlPbBr9 in polymorph F1

Values are for ordering F1-1 (P1) alone. It stands for 100% of this polymorph's weight at 300 K, which includes any orderings that have no DFT of their own.

#### Set-up

The cell has 52 atoms, and these vectors in Å, which fix the axes x, y and z and all fractional coordinates: a₁ = (6.8191, 0.0000, 0.0000); a₂ = (0.5598, 14.8067, 0.0000); a₃ = (2.6946, 1.6424, 15.9710). The ground state is that of r²SCAN+rVV10 in VASP, at 600 eV on a 3×1×1 mesh, with 384 valence electrons.

```
       N       E                     dE             d eps       ncg     rms          rms(c)
DAV:   1    -0.868117280678E+03   -0.86812E+03   -0.88960E+00  1352   0.134E+01    0.403E+00
DAV:   2    -0.867898337113E+03    0.21894E+00   -0.95049E-01  1600   0.590E+00    0.253E+00
DAV:   3    -0.867905917291E+03   -0.75802E-02   -0.23085E-01  1584   0.171E+00    0.178E+00
DAV:   4    -0.867910532905E+03   -0.46156E-02   -0.45660E-02  1704   0.106E+00    0.260E-01
DAV:   5    -0.867908771862E+03    0.17610E-02   -0.11930E-02  1496   0.501E-01    0.213E-01
DAV:   6    -0.867908682707E+03    0.89155E-04   -0.21802E-03  1664   0.168E-01    0.134E-01
DAV:   7    -0.867908626771E+03    0.55936E-04   -0.31493E-04  1448   0.655E-02    0.333E-02
DAV:   8    -0.867908635233E+03   -0.84622E-05   -0.39103E-05   848   0.364E-02
   1 F= -.86790864E+03 E0= -.86790864E+03  d E =-.166740E-45
```

Its density was then held while many empty bands were found on other meshes. ε₂ is the sum of the squared dipoles of all the vertical transitions at each energy, integrated by tetrahedra, and ε₁ follows from it by the Kramers–Kronig relation. This treats electrons and holes as independent, so it has no excitons, no local fields and no transitions that need a phonon. These are the optical run's main settings.

```
ENCUT = 600
NBANDS = 631
ISMEAR = -5
SIGMA = 0.03
METAGGA = R2SCAN
LUSE_VDW = True
BPARAM = 11.95
CPARAM = 0.0093
ICHARG = 11
LOPTICS = True
OMEGAMAX = 120
NEDOS = 12001
CSHIFT = 1e-06
```

#### Convergence

On the 2×2×2 mesh VASP's real part begins with the static tensor:

```
  frequency dependent      REAL DIELECTRIC FUNCTION (independent particle, no local field effects) density-density
     E(ev)        X           Y           Z          XY          YZ          ZX
    0.000000    3.994454    3.933544    3.941557   -0.007008   -0.068794   -0.012277
```

On the 3×2×2 mesh VASP's real part begins with the static tensor:

```
  frequency dependent      REAL DIELECTRIC FUNCTION (independent particle, no local field effects) density-density
     E(ev)        X           Y           Z          XY          YZ          ZX
    0.000000    4.030642    3.946903    3.955671   -0.007051   -0.070809   -0.012396
```

| Mesh | Distinct points | Bands | Complete to (eV) | Least direct gap (eV) | ε₁(0) along x | Along y | Along z | Mean |
| --- | --- | --- | --- | --- | --- | --- | --- | --- |
| 2×2×2 | 8 | 640 | 24.46 | 3.503 | 3.994 | 3.934 | 3.942 | 3.957 |
| 3×2×2 | 8 | 640 | 24.6 | 3.503 | 4.031 | 3.947 | 3.956 | 3.978 |

A run is complete up to its top band's lowest level, measured from the valence top. VASP rounds the number of bands up to suit its processors, so two meshes can have unlike numbers. The finer mesh is the one used from here on. As a check, the static limit was also summed directly from the dipoles at the mesh's points, as ε = 1 + (8π e²/V) Σ w r²/ΔE, where r² is the squared dipole as a mean over x, y and z, with e² = 14.400 eV Å, V = 1612.58 Å³ and w each point's weight with its spins. That gives 3.960, against 3.978 from VASP. Up to 22 eV, where both runs are complete, this sum is 3.910 on the coarser mesh and 3.916 on the finer. The table shows how this sum and the oscillator strengths build up with the transitions' energy.

| Up to (eV) | ε₁(0) so far | Electrons' worth of strength |
| --- | --- | --- |
| 4 | 1.116 | 1.99 |
| 5 | 1.414 | 9.23 |
| 6 | 2.055 | 31.77 |
| 7 | 2.335 | 45.37 |
| 8 | 2.554 | 59.86 |
| 9 | 2.801 | 80.89 |
| 10 | 3.076 | 109.91 |
| 11 | 3.305 | 139.36 |
| 12 | 3.500 | 169.40 |
| 14 | 3.708 | 209.61 |
| 16 | 3.798 | 232.96 |
| 18 | 3.852 | 251.15 |
| 20 | 3.888 | 266.24 |
| 22 | 3.916 | 280.68 |
| 24 | 3.929 | 288.55 |
| 26 | 3.936 | 293.54 |
| 28 | 3.938 | 295.26 |
| 30 | 3.939 | 296.24 |
| all | 3.960 | 326.98 |

A complete set of bands would give about the cell's 384 electrons, so 57 are missing, all in transitions above 24.6 eV. One electron's strength at the energy ΔE adds (4π e² ħ²/mV)/ΔE² = 0.86 eV²/ΔE² to the static permittivity. So the permittivity here is too low, by at most 57 × 0.86/24.6² = 0.08, and by less as far as those transitions lie higher.

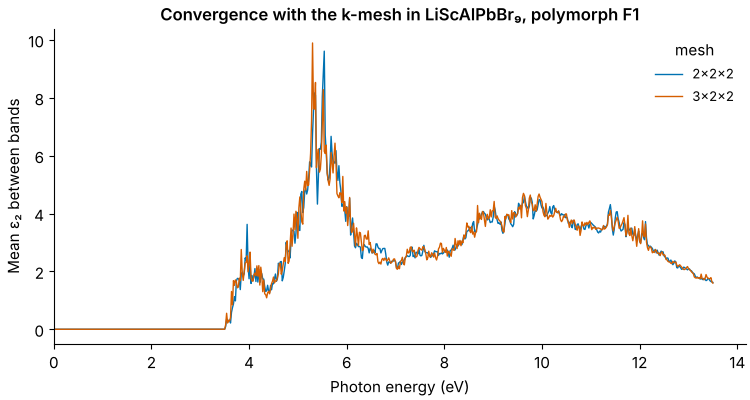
The mean ε₂ of transitions between bands on each k-mesh, as calculated, with no shift and no further smoothing.

#### The gap

The band edges were sought on the finer mesh and in a further run at the held density, at Γ and at the band edges' own points. These are VASP's levels in eV round the gap, where the edges and the least direct gap lie.

```
 k-point     1 :       0.0000    0.0000    0.0000
  band No.  band energies     occupation
    191      -0.5097      2.00000
    192      -0.4163      2.00000
    193       3.0865      0.00000
    194       3.0903      0.00000
 k-point     2 :       0.5000    0.0000    0.5000
  band No.  band energies     occupation
    191      -0.5819      2.00000
    192      -0.4903      2.00000
    193       3.0371      0.00000
    194       3.0501      0.00000
```

So r²SCAN+rVV10 has the valence top at Γ and the conduction bottom at (0.5, 0, 0.5), and its gap is 3.0371 − (-0.4163) = 3.453 eV. The least direct gap is 3.503 eV, at Γ.

A semilocal functional tends to make gaps too narrow, so the levels were calculated again in the hybrid HSE06. A gap needs fewer k-points than a spectrum does. It was run at 500 eV on a 2×1×1 mesh, with the band edges' own points added at no weight where the mesh lacks them. r²SCAN was run first with the same settings and no rVV10, to give the starting orbitals and a gap to compare with.

```
 k-point     1 :       0.0000    0.0000    0.0000
  band No.  band energies     occupation
    191      -0.5037      2.00000
    192      -0.4116      2.00000
    193       3.1007      0.00000
    194       3.1054      0.00000
 k-point     3 :       0.5000    0.0000    0.5000
  band No.  band energies     occupation
    191      -0.5745      2.00000
    192      -0.4841      2.00000
    193       3.0527      0.00000
    194       3.0650      0.00000
```

Its gap is 3.0527 − (-0.4116) = 3.464 eV, and its least direct gap among these few points 3.512 eV. The hybrid then took these settings and cycles.

```
ENCUT = 500
NBANDS = 240
GGA = PE
LHFCALC = True
HFSCREEN = 0.20787
PRECFOCK = Fast
```

```
       N       E                     dE             d eps       ncg     rms          rms(c)
DAV:   1    -0.248032276429E+03   -0.24803E+03   -0.15031E+01  2480   0.248E+01    0.108E+01
DAV:   2    -0.247944217464E+03    0.88059E-01   -0.56212E-01  2384   0.331E+00    0.101E+01
DAV:   3    -0.247833157369E+03    0.11106E+00   -0.16473E-01  2464   0.242E+00    0.811E+00
DAV:   4    -0.247797603857E+03    0.35554E-01   -0.64337E-02  2336   0.144E+00    0.640E+00
DAV:   5    -0.247785451851E+03    0.12152E-01   -0.18033E-02  1632   0.806E-01    0.489E+00
DAV:   6    -0.247781131020E+03    0.43208E-02   -0.10887E-02  1808   0.481E-01    0.367E+00
DAV:   7    -0.247779597837E+03    0.15332E-02   -0.30745E-03  1248   0.298E-01    0.274E+00
DAV:   8    -0.247778975759E+03    0.62208E-03   -0.12573E-03   960   0.220E-01    0.205E+00
DAV:   9    -0.247778727150E+03    0.24861E-03   -0.66770E-04   864   0.192E-01
   1 F= -.24777873E+03 E0= -.24777873E+03  d E =-.189450-153
```

These are its levels at every point that was run.

```
 k-point     1 :       0.0000    0.0000    0.0000
  band No.  band energies     occupation
    191      -0.8519      2.00000
    192      -0.7697      2.00000
    193       3.6074      0.00000
    194       3.6095      0.00000
 k-point     2 :       0.5000    0.0000    0.0000
  band No.  band energies     occupation
    191      -0.9953      2.00000
    192      -0.8729      2.00000
    193       3.5464      0.00000
    194       3.5631      0.00000
 k-point     3 :       0.5000    0.0000    0.5000
  band No.  band energies     occupation
    191      -1.0010      2.00000
    192      -0.8669      2.00000
    193       3.5432      0.00000
    194       3.5650      0.00000
```

The valence top lies at Γ and the conduction bottom at (0.5, 0, 0.5), so the gap is 3.5432 − (-0.7697) = 4.313 eV. Among these points the least direct gap is 4.377 eV, at Γ. At the same settings the hybrid thus changes the gap by +0.849 eV. Those settings, with no rVV10, a lower cutoff and fewer points, take the gap from r²SCAN+rVV10's 3.453 to 3.464 eV, which no error bar here covers. Against the gap of the spectrum's own bands, HSE06's lies 4.3129 − 3.4534 = 0.8595 eV higher. Moving all their empty levels up by that puts their least direct gap at 3.503 + 0.859 = 4.36 eV.

For an error bar both were run again on a 1×1×1 mesh. First r²SCAN, then HSE06:

```
 k-point     1 :       0.0000    0.0000    0.0000
  band No.  band energies     occupation
    191      -0.5142      2.00000
    192      -0.4213      2.00000
    193       3.0837      0.00000
    194       3.0901      0.00000
 k-point     2 :       0.5000    0.0000    0.5000
  band No.  band energies     occupation
    191      -0.5901      2.00000
    192      -0.4944      2.00000
    193       3.0394      0.00000
    194       3.0472      0.00000
```

```
 k-point     1 :       0.0000    0.0000    0.0000
  band No.  band energies     occupation
    191      -0.8863      2.00000
    192      -0.7955      2.00000
    193       3.5998      0.00000
    194       3.6024      0.00000
 k-point     2 :       0.5000    0.0000    0.5000
  band No.  band energies     occupation
    191      -0.9504      2.00000
    192      -0.8138      2.00000
    193       3.5243      0.00000
    194       3.5405      0.00000
```

Here the gaps are 3.0394 − (-0.4213) = 3.461 eV and 3.5243 − (-0.7955) = 4.320 eV, so the hybrid's change is +0.859 eV. HSE06's gaps on the two meshes differ by |4.3129 − 4.3198| = 0.0069 eV.

Heavy atoms' orbitals make up part of the band edges, so r²SCAN was also run with spinors and spin–orbit coupling, self-consistently on a 2×1×1 mesh with the band edges' own points added. Without the coupling it gave edges that are already printed above. These are the edges with it, where each level holds one electron.

```
 k-point     1 :       0.0000    0.0000    0.0000
  band No.  band energies     occupation
    381      -0.4421      1.00000
    382      -0.4421      1.00000
    383      -0.3505      1.00000
    384      -0.3505      1.00000
    385       3.0157      0.00000
    386       3.0157      0.00000
    387       3.0234      0.00000
    388       3.0234      0.00000
 k-point     3 :       0.5000    0.0000    0.5000
  band No.  band energies     occupation
    381      -0.5216      1.00000
    382      -0.5216      1.00000
    383      -0.4469      1.00000
    384      -0.4469      1.00000
    385       2.9464      0.00000
    386       2.9464      0.00000
    387       2.9698      0.00000
    388       2.9698      0.00000
```

The gap goes from 3.0527 − (-0.4116) = 3.464 eV to 2.9464 − (-0.3505) = 3.297 eV, a change of -0.167 eV. Added to HSE06's gap, that gives 4.15 eV. The spectrum below leaves the coupling out.

#### Which transitions are allowed

A transition's oscillator strength along an axis is f = ΔE |r|² / (ħ²/2m), with r the dipole between its two states, read from VASP's file WAVEDER. It is added up over degenerate levels, for one spin. ħ²/2m is 3.810 eV Å². Here and below, physical constants are CODATA's. V1 is the highest filled band and C1 the lowest empty one. Here a transition counts as allowed if f reaches 0.05 along some axis, as forbidden if it stays under 0.001, and as weak in between. These are the lowest at the points of the further run, among those from at most the 11 highest filled bands to at most the 7 lowest empty ones, with r²SCAN+rVV10's own energies.

At Γ:

| ΔE (eV) | From | To | r² along x, y, z (Å²) | f along x | f along y | f along z | Kind |
| --- | --- | --- | --- | --- | --- | --- | --- |
| 3.503 | V1 (Br p 84% and Pb s 13%) | C1 (Sc d 88%) | 0.0001, 0.0000, 0.0000 | 0.0001 | 0.0000 | 0.0000 | forbidden |
| 3.507 | V1 (Br p 84% and Pb s 13%) | C2 (Sc d 87%) | 0.0958, 0.0170, 0.0223 | 0.0882 | 0.0157 | 0.0205 | allowed |
| 3.539 | V1 (Br p 84% and Pb s 13%) | C3 (Sc d 88%) | 0.0001, 0.0000, 0.0000 | 0.0001 | 0.0000 | 0.0000 | forbidden |
| 3.541 | V1 (Br p 84% and Pb s 13%) | C4 (Sc d 89%) | 0.0077, 0.0026, 0.0012 | 0.0072 | 0.0024 | 0.0011 | weak |
| 3.596 | V2 (Br p 81% and Pb s 16%) | C1 (Sc d 88%) | 0.0089, 0.0021, 0.0014 | 0.0084 | 0.0019 | 0.0013 | weak |
| 3.600 | V2 (Br p 81% and Pb s 16%) | C2 (Sc d 87%) | 0.0000, 0.0000, 0.0000 | 0.0000 | 0.0000 | 0.0000 | forbidden |
| 3.610 | V1 (Br p 84% and Pb s 13%) | C5 (Sc d 89%) | 0.0047, 0.0115, 0.0095 | 0.0044 | 0.0109 | 0.0090 | weak |
| 3.617 | V1 (Br p 84% and Pb s 13%) | C6 (Sc d 90%) | 0.0000, 0.0000, 0.0000 | 0.0000 | 0.0000 | 0.0000 | forbidden |
| 3.633 | V2 (Br p 81% and Pb s 16%) | C3 (Sc d 88%) | 0.0006, 0.0005, 0.0001 | 0.0005 | 0.0004 | 0.0001 | forbidden |
| 3.635 | V2 (Br p 81% and Pb s 16%) | C4 (Sc d 89%) | 0.0000, 0.0000, 0.0000 | 0.0000 | 0.0000 | 0.0000 | forbidden |
| 3.638 | V3 (Br p 93%) | C1 (Sc d 88%) | 0.0000, 0.0000, 0.0000 | 0.0000 | 0.0000 | 0.0000 | forbidden |
| 3.642 | V3 (Br p 93%) | C2 (Sc d 87%) | 0.0084, 0.0010, 0.0134 | 0.0080 | 0.0010 | 0.0128 | weak |

At (0.5, 0, 0.5):

| ΔE (eV) | From | To | r² along x, y, z (Å²) | f along x | f along y | f along z | Kind |
| --- | --- | --- | --- | --- | --- | --- | --- |
| 3.527 | V1 (Br p 86% and Pb s 12%) | C1 (Sc d 86%) | 0.0000, 0.0000, 0.0000 | 0.0000 | 0.0000 | 0.0000 | forbidden |
| 3.540 | V1 (Br p 86% and Pb s 12%) | C2 (Sc d 87%) | 0.0150, 0.0002, 0.0039 | 0.0140 | 0.0002 | 0.0037 | weak |
| 3.584 | V1 (Br p 86% and Pb s 12%) | C3 (Sc d 89%) | 0.0000, 0.0000, 0.0000 | 0.0000 | 0.0000 | 0.0000 | forbidden |
| 3.590 | V1 (Br p 86% and Pb s 12%) | C4 (Sc d 87%) | 0.0462, 0.0274, 0.0050 | 0.0436 | 0.0258 | 0.0047 | weak |
| 3.619 | V2 (Br p 99%) | C1 (Sc d 86%) | 0.0141, 0.0002, 0.0004 | 0.0134 | 0.0002 | 0.0004 | weak |
| 3.621 | V1 (Br p 86% and Pb s 12%) | C5 (Sc d 87%) | 0.0017, 0.0187, 0.0008 | 0.0016 | 0.0178 | 0.0007 | weak |
| 3.631 | V1 (Br p 86% and Pb s 12%) | C6 (Sc d 86%) | 0.0000, 0.0000, 0.0000 | 0.0000 | 0.0000 | 0.0000 | forbidden |
| 3.632 | V2 (Br p 99%) | C2 (Sc d 87%) | 0.0000, 0.0000, 0.0000 | 0.0000 | 0.0000 | 0.0000 | forbidden |
| 3.646 | V3 (Br p 89%) | C1 (Sc d 86%) | 0.0000, 0.0000, 0.0000 | 0.0000 | 0.0000 | 0.0000 | forbidden |
| 3.659 | V3 (Br p 89%) | C2 (Sc d 87%) | 0.0735, 0.0001, 0.0268 | 0.0706 | 0.0001 | 0.0258 | allowed |
| 3.675 | V2 (Br p 99%) | C3 (Sc d 89%) | 0.0001, 0.0010, 0.0005 | 0.0001 | 0.0009 | 0.0005 | forbidden |
| 3.681 | V2 (Br p 99%) | C4 (Sc d 87%) | 0.0000, 0.0000, 0.0000 | 0.0000 | 0.0000 | 0.0000 | forbidden |

The lowest transition, at Γ, goes from Br p 84% and Pb s 13% to Sc d 88%. It is forbidden. The lowest allowed one at the points listed lies 0.004 eV higher, at Γ.

#### The spectrum

These are rows of VASP's imaginary part, every 0.1 eV and then every 0.5, on the 3×2×2 mesh, from just under the gap, before any shift.

```
  frequency dependent IMAGINARY DIELECTRIC FUNCTION (independent particle, no local field effects) density-density
     E(ev)      X         Y         Z        XY        YZ        ZX
    3.300000    0.000000    0.000000    0.000000    0.000000    0.000000    0.000000
    3.400000    0.000000    0.000000    0.000000    0.000000    0.000000    0.000000
    3.500000    0.000000    0.000000    0.000000    0.000000    0.000000    0.000000
    3.600000    0.361673    0.045051    0.210864    0.006169   -0.025555    0.078149
    3.700000    2.896599    0.619332    0.617804   -0.297652   -0.157304    0.625846
    3.800000    2.257872    1.295772    2.176194    0.703721   -0.162154   -0.175042
    3.900000    2.334474    2.008973    1.494129    1.163662    0.154414    0.043660
    4.000000    1.802381    2.641844    2.903798    0.481725   -0.387936    0.241608
    4.100000    1.237297    1.815915    2.698377   -0.004759   -0.483614    0.516386
    4.200000    2.569140    2.622573    2.492633   -0.646664   -0.127328   -0.463636
    4.300000    2.029463    1.524449    2.496281   -0.465012   -0.032280    0.341853
    4.400000    1.656762    1.099116    1.324303   -0.464174    0.036293    0.178318
    4.500000    1.486791    1.914871    2.194540    0.019065   -0.310640    0.052722
    4.600000    1.699103    1.973883    2.069727    0.142175   -0.064453    0.582093
    4.700000    2.035158    2.342899    2.372052    0.223734   -0.481377    0.565986
    4.800000    1.674526    2.815296    1.928383    0.198266   -0.156438   -0.018071
    4.900000    2.644909    3.576776    3.636839    0.674877   -0.703343   -0.426836
    5.000000    2.954928    3.250025    2.743847   -0.011051   -0.637384    0.027111
    5.100000    3.167210    3.240257    3.988164    0.017275   -0.633900    0.557992
    5.200000    4.967506    4.635907    4.931642    0.001781   -0.129574   -0.886189
    5.300000   15.908962    9.012674    6.997852   -4.750973    1.322588   -4.411189
    5.400000    6.864694    6.820601    4.855895   -1.898217    0.392475   -1.089205
    5.500000    7.147918    7.665657    6.936323    0.051009    0.020816   -0.847351
    5.600000    4.978744    5.831722    5.467055   -0.160734   -0.849882    0.309991
    5.700000    5.208019    6.144050    6.762235    0.719405   -0.367989    0.635290
    5.800000    3.952913    4.713230    5.058652    0.829825   -0.352404   -0.080411
    5.900000    4.693205    3.501749    3.968380   -0.159297   -0.162576   -0.535860
    6.000000    4.667268    4.096900    4.917918   -0.755678   -0.504487   -0.321116
    6.100000    3.388874    3.265393    3.725793    0.228252   -0.357723   -0.274751
    6.200000    3.918720    3.348113    3.746709   -0.035191   -0.361269   -0.233431
    6.300000    3.003428    2.956339    2.971693   -0.099093    0.201985   -0.092838
    6.400000    3.615726    2.978040    2.921330   -0.470309    0.005356   -0.190009
    6.500000    2.952006    2.705814    2.781519   -0.333015   -0.341963   -0.192147
    6.600000    2.762657    2.491713    2.609973    0.038302    0.161706   -0.270395
    6.700000    2.189324    2.093744    2.346617    0.165995    0.016839   -0.103251
    6.800000    2.648061    2.334671    2.400116   -0.098926   -0.173608   -0.187109
    6.900000    2.471043    2.309025    1.985705    0.143983   -0.016701    0.124060
    7.000000    2.487981    2.196632    2.464404    0.230350   -0.004807    0.025331
    7.100000    2.379752    2.305605    2.486252    0.205960   -0.037060   -0.056428
    7.200000    2.611438    2.478759    2.497131    0.187793   -0.278333   -0.042607
    7.300000    2.800094    2.788649    2.942454    0.251411   -0.195257    0.093860
    7.400000    2.340818    2.483664    2.743493    0.245421   -0.211170    0.122259
    7.500000    2.616936    2.661271    2.981261    0.268963   -0.348649    0.258073
    7.600000    2.663849    2.882357    2.492575   -0.239722   -0.240198    0.084898
    7.700000    2.375010    2.597300    2.466833   -0.015088   -0.097838   -0.114245
    7.800000    2.474854    2.072503    3.065190   -0.072950    0.035929    0.116543
    7.900000    2.635263    2.483563    3.291459    0.085874    0.147497    0.028596
    8.000000    2.663309    2.401458    3.275964    0.282129    0.053767    0.109243
    8.100000    2.729862    2.539562    2.453937    0.347274   -0.177089    0.162366
    8.200000    2.771588    2.715265    2.686323    0.339253    0.082388    0.184605
    8.300000    2.816191    2.578724    3.339077    0.074793   -0.164538    0.267014
    8.400000    3.445477    3.371038    3.448777    0.133129    0.045666   -0.421893
    8.500000    4.171951    3.145116    3.356168   -0.040164    0.115501    0.109184
    8.600000    3.905417    3.319736    3.084766   -0.257285    0.048394   -0.118409
    8.700000    3.939275    4.164397    3.204403   -0.449283    0.469429   -0.265661
    8.800000    4.680205    3.973622    3.519299    0.222393    0.194315   -0.032975
    8.900000    3.956490    4.040315    3.103793    0.171543   -0.435962    0.538730
    9.000000    4.040258    4.447441    3.619562    0.249129   -0.570006    0.273155
    9.100000    3.320453    4.306005    3.727348    0.028863   -0.413680    0.482127
    9.200000    3.446451    3.077386    3.472188   -0.060118   -0.132687    0.387027
    9.300000    3.787799    3.843075    3.868714    0.231170    0.164811    0.135159
    9.400000    4.226875    3.625551    3.721017    0.471583   -0.006304   -0.091658
    9.500000    4.029370    3.775612    3.846618    0.320957    0.008212   -0.050897
    9.600000    4.937107    4.266366    4.376151    0.180144   -0.162508   -0.145600
    9.700000    3.594326    3.768234    4.050971   -0.125606    0.199426   -0.083362
    9.800000    4.536697    3.908166    4.747499    0.132361   -0.072468   -0.142040
    9.900000    3.914210    4.388416    4.467121   -0.029412   -0.050856    0.172443
   10.000000    4.607863    4.287857    4.415169   -0.153772   -0.000326    0.030168
   10.100000    3.946723    4.304422    3.598336    0.177414    0.112351    0.209867
   10.200000    4.003299    3.966407    3.754145    0.025334   -0.291033    0.034940
   10.300000    3.683374    4.159830    3.867781   -0.071154   -0.040167   -0.069841
   10.400000    3.685561    3.650337    4.030403   -0.053663    0.354663   -0.006008
   10.500000    3.544582    4.028277    4.471076   -0.050351    0.184092    0.140477
   10.600000    3.624175    3.496249    3.845222   -0.108940    0.180309    0.061530
   10.700000    3.314716    3.344951    4.084871   -0.112233    0.083847    0.246379
   10.800000    3.072263    3.361661    3.787414   -0.188478    0.110745    0.103137
   10.900000    3.409004    3.481769    3.914541   -0.223941    0.247889   -0.153295
   11.000000    3.358551    3.823141    3.598269    0.100267    0.369658    0.148796
   11.100000    3.439868    3.303238    3.560786   -0.190681    0.373648   -0.080044
   11.200000    3.312873    3.784830    3.489575   -0.101705    0.270658    0.046493
   11.300000    3.341965    3.704111    3.379666    0.158031    0.385305    0.098837
   11.400000    4.020990    3.885142    4.575189    0.224783    0.515495    0.699435
   11.500000    3.407741    3.707724    3.962916    0.167890    0.349035    0.200206
   11.600000    3.480389    3.522652    3.604441    0.098379    0.405309    0.084829
   11.700000    3.149238    4.228345    3.314809    0.286614   -0.214217   -0.036221
   11.800000    3.187693    3.179066    2.779378    0.002444    0.222841   -0.013132
   11.900000    3.478502    3.921540    3.491995   -0.294638   -0.020495   -0.266755
   12.000000    3.062014    3.234893    2.737179    0.021710    0.065159   -0.083123
   12.100000    3.719478    3.107139    2.877370   -0.355177    0.154058   -0.251585
   12.200000    2.701904    2.809598    2.960920   -0.005526    0.144196   -0.080533
   12.300000    2.608495    2.574462    2.800975    0.175992    0.202612    0.274345
   12.400000    2.533898    2.612274    2.795438    0.012401    0.144146    0.065579
   12.500000    2.639986    2.446109    2.780204   -0.025499    0.105140    0.064183
   12.600000    2.321237    2.261400    2.483506    0.137670    0.145604   -0.055773
   12.700000    2.245762    2.423423    2.326213    0.018858   -0.098987   -0.003738
   12.800000    2.149108    2.296384    2.184733    0.048882   -0.048696   -0.015421
   12.900000    1.928938    1.985449    2.253723   -0.048178   -0.110587   -0.172942
   13.000000    1.937393    2.146660    2.234082    0.119601    0.032696    0.005016
   13.100000    1.902312    1.992812    1.923628    0.095536   -0.073370   -0.168281
   13.200000    1.692218    1.889895    1.814110    0.036882   -0.016771    0.026372
   13.300000    1.733825    1.705180    1.807787    0.079562   -0.069526    0.003543
   13.400000    1.838907    1.851669    1.645440   -0.032986   -0.054135   -0.039446
   13.500000    1.452650    1.746930    1.644949    0.019841    0.095183   -0.042764
   14.000000    1.394002    1.395906    1.309564   -0.029133    0.019059    0.033803
   14.500000    1.321429    1.182901    1.240702   -0.062546    0.021780    0.004197
   15.000000    1.015202    0.984971    1.094385    0.025318   -0.008825   -0.069837
   15.500000    0.834604    0.843266    0.902370   -0.001167   -0.004193   -0.059281
   16.000000    0.828196    0.861891    0.847806   -0.021927    0.005490    0.039060
   16.500000    0.675562    0.786297    0.742273   -0.001727   -0.009907   -0.048580
   17.000000    0.758079    0.750846    0.776297   -0.017922    0.000790   -0.023489
   17.500000    0.659187    0.681267    0.709585   -0.027535    0.016074   -0.024443
   18.000000    0.629428    0.631859    0.614701    0.012933   -0.022216   -0.010922
   18.500000    0.592080    0.585532    0.551809   -0.014378    0.014435   -0.034860
   19.000000    0.554757    0.603628    0.530037    0.013226    0.012261   -0.003667
   19.500000    0.455700    0.477882    0.465337   -0.004460    0.015956   -0.000090
   20.000000    0.487567    0.436952    0.460822   -0.004976    0.020401    0.020921
   20.500000    0.626463    0.497618    0.448021   -0.050014    0.030971   -0.069435
   21.000000    0.528919    0.564775    0.535617    0.029100   -0.019911    0.037781
   21.500000    0.291019    0.310827    0.313114    0.006439   -0.001481    0.002947
   22.000000    0.302062    0.260085    0.291553    0.009427   -0.008173   -0.015356
   22.500000    0.248960    0.234344    0.259084   -0.011496    0.013579    0.009409
   23.000000    0.235801    0.245639    0.240397    0.000860    0.017189   -0.003738
   23.500000    0.210517    0.221335    0.202241    0.000896    0.006498   -0.009598
   24.000000    0.191490    0.189206    0.188302   -0.008016    0.006716   -0.002030
```

Every transition under 30 eV was moved up by the 0.859 eV that brings the gap to HSE06's, with its dipole kept, and ε₁ was found again. That takes the mean static permittivity from 3.98 to 3.66, with principal values from 3.58 to 3.71.

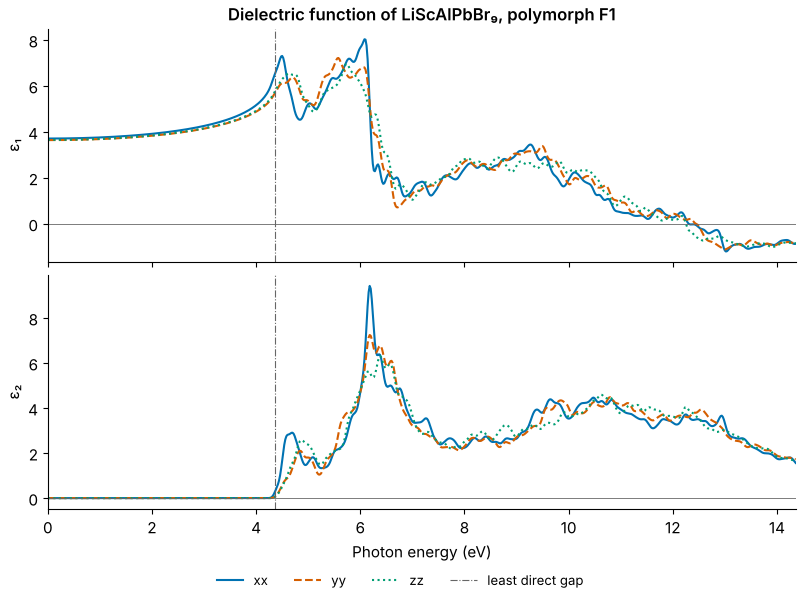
The real (top) and imaginary (bottom) diagonal parts of the dielectric tensor from independent transitions in r²SCAN+rVV10, moved up by 0.86 eV to HSE06's gap, smoothed by 0.05 eV.

The table gives the tensor that results, in the axes above, each value as a mean over 0.02 eV. The complex index is n + ik = √ε, the absorption coefficient is α = 4πk/λ, and the reflectance face on is |(√ε − 1)/(√ε + 1)|². In the table n, k and α are those of the mean of the tensor's diagonal, and R is the mean over its three principal polarisations.

| Energy (eV) | ε₁ xx | ε₁ yy | ε₁ zz | ε₁ xy | ε₁ xz | ε₁ yz | ε₂ xx | ε₂ yy | ε₂ zz | ε₂ xy | ε₂ xz | ε₂ yz | n | k | α (1/µm) | R (%) |
| --- | --- | --- | --- | --- | --- | --- | --- | --- | --- | --- | --- | --- | --- | --- | --- | --- |
| 0.0 | 3.71 | 3.64 | 3.65 | -0.01 | -0.01 | -0.06 | 0.00 | 0.00 | 0.00 | 0.00 | 0.00 | 0.00 | 1.914 | 0.000 | 0.00 | 9.8 |
| 0.5 | 3.72 | 3.65 | 3.66 | -0.01 | -0.01 | -0.06 | 0.00 | 0.00 | 0.00 | 0.00 | 0.00 | 0.00 | 1.917 | 0.000 | 0.00 | 9.9 |
| 1.0 | 3.75 | 3.68 | 3.69 | -0.01 | -0.01 | -0.06 | 0.00 | 0.00 | 0.00 | 0.00 | 0.00 | 0.00 | 1.926 | 0.000 | 0.00 | 10.0 |
| 1.5 | 3.82 | 3.74 | 3.75 | -0.01 | -0.01 | -0.06 | 0.00 | 0.00 | 0.00 | 0.00 | 0.00 | 0.00 | 1.941 | 0.000 | 0.00 | 10.2 |
| 2.0 | 3.91 | 3.83 | 3.84 | -0.01 | -0.01 | -0.07 | 0.00 | 0.00 | 0.00 | 0.00 | 0.00 | 0.00 | 1.965 | 0.000 | 0.00 | 10.6 |
| 2.5 | 4.05 | 3.96 | 3.97 | -0.01 | -0.01 | -0.08 | 0.00 | 0.00 | 0.00 | 0.00 | 0.00 | 0.00 | 1.998 | 0.000 | 0.00 | 11.1 |
| 3.0 | 4.26 | 4.14 | 4.15 | 0.00 | -0.01 | -0.09 | 0.00 | 0.00 | 0.00 | 0.00 | 0.00 | 0.00 | 2.045 | 0.000 | 0.00 | 11.8 |
| 3.4 | 4.49 | 4.35 | 4.37 | 0.00 | 0.00 | -0.10 | 0.00 | 0.00 | 0.00 | 0.00 | 0.00 | 0.00 | 2.098 | 0.000 | 0.00 | 12.6 |
| 3.5 | 4.57 | 4.41 | 4.43 | 0.00 | 0.00 | -0.11 | 0.00 | 0.00 | 0.00 | 0.00 | 0.00 | 0.00 | 2.114 | 0.000 | 0.00 | 12.8 |
| 3.6 | 4.66 | 4.48 | 4.51 | 0.01 | 0.01 | -0.11 | 0.00 | 0.00 | 0.00 | 0.00 | 0.00 | 0.00 | 2.133 | 0.000 | 0.00 | 13.1 |
| 3.7 | 4.75 | 4.56 | 4.59 | 0.01 | 0.01 | -0.12 | 0.00 | 0.00 | 0.00 | 0.00 | 0.00 | 0.00 | 2.153 | 0.000 | 0.00 | 13.4 |
| 3.8 | 4.86 | 4.65 | 4.68 | 0.01 | 0.01 | -0.12 | 0.00 | 0.00 | 0.00 | 0.00 | 0.00 | 0.00 | 2.175 | 0.000 | 0.00 | 13.7 |
| 3.9 | 5.00 | 4.75 | 4.79 | 0.02 | 0.02 | -0.13 | 0.00 | 0.00 | 0.00 | 0.00 | 0.00 | 0.00 | 2.201 | 0.000 | 0.00 | 14.1 |
| 4.0 | 5.15 | 4.87 | 4.91 | 0.02 | 0.03 | -0.14 | 0.00 | 0.00 | 0.00 | 0.00 | 0.00 | 0.00 | 2.231 | 0.000 | 0.00 | 14.5 |
| 4.1 | 5.35 | 5.01 | 5.06 | 0.03 | 0.05 | -0.16 | 0.00 | 0.00 | 0.00 | 0.00 | 0.00 | 0.00 | 2.268 | 0.000 | 0.00 | 15.0 |
| 4.2 | 5.62 | 5.19 | 5.25 | 0.05 | 0.08 | -0.17 | 0.00 | 0.00 | 0.00 | 0.00 | 0.00 | 0.00 | 2.314 | 0.000 | 0.00 | 15.7 |
| 4.3 | 6.05 | 5.43 | 5.50 | 0.07 | 0.14 | -0.20 | 0.00 | 0.00 | 0.00 | 0.00 | 0.00 | 0.00 | 2.380 | 0.000 | 0.00 | 16.6 |
| 4.4 | 6.62 | 5.84 | 5.91 | 0.08 | 0.22 | -0.27 | 1.28 | 0.17 | 0.18 | 0.09 | 0.34 | 0.02 | 2.477 | 0.110 | 4.90 | 18.2 |
| 4.5 | 7.82 | 6.16 | 6.32 | 0.11 | 0.42 | -0.41 | 2.23 | 0.90 | 0.76 | -0.52 | 0.96 | -0.28 | 2.612 | 0.248 | 11.30 | 20.3 |
| 4.6 | 5.91 | 5.90 | 6.44 | 0.43 | -0.50 | -0.31 | 2.92 | 1.00 | 0.98 | 0.29 | 0.57 | -0.23 | 2.488 | 0.328 | 15.30 | 19.2 |
| 4.7 | 5.69 | 6.43 | 6.14 | 0.26 | -0.20 | -0.22 | 4.60 | 1.63 | 1.98 | 0.95 | -0.55 | -0.41 | 2.526 | 0.542 | 25.81 | 21.1 |
| 4.8 | 4.60 | 6.15 | 6.51 | -0.27 | -0.08 | -0.22 | 2.61 | 2.09 | 2.26 | 1.08 | -0.03 | -0.46 | 2.446 | 0.475 | 23.10 | 19.5 |
| 4.9 | 4.47 | 4.75 | 5.14 | -0.88 | 0.00 | 0.24 | 1.40 | 2.03 | 1.96 | 0.75 | 0.56 | 0.14 | 2.225 | 0.404 | 20.08 | 16.1 |
| 5.0 | 5.32 | 5.29 | 5.48 | -0.99 | -0.46 | -0.33 | 1.68 | 2.25 | 1.65 | 0.01 | 0.31 | 0.22 | 2.350 | 0.396 | 20.07 | 17.5 |
| 5.1 | 5.35 | 5.17 | 4.88 | -0.45 | -0.08 | 0.25 | 2.15 | 1.98 | 2.29 | -0.43 | 0.12 | -0.25 | 2.312 | 0.463 | 23.91 | 17.3 |
| 5.2 | 5.05 | 5.68 | 4.93 | -0.12 | -0.27 | -0.09 | 1.19 | 0.89 | 1.50 | -0.29 | 0.37 | -0.15 | 2.300 | 0.260 | 13.69 | 16.1 |
| 5.3 | 5.60 | 6.55 | 5.86 | 0.17 | -0.32 | -0.16 | 1.30 | 1.22 | 1.69 | -0.14 | 0.19 | -0.04 | 2.467 | 0.285 | 15.29 | 18.5 |
| 5.4 | 6.02 | 6.38 | 5.92 | 0.08 | -0.11 | 0.05 | 1.51 | 1.73 | 1.77 | -0.21 | 0.22 | -0.17 | 2.494 | 0.335 | 18.33 | 19.1 |
| 5.5 | 6.07 | 6.64 | 5.82 | 0.14 | -0.49 | -0.26 | 2.39 | 2.13 | 2.25 | -0.02 | 0.85 | -0.01 | 2.525 | 0.447 | 24.91 | 20.2 |
| 5.6 | 6.54 | 7.70 | 5.98 | 0.00 | -0.75 | -0.25 | 1.80 | 3.27 | 2.01 | 0.45 | 0.41 | -0.34 | 2.634 | 0.448 | 25.44 | 21.4 |
| 5.7 | 7.06 | 7.41 | 7.01 | 0.20 | -1.20 | -0.41 | 2.78 | 3.63 | 2.41 | 0.75 | -0.36 | -0.35 | 2.730 | 0.538 | 31.08 | 23.0 |
| 5.8 | 7.47 | 6.16 | 6.49 | -0.64 | -0.73 | -0.24 | 3.25 | 3.46 | 3.66 | 0.76 | -1.00 | -0.65 | 2.670 | 0.647 | 38.04 | 23.1 |
| 5.9 | 6.71 | 6.16 | 6.73 | -1.26 | 0.01 | 0.26 | 4.45 | 4.26 | 4.97 | 0.51 | -0.11 | -0.60 | 2.693 | 0.847 | 50.64 | 25.2 |
| 6.0 | 7.58 | 6.49 | 6.36 | -0.84 | -1.63 | 0.57 | 4.99 | 5.46 | 4.88 | -0.78 | -0.31 | -0.31 | 2.768 | 0.923 | 56.13 | 26.4 |
| 6.1 | 8.52 | 7.28 | 6.02 | -2.15 | -1.27 | 1.01 | 5.37 | 5.90 | 5.26 | -0.81 | -0.50 | 0.15 | 2.863 | 0.963 | 59.51 | 27.6 |
| 6.2 | 4.07 | 4.68 | 4.47 | 0.02 | 0.32 | -0.21 | 10.22 | 7.63 | 5.04 | -3.60 | -2.27 | 0.82 | 2.571 | 1.484 | 93.26 | 29.8 |
| 6.3 | 1.78 | 3.92 | 4.87 | 1.67 | 0.73 | -0.70 | 5.05 | 5.90 | 5.34 | -0.09 | -0.47 | -0.27 | 2.236 | 1.214 | 77.55 | 26.9 |
| 6.4 | 0.51 | 2.41 | 2.98 | 1.78 | 1.58 | -0.17 | 6.03 | 6.37 | 6.04 | -1.21 | -0.25 | -0.19 | 2.052 | 1.498 | 97.15 | 30.6 |
| 6.5 | 2.10 | 2.55 | 3.19 | 0.90 | 0.78 | 0.58 | 4.38 | 5.14 | 5.41 | -0.09 | -0.04 | -0.41 | 2.029 | 1.227 | 80.81 | 24.7 |
| 6.6 | 2.24 | 2.62 | 2.36 | 0.60 | 0.09 | 0.18 | 5.64 | 6.55 | 5.80 | 0.56 | 0.27 | 0.19 | 2.106 | 1.423 | 95.21 | 27.8 |
| 6.7 | 2.48 | 0.83 | 1.41 | 0.16 | -0.09 | 0.09 | 4.34 | 4.78 | 4.52 | 0.48 | 0.17 | -0.02 | 1.787 | 1.272 | 86.41 | 24.1 |
| 6.8 | 0.92 | 0.61 | 1.55 | -0.35 | 0.60 | 0.20 | 4.18 | 3.92 | 4.18 | 0.27 | -0.02 | -0.21 | 1.619 | 1.264 | 87.10 | 23.8 |
| 6.9 | 1.71 | 1.33 | 1.89 | 0.33 | 0.14 | 0.31 | 3.59 | 3.75 | 4.66 | 0.15 | -0.45 | -0.07 | 1.727 | 1.158 | 81.00 | 21.3 |
| 7.0 | 1.53 | 1.56 | 0.65 | 0.02 | 0.22 | 0.39 | 3.45 | 3.50 | 4.01 | -0.09 | 0.45 | 0.22 | 1.598 | 1.143 | 81.10 | 20.8 |
| 7.1 | 1.98 | 1.54 | 1.24 | -0.22 | 0.20 | 0.40 | 2.98 | 2.91 | 2.82 | -0.05 | 0.05 | -0.14 | 1.564 | 0.927 | 66.73 | 16.2 |
| 7.2 | 2.06 | 1.77 | 1.97 | -0.27 | -0.29 | 0.03 | 3.29 | 2.50 | 2.51 | -0.32 | -0.35 | 0.22 | 1.629 | 0.849 | 61.95 | 14.5 |
| 7.3 | 1.34 | 1.44 | 1.83 | 0.21 | 0.14 | -0.02 | 3.87 | 2.95 | 3.35 | -0.45 | -0.32 | 0.37 | 1.621 | 1.045 | 77.34 | 18.5 |
| 7.4 | 1.38 | 1.73 | 1.72 | 0.41 | 0.02 | 0.00 | 2.68 | 2.89 | 2.73 | -0.14 | -0.19 | -0.27 | 1.551 | 0.892 | 66.87 | 15.2 |
| 7.5 | 1.52 | 1.49 | 1.82 | 0.50 | 0.24 | -0.03 | 2.29 | 2.27 | 2.43 | 0.08 | -0.14 | 0.00 | 1.490 | 0.782 | 59.44 | 12.9 |
| 7.6 | 1.99 | 2.08 | 2.04 | 0.16 | 0.11 | -0.17 | 2.60 | 2.24 | 2.50 | 0.15 | -0.19 | 0.02 | 1.616 | 0.757 | 58.33 | 12.9 |
| 7.7 | 2.11 | 2.31 | 2.05 | 0.39 | 0.40 | -0.03 | 2.69 | 2.14 | 2.36 | 0.03 | -0.22 | -0.25 | 1.640 | 0.731 | 57.04 | 12.8 |
| 7.8 | 1.97 | 2.20 | 2.65 | 0.28 | 0.23 | 0.04 | 2.67 | 2.13 | 2.28 | 0.12 | -0.05 | -0.09 | 1.666 | 0.708 | 55.94 | 12.6 |
| 7.9 | 2.11 | 2.53 | 2.51 | 0.18 | 0.15 | -0.07 | 2.14 | 1.98 | 2.11 | 0.25 | -0.11 | -0.26 | 1.665 | 0.623 | 49.90 | 11.1 |
| 8.0 | 2.29 | 2.67 | 2.70 | 0.08 | 0.25 | -0.05 | 2.31 | 2.33 | 2.81 | 0.21 | 0.05 | 0.02 | 1.749 | 0.710 | 57.53 | 13.2 |
| 8.1 | 2.57 | 2.72 | 2.98 | 0.13 | 0.29 | 0.04 | 2.50 | 2.83 | 2.96 | 0.17 | 0.00 | -0.26 | 1.825 | 0.757 | 62.14 | 14.7 |
| 8.2 | 2.51 | 2.39 | 2.50 | -0.02 | 0.28 | 0.03 | 2.81 | 2.61 | 2.69 | 0.30 | 0.22 | -0.06 | 1.750 | 0.773 | 64.23 | 14.2 |
| 8.3 | 2.55 | 2.62 | 2.90 | -0.06 | 0.05 | 0.07 | 2.46 | 2.29 | 2.85 | 0.18 | 0.14 | -0.23 | 1.786 | 0.709 | 59.62 | 13.6 |
| 8.4 | 2.63 | 2.65 | 2.36 | -0.28 | -0.09 | 0.13 | 2.80 | 2.49 | 2.92 | -0.07 | -0.05 | -0.24 | 1.773 | 0.772 | 65.70 | 14.5 |
| 8.5 | 2.36 | 2.19 | 2.63 | 0.17 | -0.16 | 0.34 | 2.23 | 2.49 | 2.47 | 0.11 | 0.03 | -0.21 | 1.701 | 0.706 | 60.79 | 12.9 |
| 8.6 | 2.63 | 2.22 | 2.96 | 0.07 | 0.04 | 0.24 | 2.64 | 2.62 | 2.66 | -0.13 | -0.22 | -0.04 | 1.777 | 0.743 | 64.80 | 14.1 |
| 8.7 | 2.68 | 2.80 | 2.80 | 0.17 | 0.01 | 0.07 | 2.13 | 2.20 | 2.86 | -0.22 | -0.13 | -0.01 | 1.791 | 0.669 | 58.99 | 13.1 |
| 8.8 | 2.72 | 2.64 | 2.30 | 0.26 | 0.14 | 0.00 | 2.78 | 2.70 | 3.39 | 0.34 | 0.04 | -0.15 | 1.797 | 0.823 | 73.37 | 15.5 |
| 8.9 | 2.82 | 2.93 | 2.11 | 0.03 | 0.26 | 0.11 | 2.65 | 2.37 | 3.43 | 0.21 | -0.01 | -0.18 | 1.798 | 0.784 | 70.69 | 15.1 |
| 9.0 | 2.99 | 3.14 | 2.65 | 0.11 | 0.09 | 0.32 | 2.38 | 2.71 | 2.50 | 0.33 | 0.17 | -0.19 | 1.844 | 0.686 | 62.54 | 13.9 |
| 9.1 | 2.92 | 2.90 | 2.66 | -0.29 | 0.04 | 0.09 | 3.04 | 2.77 | 2.96 | 0.24 | 0.14 | -0.02 | 1.856 | 0.788 | 72.64 | 15.5 |
| 9.2 | 3.33 | 3.13 | 2.48 | -0.23 | -0.10 | 0.26 | 2.93 | 2.90 | 2.84 | 0.08 | -0.17 | -0.18 | 1.888 | 0.765 | 71.36 | 15.5 |
| 9.3 | 3.69 | 3.30 | 2.73 | -0.29 | 0.26 | 0.27 | 3.67 | 2.96 | 3.36 | -0.22 | -0.09 | -0.21 | 1.986 | 0.839 | 79.05 | 17.6 |
| 9.4 | 3.12 | 3.05 | 2.31 | -0.26 | 0.20 | 0.20 | 3.78 | 3.09 | 3.15 | -0.07 | 0.07 | 0.08 | 1.898 | 0.881 | 83.90 | 17.3 |
| 9.5 | 2.88 | 3.67 | 2.68 | 0.06 | 0.08 | 0.35 | 3.43 | 3.61 | 2.99 | -0.27 | -0.29 | 0.06 | 1.952 | 0.856 | 82.43 | 17.4 |
| 9.6 | 2.77 | 2.67 | 2.47 | 0.37 | 0.45 | -0.05 | 4.36 | 3.92 | 3.28 | -0.63 | -0.15 | 0.44 | 1.911 | 1.008 | 98.12 | 19.5 |
| 9.7 | 2.08 | 2.88 | 2.55 | 0.28 | 0.62 | -0.33 | 3.99 | 3.69 | 3.01 | 0.21 | 0.23 | -0.01 | 1.851 | 0.962 | 94.56 | 18.4 |
| 9.8 | 1.89 | 2.56 | 2.79 | 0.18 | 0.29 | -0.28 | 4.50 | 4.51 | 3.36 | 0.20 | 0.34 | -0.08 | 1.896 | 1.087 | 107.97 | 20.8 |
| 9.9 | 1.32 | 1.79 | 2.35 | 0.02 | 0.32 | 0.09 | 3.76 | 3.99 | 3.89 | 0.34 | 0.32 | -0.28 | 1.747 | 1.110 | 111.41 | 20.5 |
| 10.0 | 2.01 | 1.58 | 2.14 | 0.11 | -0.19 | 0.23 | 3.48 | 4.26 | 3.47 | 0.40 | 0.28 | -0.48 | 1.747 | 1.069 | 108.35 | 19.6 |
| 10.1 | 2.51 | 2.24 | 2.46 | 0.15 | -0.32 | 0.46 | 3.76 | 4.02 | 3.89 | 0.04 | 0.34 | 0.09 | 1.868 | 1.043 | 106.74 | 19.9 |
| 10.2 | 2.17 | 1.70 | 2.08 | -0.03 | -0.28 | 0.00 | 4.08 | 3.83 | 3.43 | 0.34 | 0.11 | -0.12 | 1.768 | 1.069 | 110.53 | 19.7 |
| 10.3 | 1.91 | 1.94 | 2.11 | -0.15 | -0.12 | 0.14 | 4.32 | 3.79 | 3.91 | 0.35 | -0.01 | 0.21 | 1.797 | 1.115 | 116.42 | 20.7 |
| 10.4 | 1.65 | 2.03 | 2.35 | -0.43 | -0.12 | 0.06 | 4.31 | 4.08 | 4.09 | 0.01 | -0.03 | 0.08 | 1.821 | 1.142 | 120.40 | 21.5 |
| 10.5 | 1.03 | 1.51 | 1.91 | -0.16 | 0.13 | 0.22 | 4.68 | 4.60 | 4.55 | -0.06 | -0.10 | 0.14 | 1.779 | 1.296 | 137.92 | 24.5 |
| 10.6 | 1.69 | 1.67 | 2.01 | -0.05 | 0.11 | 0.02 | 4.53 | 4.25 | 4.81 | 0.06 | 0.04 | 0.09 | 1.824 | 1.242 | 133.38 | 23.3 |
| 10.7 | 0.94 | 1.91 | 1.35 | -0.16 | 0.31 | 0.00 | 4.03 | 3.92 | 4.39 | 0.06 | 0.09 | -0.08 | 1.695 | 1.214 | 131.61 | 22.6 |
| 10.8 | 1.17 | 1.16 | 1.12 | -0.13 | 0.15 | 0.22 | 4.52 | 4.77 | 4.72 | -0.22 | 0.23 | 0.21 | 1.726 | 1.353 | 148.10 | 25.5 |
| 10.9 | 0.41 | 1.11 | 0.74 | 0.13 | 0.11 | 0.20 | 3.94 | 4.00 | 3.87 | 0.08 | 0.18 | -0.18 | 1.543 | 1.276 | 140.96 | 23.9 |
| 11.0 | 0.51 | 0.92 | 1.16 | -0.22 | -0.14 | -0.08 | 3.94 | 3.96 | 3.68 | -0.05 | 0.09 | 0.00 | 1.552 | 1.243 | 138.62 | 23.1 |
| 11.1 | 0.45 | 1.06 | 1.30 | -0.27 | -0.03 | 0.39 | 3.67 | 4.17 | 3.96 | -0.07 | -0.06 | -0.30 | 1.578 | 1.247 | 140.26 | 23.3 |
| 11.2 | 0.43 | 0.37 | 0.89 | -0.08 | 0.11 | 0.40 | 3.70 | 4.24 | 4.31 | -0.23 | -0.02 | -0.26 | 1.530 | 1.334 | 151.38 | 25.2 |
| 11.3 | 0.37 | 0.64 | 0.97 | -0.18 | 0.20 | 0.23 | 3.61 | 3.98 | 4.14 | -0.07 | -0.10 | 0.10 | 1.521 | 1.285 | 147.19 | 24.2 |
| 11.4 | 0.36 | 0.40 | 0.24 | -0.19 | 0.06 | 0.12 | 3.44 | 3.99 | 3.71 | -0.27 | 0.26 | -0.17 | 1.425 | 1.303 | 150.51 | 24.8 |
| 11.5 | 0.10 | 0.41 | 0.87 | 0.02 | 0.02 | 0.30 | 3.43 | 3.69 | 4.15 | -0.45 | 0.31 | -0.07 | 1.457 | 1.289 | 150.22 | 24.5 |
| 11.6 | 0.36 | 0.48 | 0.47 | 0.01 | -0.10 | 0.28 | 3.00 | 3.64 | 4.08 | -0.08 | 0.08 | -0.03 | 1.420 | 1.257 | 147.79 | 23.6 |
| 11.7 | 0.52 | 0.60 | 0.30 | 0.10 | -0.02 | 0.35 | 3.22 | 3.71 | 3.85 | -0.02 | 0.25 | 0.11 | 1.432 | 1.255 | 148.85 | 23.6 |
| 11.8 | 0.51 | 0.64 | 0.03 | 0.17 | 0.10 | 0.39 | 3.57 | 3.80 | 3.49 | 0.02 | 0.03 | 0.29 | 1.421 | 1.274 | 152.34 | 24.4 |
| 11.9 | 0.47 | 0.06 | 0.36 | -0.02 | -0.11 | 0.16 | 3.48 | 3.37 | 3.71 | 0.07 | -0.05 | 0.40 | 1.384 | 1.271 | 153.29 | 24.3 |
| 12.0 | 0.19 | 0.47 | 0.23 | 0.12 | 0.17 | 0.11 | 3.37 | 3.51 | 3.60 | -0.18 | 0.04 | 0.14 | 1.379 | 1.267 | 154.12 | 24.1 |
| 12.1 | 0.41 | 0.47 | 0.21 | 0.36 | 0.10 | 0.24 | 3.15 | 3.60 | 3.59 | 0.06 | 0.00 | 0.12 | 1.384 | 1.245 | 152.73 | 23.7 |
| 12.2 | 0.61 | 0.16 | 0.77 | 0.20 | 0.54 | 0.32 | 3.60 | 3.58 | 3.68 | 0.30 | 0.43 | 0.71 | 1.444 | 1.253 | 155.00 | 24.0 |
| 12.3 | -0.17 | 0.02 | -0.63 | -0.06 | -0.44 | -0.18 | 3.48 | 3.41 | 3.74 | 0.11 | 0.31 | 0.37 | 1.284 | 1.381 | 172.16 | 27.7 |
| 12.4 | 0.01 | -0.03 | -0.48 | -0.22 | -0.37 | -0.14 | 3.48 | 4.15 | 3.98 | 0.15 | 0.21 | 0.21 | 1.361 | 1.421 | 178.56 | 28.2 |
| 12.5 | -0.19 | 0.12 | -0.46 | -0.02 | -0.35 | -0.52 | 3.62 | 3.98 | 3.35 | 0.08 | 0.01 | 0.06 | 1.318 | 1.385 | 175.41 | 28.0 |
| 12.6 | 0.11 | -0.19 | -0.63 | -0.20 | -0.16 | -0.06 | 3.34 | 3.70 | 3.16 | 0.13 | -0.03 | 0.16 | 1.259 | 1.350 | 172.40 | 27.5 |
| 12.7 | -0.65 | -0.91 | -0.61 | -0.25 | -0.21 | -0.13 | 3.05 | 3.50 | 3.13 | -0.28 | 0.10 | 0.06 | 1.136 | 1.420 | 182.78 | 31.0 |
| 12.8 | -0.25 | -0.74 | -0.75 | -0.17 | -0.17 | -0.01 | 2.96 | 2.95 | 2.71 | 0.03 | -0.04 | 0.14 | 1.084 | 1.326 | 172.00 | 29.1 |
| 12.9 | 0.20 | -0.74 | -0.40 | -0.37 | -0.36 | 0.05 | 3.46 | 3.07 | 3.08 | -0.34 | -0.15 | 0.13 | 1.205 | 1.329 | 173.70 | 28.2 |
| 13.0 | -1.81 | -1.35 | -0.76 | 0.52 | 0.33 | -0.21 | 3.07 | 2.82 | 3.13 | 0.00 | -0.15 | 0.35 | 0.993 | 1.515 | 199.59 | 36.5 |
| 13.1 | -1.07 | -1.04 | -0.88 | 0.16 | 0.19 | -0.05 | 2.73 | 2.70 | 2.94 | -0.07 | 0.02 | 0.21 | 0.991 | 1.407 | 186.86 | 33.4 |
| 13.2 | -0.96 | -0.91 | -0.86 | 0.05 | -0.08 | -0.15 | 2.78 | 2.52 | 2.87 | -0.04 | 0.02 | 0.18 | 0.990 | 1.376 | 184.03 | 32.3 |
| 13.3 | -0.76 | -0.87 | -0.89 | 0.02 | -0.09 | -0.17 | 2.72 | 2.55 | 2.65 | -0.04 | 0.06 | 0.10 | 0.982 | 1.343 | 181.10 | 31.5 |
| 13.4 | -1.07 | -0.94 | -1.08 | 0.09 | -0.12 | -0.16 | 2.61 | 2.22 | 2.41 | 0.06 | -0.11 | 0.09 | 0.892 | 1.351 | 183.46 | 34.0 |
| 13.5 | -1.08 | -0.68 | -0.94 | 0.04 | -0.08 | -0.22 | 2.26 | 2.27 | 2.30 | 0.05 | -0.07 | 0.12 | 0.880 | 1.295 | 177.17 | 32.4 |
| 13.6 | -0.99 | -0.87 | -0.96 | 0.00 | -0.05 | -0.15 | 2.24 | 2.44 | 2.30 | -0.03 | -0.05 | 0.06 | 0.886 | 1.312 | 180.90 | 32.9 |
| 13.7 | -1.02 | -0.97 | -0.82 | 0.02 | -0.08 | -0.23 | 1.99 | 2.33 | 2.23 | 0.01 | -0.08 | -0.21 | 0.849 | 1.287 | 178.73 | 33.5 |
| 13.8 | -0.83 | -0.80 | -0.86 | 0.13 | 0.06 | 0.07 | 1.99 | 2.12 | 2.16 | 0.00 | -0.06 | -0.05 | 0.844 | 1.241 | 173.59 | 31.7 |
| 13.9 | -0.85 | -0.98 | -1.08 | 0.01 | -0.06 | -0.11 | 1.98 | 2.14 | 1.99 | 0.16 | -0.14 | 0.01 | 0.802 | 1.271 | 179.00 | 34.2 |
| 14.0 | -0.89 | -0.95 | -0.91 | -0.05 | 0.09 | 0.02 | 1.67 | 1.88 | 1.79 | 0.02 | -0.15 | -0.03 | 0.736 | 1.207 | 171.33 | 34.2 |
| 14.1 | -0.66 | -0.74 | -0.84 | -0.03 | 0.03 | -0.05 | 1.70 | 1.85 | 1.72 | 0.02 | 0.07 | -0.05 | 0.761 | 1.153 | 164.72 | 31.3 |
| 14.2 | -0.60 | -0.68 | -0.79 | -0.06 | -0.03 | -0.06 | 1.73 | 1.74 | 1.80 | 0.06 | 0.00 | 0.03 | 0.773 | 1.136 | 163.47 | 30.2 |
| 14.3 | -0.90 | -0.83 | -0.72 | -0.04 | 0.04 | -0.01 | 1.85 | 1.71 | 1.69 | -0.02 | -0.07 | -0.10 | 0.746 | 1.171 | 169.69 | 32.5 |
| 14.5 | -0.79 | -0.88 | -0.75 | -0.10 | 0.03 | -0.13 | 1.35 | 1.64 | 1.51 | 0.04 | -0.01 | 0.00 | 0.669 | 1.121 | 164.76 | 33.8 |
| 15.0 | -0.71 | -0.68 | -0.68 | 0.09 | 0.00 | -0.02 | 1.45 | 1.38 | 1.29 | 0.06 | 0.05 | 0.01 | 0.652 | 1.055 | 160.39 | 32.2 |
| 15.5 | -0.55 | -0.50 | -0.56 | 0.00 | -0.04 | 0.00 | 1.13 | 1.23 | 1.13 | 0.02 | 0.05 | 0.05 | 0.611 | 0.954 | 149.83 | 30.3 |
| 16.0 | -0.36 | -0.30 | -0.38 | -0.01 | -0.02 | 0.02 | 1.02 | 1.01 | 0.91 | 0.02 | 0.02 | 0.01 | 0.588 | 0.834 | 135.19 | 27.0 |
| 16.5 | -0.33 | -0.26 | -0.30 | -0.01 | 0.01 | 0.01 | 0.90 | 0.94 | 0.87 | 0.00 | 0.01 | -0.03 | 0.571 | 0.788 | 131.80 | 26.1 |
| 17.0 | -0.21 | -0.18 | -0.19 | 0.00 | -0.03 | 0.02 | 0.78 | 0.81 | 0.77 | -0.03 | -0.02 | 0.00 | 0.556 | 0.708 | 121.98 | 23.9 |
| 17.5 | -0.01 | -0.10 | -0.03 | -0.01 | -0.01 | 0.05 | 0.72 | 0.80 | 0.72 | -0.02 | -0.04 | 0.03 | 0.592 | 0.630 | 111.74 | 19.3 |
| 18.0 | -0.04 | -0.01 | -0.01 | 0.05 | 0.01 | -0.03 | 0.77 | 0.75 | 0.73 | -0.06 | -0.01 | 0.01 | 0.603 | 0.620 | 113.18 | 18.3 |
| 18.5 | -0.04 | -0.06 | -0.08 | 0.03 | 0.01 | 0.00 | 0.68 | 0.65 | 0.69 | -0.01 | 0.01 | -0.01 | 0.555 | 0.607 | 113.83 | 20.3 |
| 19.0 | 0.07 | 0.03 | 0.06 | 0.01 | -0.02 | 0.02 | 0.64 | 0.59 | 0.60 | 0.02 | -0.03 | 0.00 | 0.578 | 0.529 | 101.86 | 16.6 |
| 19.5 | 0.08 | 0.05 | 0.03 | 0.01 | 0.02 | -0.01 | 0.60 | 0.59 | 0.60 | -0.01 | -0.02 | 0.00 | 0.571 | 0.523 | 103.30 | 16.7 |
| 20.0 | 0.11 | 0.06 | 0.11 | -0.01 | 0.02 | 0.02 | 0.52 | 0.51 | 0.51 | 0.03 | -0.01 | 0.02 | 0.555 | 0.462 | 93.60 | 15.6 |
| 20.5 | 0.18 | 0.17 | 0.18 | 0.00 | -0.01 | 0.01 | 0.57 | 0.55 | 0.50 | 0.00 | -0.04 | -0.01 | 0.612 | 0.442 | 91.81 | 12.4 |
| 21.0 | 0.22 | 0.20 | 0.21 | 0.00 | 0.00 | 0.00 | 0.42 | 0.39 | 0.43 | 0.02 | 0.00 | 0.02 | 0.579 | 0.355 | 75.63 | 11.6 |
| 21.5 | 0.26 | 0.21 | 0.27 | -0.12 | -0.04 | 0.02 | 0.48 | 0.41 | 0.59 | 0.00 | 0.06 | 0.01 | 0.634 | 0.390 | 84.91 | 10.6 |
| 22.0 | 0.13 | 0.14 | 0.21 | 0.08 | 0.03 | -0.01 | 0.52 | 0.63 | 0.61 | 0.05 | 0.04 | 0.00 | 0.620 | 0.474 | 105.62 | 13.4 |
| 22.5 | 0.11 | 0.09 | 0.09 | -0.01 | 0.00 | 0.01 | 0.32 | 0.31 | 0.31 | 0.00 | 0.01 | 0.00 | 0.462 | 0.340 | 77.65 | 18.0 |
| 23.0 | 0.18 | 0.20 | 0.18 | 0.00 | 0.01 | 0.00 | 0.28 | 0.26 | 0.28 | 0.00 | 0.01 | 0.01 | 0.509 | 0.270 | 62.89 | 13.4 |
| 23.5 | 0.23 | 0.25 | 0.23 | 0.01 | 0.00 | 0.00 | 0.23 | 0.24 | 0.25 | 0.00 | 0.00 | 0.00 | 0.535 | 0.225 | 53.70 | 11.1 |
| 24.0 | 0.27 | 0.26 | 0.26 | 0.02 | 0.01 | 0.00 | 0.23 | 0.22 | 0.22 | 0.00 | -0.01 | 0.01 | 0.555 | 0.204 | 49.55 | 9.8 |
| 24.5 | 0.30 | 0.30 | 0.30 | 0.00 | 0.00 | -0.01 | 0.19 | 0.19 | 0.20 | -0.01 | -0.01 | 0.01 | 0.574 | 0.169 | 41.99 | 8.4 |
| 25.0 | 0.33 | 0.33 | 0.32 | 0.00 | 0.00 | -0.01 | 0.17 | 0.18 | 0.18 | 0.00 | 0.00 | 0.00 | 0.590 | 0.151 | 38.25 | 7.5 |

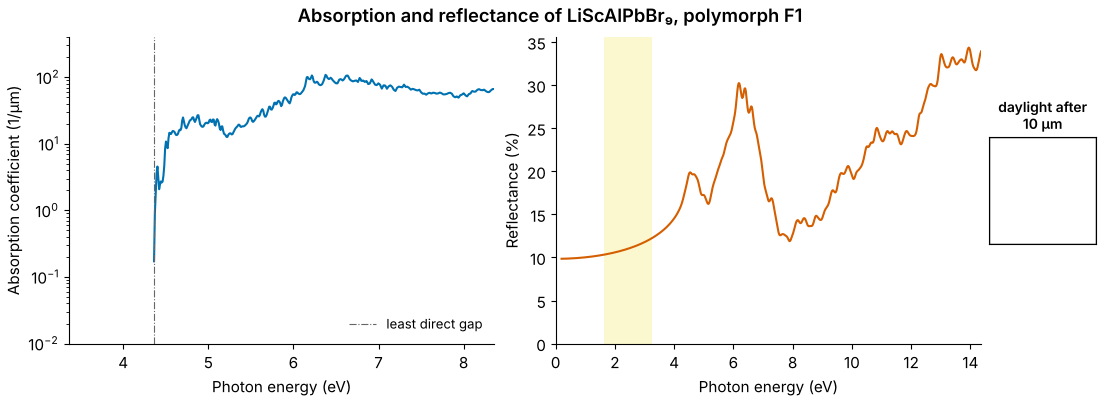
The absorption coefficient of the mean permittivity (left), and the reflectance face on as a mean over polarisations, smoothed by 0.05 eV (middle), moved up by 0.86 eV to HSE06's gap. Yellow marks the visible range. The square is the colour of daylight after 10 µm of the crystal, with no loss to reflection.

Daylight that has passed 10 µm of the crystal has the CIELAB coordinates L* 100, a* 0, b* 0, which is colourless. With no shift it has L* 100, a* 0, b* 0, which is colourless. Daylight and the eye are the CIE's standards, D65 and the observer of 1931. Excitons, which are left out, absorb below the gap, and so could colour it.

These are the most prominent peaks of the mean ε₂ between bands below 14 eV, after smoothing by 0.1 eV. The shares are those of the transitions within 0.25 eV of each, by the shells on which they start and end.

| Energy (eV) | ε₂ | Largest shares |
| --- | --- | --- |
| 4.82 | 2.08 | Br p → Sc d 82% |
| 6.22 | 6.67 | Br p → Sc d 35%, Br p → Pb p 30% and Br p → Br p 19% |
| 10.74 | 4.32 | Br p → Br d 33%, Br p → Br p 26% and Br p → Br s 8% |

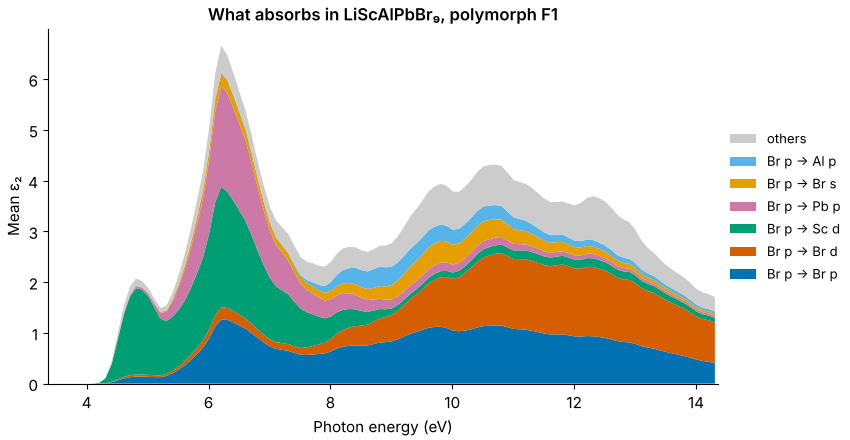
The mean ε₂, moved up by 0.86 eV to HSE06's gap, smoothed by 0.1 eV and split by the shells on which its transitions start and end. The shares are those at the coarser mesh's points, by the states' weights in the atoms' spheres.

#### Energy loss and films

A fast electron loses energy in proportion to −Im(1/ε), which peaks at a plasmon, where ε₁ passes through zero. A peak at which ε₁ stays far from zero comes from transitions between bands, and the main plasmon can lie above the range shown. Local fields, which are left out, move such peaks, and transitions above 30 eV count here only by their static part.

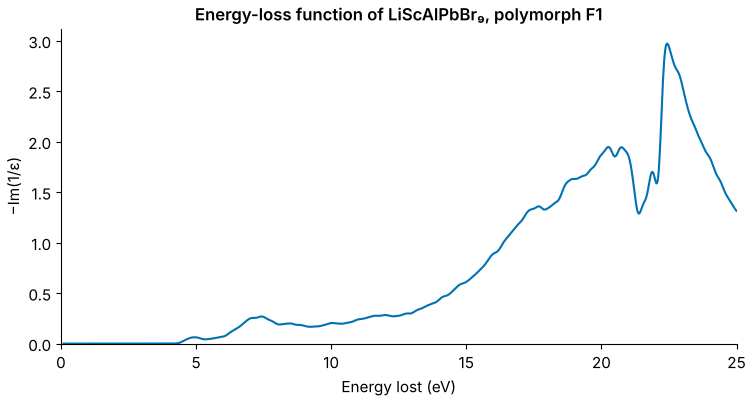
The loss function of the mean permittivity, as fast electrons would see it at small angles, moved up by 0.86 eV to HSE06's gap, smoothed by 0.1 eV.

| Peak (eV) | −Im(1/ε) | ε₁ there | ε₂ there |
| --- | --- | --- | --- |
| 20.26 | 1.95 | 0.11 | 0.48 |
| 22.44 | 2.97 | 0.07 | 0.31 |

A free-standing film of thickness d passes the share |(1 − r²) e^(iδ) / (1 − r² e^(2iδ))|² of the light, with r = (√ε − 1)/(√ε + 1) and δ = 2π √ε d/λ. The table gives it in %, for the mean permittivity.

| Wavelength (nm) | 50 nm | 200 nm | 1000 nm |
| --- | --- | --- | --- |
| 193 | 0.7 | 0.0 | 0.0 |
| 248 | 29.3 | 1.3 | 0.0 |
| 355 | 62.0 | 63.2 | 94.5 |
| 405 | 62.0 | 99.6 | 90.8 |
| 486 | 65.7 | 68.9 | 79.3 |
| 589 | 71.3 | 71.0 | 73.3 |
| 656 | 74.6 | 85.3 | 99.6 |
| 1064 | 87.3 | 77.7 | 70.3 |
| 1550 | 93.4 | 67.1 | 67.2 |
| 2500 | 97.3 | 75.3 | 67.5 |

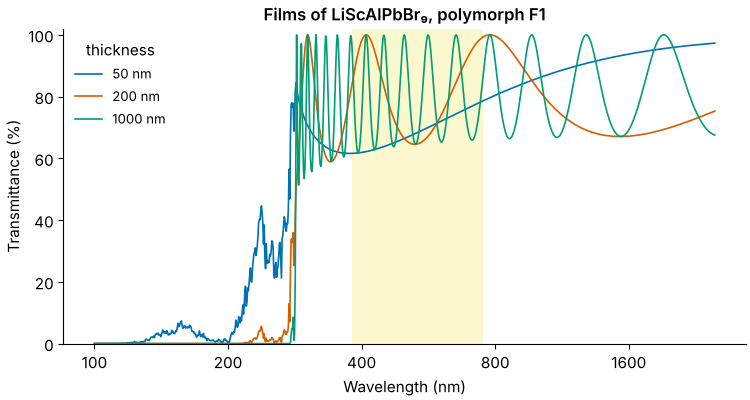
The transmittance of free-standing films of fine grains, with their interference fringes, moved up by 0.86 eV to HSE06's gap. Yellow marks the visible range.

#### Refractive index

Under the gap the principal indices are the roots of the tensor's eigenvalues, and the birefringence is the greatest less the least. The lattice's part, which lowers the index in the infrared, is left out.

| Wavelength (nm) | Least | Middle | Greatest | Mean | Birefringence |
| --- | --- | --- | --- | --- | --- |
| 355 | 2.076 | 2.126 | 2.136 | 2.113 | 0.060 |
| 405 | 2.021 | 2.064 | 2.070 | 2.052 | 0.050 |
| 486 | 1.975 | 2.013 | 2.017 | 2.002 | 0.043 |
| 589 | 1.946 | 1.981 | 1.985 | 1.971 | 0.039 |
| 656 | 1.934 | 1.969 | 1.972 | 1.959 | 0.038 |
| 1064 | 1.908 | 1.940 | 1.943 | 1.930 | 0.035 |
| 1550 | 1.900 | 1.931 | 1.934 | 1.921 | 0.034 |
| 2500 | 1.895 | 1.926 | 1.929 | 1.917 | 0.034 |
| 5000 | 1.893 | 1.924 | 1.927 | 1.915 | 0.034 |

The Abbe number is (n₅₈₉ − 1)/(n₄₈₆ − n₆₅₆) = 0.9706/0.04314 = 22. Infrared phonons and excitons, which are missing, would both lower it.

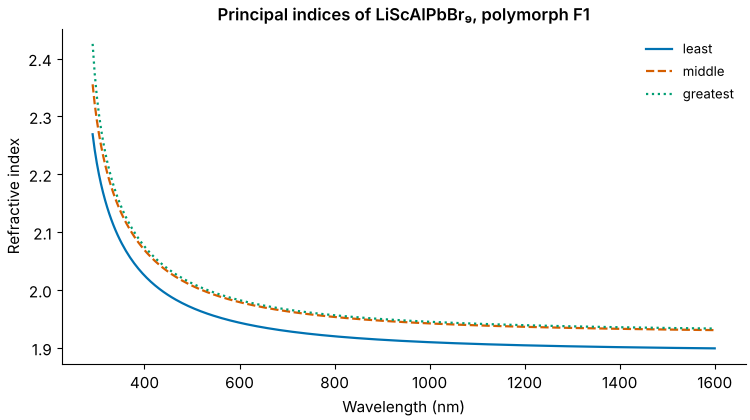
The three principal refractive indices where the crystal doesn't absorb by direct transitions, moved up by 0.86 eV to HSE06's gap. The lattice's part is left out.

Up to 3.27 eV the mean permittivity fits Sellmeier's form n² = 2.0718 + 1.5924 λ²/(λ² − 0.04193), with λ in µm, and misses by 4.5e-04 as a root mean square. From it come the group index, n − λ dn/dλ, and the dispersion of the group velocity, λ³/(2πc²) d²n/dλ². The lattice's part, which turns the dispersion negative in the infrared, is left out.

| Wavelength (nm) | Index | Group index | Dispersion (fs²/mm) |
| --- | --- | --- | --- |
| 405 | 2.052 | 2.410 | 1078 |
| 486 | 2.002 | 2.211 | 675 |
| 589 | 1.971 | 2.097 | 459 |
| 656 | 1.959 | 2.056 | 382 |
| 1064 | 1.930 | 1.963 | 195 |
| 1550 | 1.922 | 1.937 | 126 |
| 2500 | 1.917 | 1.923 | 76 |

#### Excitons

The gap is indirect, so this is the exciton between the two band edges, and not the one that light makes directly. The band structure's run gave the edges' curvatures along x, y and z, as inverse masses in units of the free electron's: 0.136, 0.462, 0.315 for holes and 0.325, 0.063, 0.021 for electrons. Their means are 0.304 and 0.136, so the reduced mass is μ = 1/(0.304 + 0.136) = 2.269. With the electronic permittivity ε = 3.66, the hydrogen model binds an exciton by 13.606 eV × μ/ε² = 2300 meV, at a radius of 0.529 Å × ε/μ = 0.9 Å. That radius is under 8 Å, the least at which the model is trusted here, so the number only says that the exciton is tightly bound.

#### Error bars

Each value was found again from the coarser mesh's spectrum, and with the gap raised by its own error bar. Its error bar is the root of the sum of the two changes' squares. That covers the sampling of the Brillouin zone alone, and not along a₂ and a₃, where both meshes have the same count. The last column has each value with r²SCAN+rVV10's own gap, and so shows how much it hangs on the functional. Neither covers excitons, local fields or the lattice's motion.

|  | Finer mesh | Coarser mesh | Gap raised by its error bar | ± | With no shift |
| --- | --- | --- | --- | --- | --- |
| Mean electronic permittivity after the shift | 3.664 | 3.646 | 3.661 | 0.018 | 3.978 |
| Least principal permittivity | 3.582 | 3.572 | 3.579 | 0.010 | 3.879 |
| Greatest principal permittivity | 3.710 | 3.689 | 3.708 | 0.021 | 4.033 |
| Mean index at 589 nm | 1.9706 | 1.9653 | 1.9698 | 0.0053 | 2.0822 |
| Birefringence at 589 nm without local fields | 0.0392 | 0.0352 | 0.0391 | 0.0040 | 0.0497 |
| Abbe number | 22.5 | 22.7 | 22.6 | 0.2 | 14.7 |
| Energy at which absorption first reaches 1 per µm (eV) | 4.374 | 4.381 | 4.380 | 0.010 | 3.518 |
| Absorption 0.5 eV above the least direct gap (1/µm) | 24.26 | 19.52 | 24.65 | 4.76 | 19.80 |
| Absorption 1 eV above the least direct gap (1/µm) | 19.56 | 17.43 | 18.91 | 2.22 | 16.27 |
| Reflectance at 589 nm (%) | 10.68 | 10.60 | 10.66 | 0.08 | 12.33 |

The error bar of HSE06's gaps is the 0.0069 eV between its two meshes, and covers the mesh alone.

#### Limits

The shift rests on HSE06. Another hybrid can give another gap, which the error bars don't cover.

The exciton's radius is too small for the hydrogen model, so its binding is only a rough size.

Local fields differ between the axes, so they can change the birefringence by far more than its error bar here. A self-consistent response to a field includes them, and this spectrum doesn't.



Further known sources of error: the limited number of empty bands.

## The gap against temperature of LiScAlPbBr9 in polymorph F1

Structure: F1-1 (P1), 52 atoms; these results are for that ordering alone

Atoms move even at 0 K, and that moves the band edges. The shift is found here by freezing the motion. In a supercell every phonon is given its root mean square amplitude at a temperature, with a random sign, and DFT gives the levels of that one arrangement. Each pattern of signs is calculated forward and reversed, which cancels every term that is odd in the displacements, and several patterns show how much is left of the cross terms between modes. The same signs serve at every temperature. Freezing the atoms is sound between levels that lie far more than a phonon's energy apart, and is rough for closer ones.

The levels are from VASP with r²SCAN+rVV10 at a cutoff of 500 eV. The density is summed at the one wave vector (¼, ¼, ¼) of the supercell, which can split degenerate levels a little, and the wave vectors of the band edges are added with no weight. The weighted point alone sets the Fermi level, so the occupations that VASP prints at the others mean nothing, and the edges are found by counting bands. Only differences from the same supercell at rest are used. A single edge's shift is measured from the cell's mean electrostatic potential, and only the gap's is free of that reference.

### The supercells and their phonons

A displaced supercell samples only the phonons whose waves fit it, so it should be wide in every direction. Among the multiples of the cell of its size, the roundest was taken. There is no smaller one to check it against.

| Supercell | Atoms | Rows, in the cell's vectors | Lengths (Å) | Volume (Å³) |
| --- | --- | --- | --- | --- |
| Main | 52 | 1 0 0; 0 1 0; 0 0 1 | 6.82, 14.82, 16.28 | 1613 |

The phonons come from PET-MAD, a potential learned from r²SCAN, which is the one meant here unless another is named, by displacements of 0.02 Å at DFT's lattice. Its atoms were first relaxed, and moved by at most 0.062 Å. The modes are then laid on DFT's own positions. The main supercell has 153 modes besides the translations, all real. Their frequencies in THz are:

```
0.53 0.61 0.61 0.68 0.70 0.75 0.76 0.82 0.83 0.89 0.92 0.96 0.98 1.00 1.06 1.13
1.16 1.19 1.23 1.27 1.28 1.37 1.37 1.42 1.44 1.45 1.48 1.50 1.50 1.57 1.57 1.68
1.72 1.72 1.86 1.92 1.93 1.97 1.98 1.98 2.01 2.06 2.07 2.13 2.14 2.15 2.16 2.21
2.22 2.23 2.23 2.27 2.31 2.32 2.34 2.37 2.37 2.56 2.56 2.69 2.74 2.88 2.88 2.88
2.91 2.95 2.96 3.00 3.01 3.02 3.03 3.09 3.09 3.11 3.14 3.16 3.18 3.21 3.25 3.26
3.26 3.37 3.41 3.42 3.45 3.46 3.46 3.49 3.51 3.54 3.58 3.60 3.63 3.65 3.67 3.79
3.81 3.85 3.86 3.91 3.95 3.95 3.98 4.04 4.06 4.10 4.14 4.17 4.22 4.61 4.66 4.95
4.97 5.08 5.08 5.40 5.48 5.86 5.88 6.20 6.23 6.24 6.25 6.78 6.82 6.91 6.95 6.97
7.05 7.22 7.22 7.29 7.45 7.94 7.95 8.25 8.32 8.37 8.62 8.98 9.07 11.20 11.23 11.55
11.78 11.88 12.01 12.09 12.13 12.38 12.44 12.62 12.75
```

A mode of angular frequency ω has the mean square amplitude σ² = (ħ/2ω) coth(ħω/2kT), in coordinates weighted by the square root of the mass. Summed over the modes, that gives each element's root mean square displacement along one axis, in pm:

| T (K) | Li | Al | Sc | Br | Pb |
| --- | --- | --- | --- | --- | --- |
| 0 | 11.7 | 5.7 | 5.0 | 5.4 | 4.1 |
| 75 | 14.0 | 8.2 | 6.8 | 8.5 | 7.1 |
| 150 | 17.5 | 10.9 | 8.9 | 11.6 | 9.9 |
| 300 | 23.7 | 15.0 | 12.3 | 16.2 | 14.0 |
| 600 | 33.1 | 21.1 | 17.2 | 22.9 | 19.7 |

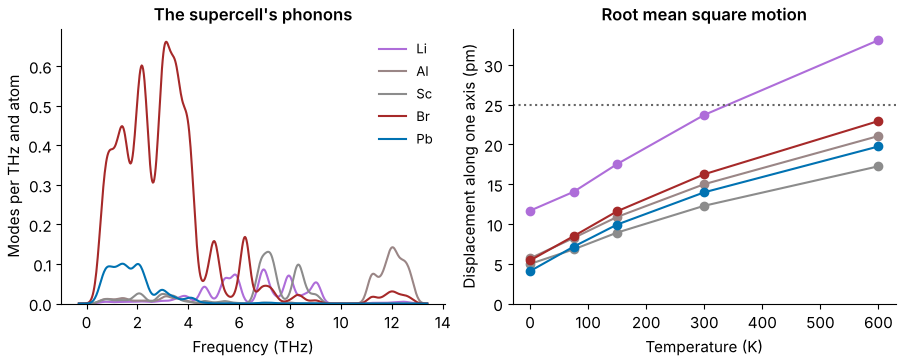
The phonons from which the supercell of 52 atoms is displaced, divided among the elements by their shares of each mode's kinetic energy (left), and each element's harmonic motion (right). Temperatures at which any element passes the dotted line aren't used.

Harmonic motion is taken as a guide only up to 25 pm, and the supercells are displaced as at 0, 150 and 300 K.

### The main supercell, of 52 atoms

At rest its 384 electrons fill 192 bands. VASP's settings, its cycles and its levels round the gap were:

```
ENCUT = 500
EDIFF = 1.56e-05
NBANDS = 239
ISMEAR = 0
SIGMA = 0.02
METAGGA = R2SCAN
LUSE_VDW = True
BPARAM = 11.95
CPARAM = 0.0093
ISYM = -1
```

```
       N       E                     dE             d eps       ncg     rms          rms(c)
DAV:   1    -0.867839490006E+03   -0.86784E+03   -0.85990E+00  1920   0.102E+01    0.349E+00
DAV:   2    -0.867828735900E+03    0.10754E-01   -0.80342E-01  2415   0.421E+00    0.256E+00
DAV:   3    -0.867825078243E+03    0.36577E-02   -0.18880E-01  2295   0.140E+00    0.111E+00
DAV:   4    -0.867829582495E+03   -0.45043E-02   -0.30713E-02  2460   0.609E-01    0.313E-01
DAV:   5    -0.867827934740E+03    0.16478E-02   -0.71085E-03  2145   0.246E-01    0.166E-01
DAV:   6    -0.867828177163E+03   -0.24242E-03   -0.22628E-03  2265   0.114E-01    0.833E-02
DAV:   7    -0.867828143801E+03    0.33362E-04   -0.24126E-04  2160   0.734E-02    0.780E-02
DAV:   8    -0.867828203224E+03   -0.59424E-04   -0.98461E-05  1890   0.235E-02    0.103E-02
DAV:   9    -0.867828185643E+03    0.17581E-04   -0.16472E-05  1155   0.197E-02    0.197E-02
DAV:  10    -0.867828197465E+03   -0.11822E-04   -0.10805E-05  1095   0.223E-02    0.389E-03
DAV:  11    -0.867828197486E+03   -0.20376E-07   -0.47449E-06  1035   0.173E-02    0.324E-03
DAV:  12    -0.867828198477E+03   -0.99142E-06   -0.20069E-06   990   0.112E-02
   1 F= -.86782820E+03 E0= -.86782820E+03  d E =-.361407-127
```

```
 k-point     2 :       0.0000    0.0000    0.0000
  band No.  band energies     occupation
    187      -0.6748      2.00000
    188      -0.6540      2.00000
    189      -0.6141      2.00000
    190      -0.5509      2.00000
    191      -0.5092      2.00000
    192      -0.4158      2.00000
    193       3.0889      0.00000
    194       3.0927      0.00000
    195       3.1255      0.00000
    196       3.1277      0.00000
    197       3.1961      0.00000
    198       3.2032      0.00000
 k-point     3 :      -0.5000    0.0000   -0.5000
  band No.  band energies     occupation
    187      -0.7536      2.00000
    188      -0.6888      2.00000
    189      -0.6667      2.00000
    190      -0.6082      2.00000
    191      -0.5813      2.00000
    192      -0.4898      2.00000
    193       3.0394      0.00000
    194       3.0525      0.00000
    195       3.0960      0.00000
    196       3.1018      0.00000
    197       3.1334      0.00000
    198       3.1424      0.00000
```
The first 7 valence levels, from the gap outwards: −0.4158 −0.5092 −0.5509 −0.6141 −0.6540 −0.6748 −0.6831
The first 8 conduction levels, from the gap outwards: 3.0394 3.0525 3.0960 3.1018 3.1334 3.1424 3.1946 3.2140

In the supercell's zone the valence edge lies at Γ, and the conduction edge at (−0.5, 0, −0.5). The gap at rest is 3.0394 − (−0.4158) = 3.4552 eV, the energy is −867.8282 eV, and the root mean square force 0.009 eV/Å.

Vibrations mix levels that are closer than a phonon's energy, which here reaches 53 meV. So each edge is followed as the mean of a group of levels, cut off at the widest spacing that starts within 53 meV of the edge and ends beyond 35 meV. That is one level for the valence edge, at −0.4158 eV, and the mean of 2 levels within 0.013 eV for the conduction edge, at 3.0460 eV. Their separation at rest is 3.4618 eV, and its change is taken as the gap's shift.

#### Main supercell at 0 K

Pattern 1, forward: 12 cycles, energy −867.1529 eV, root mean square force 0.288 eV/Å.

```
 k-point     2 :       0.0000    0.0000    0.0000
  band No.  band energies     occupation
    187      -0.6307      2.00000
    188      -0.6208      2.00000
    189      -0.5441      2.00000
    190      -0.5312      2.00000
    191      -0.4649      2.00000
    192      -0.3993      2.00000
    193       3.0537      0.00000
    194       3.0889      0.00000
    195       3.1277      0.00000
    196       3.1539      0.00000
    197       3.1987      0.00000
    198       3.2290      0.00000
 k-point     3 :      -0.5000    0.0000   -0.5000
  band No.  band energies     occupation
    187      -0.6888      2.00000
    188      -0.6782      2.00000
    189      -0.6289      2.00000
    190      -0.6128      2.00000
    191      -0.5423      2.00000
    192      -0.4388      2.00000
    193       2.9864      0.00000
    194       3.0525      0.00000
    195       3.0558      0.00000
    196       3.1016      0.00000
    197       3.1329      0.00000
    198       3.2168      0.00000
```
The first 7 valence levels, from the gap outwards: −0.3993 −0.4649 −0.5312 −0.5441 −0.6208 −0.6307 −0.7053
The first 8 conduction levels, from the gap outwards: 2.9864 3.0525 3.0558 3.1016 3.1329 3.2168 3.2646 3.3363

Pattern 1, reversed: 12 cycles, energy −867.1715 eV, root mean square force 0.274 eV/Å.

```
 k-point     2 :       0.0000    0.0000    0.0000
  band No.  band energies     occupation
    187      -0.6738      2.00000
    188      -0.5770      2.00000
    189      -0.5624      2.00000
    190      -0.5167      2.00000
    191      -0.4820      2.00000
    192      -0.3851      2.00000
    193       3.0008      0.00000
    194       3.0641      0.00000
    195       3.0921      0.00000
    196       3.1200      0.00000
    197       3.1730      0.00000
    198       3.2007      0.00000
 k-point     3 :      -0.5000    0.0000   -0.5000
  band No.  band energies     occupation
    187      -0.7063      2.00000
    188      -0.6728      2.00000
    189      -0.6115      2.00000
    190      -0.5759      2.00000
    191      -0.5196      2.00000
    192      -0.4861      2.00000
    193       3.0177      0.00000
    194       3.0297      0.00000
    195       3.0498      0.00000
    196       3.0719      0.00000
    197       3.0951      0.00000
    198       3.1378      0.00000
```
The first 7 valence levels, from the gap outwards: −0.3851 −0.4820 −0.5167 −0.5624 −0.5770 −0.6738 −0.7119
The first 8 conduction levels, from the gap outwards: 3.0177 3.0297 3.0498 3.0719 3.0951 3.1378 3.1491 3.1681

Pattern 2, forward: 12 cycles, energy −867.1656 eV, root mean square force 0.290 eV/Å.

```
 k-point     2 :       0.0000    0.0000    0.0000
  band No.  band energies     occupation
    187      -0.5989      2.00000
    188      -0.5898      2.00000
    189      -0.4998      2.00000
    190      -0.4892      2.00000
    191      -0.3624      2.00000
    192      -0.2915      2.00000
    193       3.0205      0.00000
    194       3.0643      0.00000
    195       3.1057      0.00000
    196       3.1169      0.00000
    197       3.1767      0.00000
    198       3.1860      0.00000
 k-point     3 :      -0.5000    0.0000   -0.5000
  band No.  band energies     occupation
    187      -0.6974      2.00000
    188      -0.6507      2.00000
    189      -0.6028      2.00000
    190      -0.5012      2.00000
    191      -0.4481      2.00000
    192      -0.3317      2.00000
    193       2.9724      0.00000
    194       3.0330      0.00000
    195       3.0455      0.00000
    196       3.0715      0.00000
    197       3.1174      0.00000
    198       3.1767      0.00000
```
The first 7 valence levels, from the gap outwards: −0.2915 −0.3624 −0.4892 −0.4998 −0.5898 −0.5989 −0.6494
The first 8 conduction levels, from the gap outwards: 2.9724 3.0330 3.0455 3.0715 3.1174 3.1767 3.2208 3.3776

Pattern 2, reversed: 12 cycles, energy −867.1688 eV, root mean square force 0.275 eV/Å.

```
 k-point     2 :       0.0000    0.0000    0.0000
  band No.  band energies     occupation
    187      -0.6944      2.00000
    188      -0.6418      2.00000
    189      -0.6072      2.00000
    190      -0.5669      2.00000
    191      -0.5174      2.00000
    192      -0.4033      2.00000
    193       3.0059      0.00000
    194       3.0287      0.00000
    195       3.0710      0.00000
    196       3.1543      0.00000
    197       3.1699      0.00000
    198       3.2091      0.00000
 k-point     3 :      -0.5000    0.0000   -0.5000
  band No.  band energies     occupation
    187      -0.7461      2.00000
    188      -0.7012      2.00000
    189      -0.6638      2.00000
    190      -0.5985      2.00000
    191      -0.5912      2.00000
    192      -0.4656      2.00000
    193       2.9336      0.00000
    194       2.9778      0.00000
    195       3.0395      0.00000
    196       3.0946      0.00000
    197       3.1073      0.00000
    198       3.1566      0.00000
```
The first 7 valence levels, from the gap outwards: −0.4033 −0.5174 −0.5669 −0.6072 −0.6418 −0.6944 −0.7230
The first 8 conduction levels, from the gap outwards: 2.9336 2.9778 3.0395 3.0946 3.1073 3.1566 3.1947 3.2144

Pattern 3, forward: 12 cycles, energy −867.1780 eV, root mean square force 0.266 eV/Å.

```
 k-point     2 :       0.0000    0.0000    0.0000
  band No.  band energies     occupation
    187      -0.6536      2.00000
    188      -0.6096      2.00000
    189      -0.5871      2.00000
    190      -0.5258      2.00000
    191      -0.4700      2.00000
    192      -0.3735      2.00000
    193       3.0965      0.00000
    194       3.1084      0.00000
    195       3.1364      0.00000
    196       3.1668      0.00000
    197       3.1914      0.00000
    198       3.2481      0.00000
 k-point     3 :      -0.5000    0.0000   -0.5000
  band No.  band energies     occupation
    187      -0.7040      2.00000
    188      -0.6865      2.00000
    189      -0.6450      2.00000
    190      -0.6123      2.00000
    191      -0.5196      2.00000
    192      -0.4661      2.00000
    193       3.0300      0.00000
    194       3.0806      0.00000
    195       3.1035      0.00000
    196       3.1248      0.00000
    197       3.1534      0.00000
    198       3.1707      0.00000
```
The first 7 valence levels, from the gap outwards: −0.3735 −0.4700 −0.5258 −0.5871 −0.6096 −0.6536 −0.7107
The first 8 conduction levels, from the gap outwards: 3.0300 3.0806 3.1035 3.1248 3.1534 3.1707 3.2379 3.2715

Pattern 3, reversed: 12 cycles, energy −867.1644 eV, root mean square force 0.278 eV/Å.

```
 k-point     2 :       0.0000    0.0000    0.0000
  band No.  band energies     occupation
    187      -0.6422      2.00000
    188      -0.6228      2.00000
    189      -0.5515      2.00000
    190      -0.5127      2.00000
    191      -0.4608      2.00000
    192      -0.3622      2.00000
    193       3.0083      0.00000
    194       3.0505      0.00000
    195       3.0768      0.00000
    196       3.0966      0.00000
    197       3.1177      0.00000
    198       3.2178      0.00000
 k-point     3 :      -0.5000    0.0000   -0.5000
  band No.  band energies     occupation
    187      -0.7237      2.00000
    188      -0.6897      2.00000
    189      -0.6082      2.00000
    190      -0.5898      2.00000
    191      -0.5254      2.00000
    192      -0.4036      2.00000
    193       2.9182      0.00000
    194       3.0036      0.00000
    195       3.0656      0.00000
    196       3.0837      0.00000
    197       3.0979      0.00000
    198       3.1287      0.00000
```
The first 7 valence levels, from the gap outwards: −0.3622 −0.4608 −0.5127 −0.5515 −0.6228 −0.6422 −0.7081
The first 8 conduction levels, from the gap outwards: 2.9182 3.0036 3.0656 3.0837 3.0979 3.1287 3.1629 3.2816

| Pattern | Separation, forward (eV) | Reversed (eV) | Their mean (eV) | Less that at rest (meV) | Valence edge's shift (meV) | Conduction edge's shift (meV) |
| --- | --- | --- | --- | --- | --- | --- |
| 1 | 3.4188 | 3.4088 | 3.4138 | −48.0 | +23.6 | −24.4 |
| 2 | 3.2942 | 3.3590 | 3.3266 | −135.2 | +68.4 | −66.8 |
| 3 | 3.4288 | 3.3231 | 3.3760 | −85.8 | +47.9 | −37.9 |

The mean shift of the gap is −89.6 meV, with a standard error of 25.2 meV over the 3 patterns.

#### Main supercell at 150 K

Pattern 1, forward: 12 cycles, energy −866.4951 eV, root mean square force 0.345 eV/Å.

```
 k-point     2 :       0.0000    0.0000    0.0000
  band No.  band energies     occupation
    187      -0.6043      2.00000
    188      -0.5842      2.00000
    189      -0.5119      2.00000
    190      -0.4949      2.00000
    191      -0.3890      2.00000
    192      -0.3775      2.00000
    193       3.0541      0.00000
    194       3.0926      0.00000
    195       3.1248      0.00000
    196       3.1427      0.00000
    197       3.1862      0.00000
    198       3.2150      0.00000
 k-point     3 :      -0.5000    0.0000   -0.5000
  band No.  band energies     occupation
    187      -0.6671      2.00000
    188      -0.6619      2.00000
    189      -0.5905      2.00000
    190      -0.5594      2.00000
    191      -0.5019      2.00000
    192      -0.3957      2.00000
    193       2.9935      0.00000
    194       3.0270      0.00000
    195       3.0500      0.00000
    196       3.0932      0.00000
    197       3.1315      0.00000
    198       3.2128      0.00000
```
The first 7 valence levels, from the gap outwards: −0.3775 −0.3890 −0.4949 −0.5119 −0.5842 −0.6043 −0.6637
The first 8 conduction levels, from the gap outwards: 2.9935 3.0270 3.0500 3.0932 3.1315 3.2128 3.2745 3.3601

Pattern 1, reversed: 12 cycles, energy −866.6487 eV, root mean square force 0.294 eV/Å.

```
 k-point     2 :       0.0000    0.0000    0.0000
  band No.  band energies     occupation
    187      -0.6442      2.00000
    188      -0.5754      2.00000
    189      -0.5392      2.00000
    190      -0.5153      2.00000
    191      -0.4733      2.00000
    192      -0.3618      2.00000
    193       2.9860      0.00000
    194       3.0325      0.00000
    195       3.0545      0.00000
    196       3.0796      0.00000
    197       3.1420      0.00000
    198       3.1655      0.00000
 k-point     3 :      -0.5000    0.0000   -0.5000
  band No.  band energies     occupation
    187      -0.6863      2.00000
    188      -0.6583      2.00000
    189      -0.5901      2.00000
    190      -0.5637      2.00000
    191      -0.5314      2.00000
    192      -0.4377      2.00000
    193       2.9807      0.00000
    194       3.0155      0.00000
    195       3.0342      0.00000
    196       3.0514      0.00000
    197       3.0606      0.00000
    198       3.1011      0.00000
```
The first 7 valence levels, from the gap outwards: −0.3618 −0.4733 −0.5153 −0.5392 −0.5754 −0.6442 −0.6944
The first 8 conduction levels, from the gap outwards: 2.9807 3.0155 3.0342 3.0514 3.0606 3.1011 3.1448 3.1824

Pattern 2, forward: 12 cycles, energy −866.6045 eV, root mean square force 0.330 eV/Å.

```
 k-point     2 :       0.0000    0.0000    0.0000
  band No.  band energies     occupation
    187      -0.5594      2.00000
    188      -0.5283      2.00000
    189      -0.4805      2.00000
    190      -0.4463      2.00000
    191      -0.3481      2.00000
    192      -0.2463      2.00000
    193       3.0159      0.00000
    194       3.0485      0.00000
    195       3.1068      0.00000
    196       3.1356      0.00000
    197       3.1998      0.00000
    198       3.2223      0.00000
 k-point     3 :      -0.5000    0.0000   -0.5000
  band No.  band energies     occupation
    187      -0.6515      2.00000
    188      -0.5844      2.00000
    189      -0.5468      2.00000
    190      -0.4556      2.00000
    191      -0.4320      2.00000
    192      -0.2894      2.00000
    193       2.9711      0.00000
    194       3.0330      0.00000
    195       3.0419      0.00000
    196       3.0748      0.00000
    197       3.1497      0.00000
    198       3.2014      0.00000
```
The first 7 valence levels, from the gap outwards: −0.2463 −0.3481 −0.4463 −0.4805 −0.5283 −0.5594 −0.5958
The first 8 conduction levels, from the gap outwards: 2.9711 3.0330 3.0419 3.0748 3.1497 3.2014 3.2247 3.3875

Pattern 2, reversed: 12 cycles, energy −866.5496 eV, root mean square force 0.315 eV/Å.

```
 k-point     2 :       0.0000    0.0000    0.0000
  band No.  band energies     occupation
    187      -0.6614      2.00000
    188      -0.6283      2.00000
    189      -0.5838      2.00000
    190      -0.5479      2.00000
    191      -0.4974      2.00000
    192      -0.3796      2.00000
    193       2.9431      0.00000
    194       2.9634      0.00000
    195       2.9968      0.00000
    196       3.1369      0.00000
    197       3.1575      0.00000
    198       3.1636      0.00000
 k-point     3 :      -0.5000    0.0000   -0.5000
  band No.  band energies     occupation
    187      -0.7046      2.00000
    188      -0.6816      2.00000
    189      -0.6523      2.00000
    190      -0.5948      2.00000
    191      -0.5499      2.00000
    192      -0.4082      2.00000
    193       2.8638      0.00000
    194       2.9021      0.00000
    195       2.9837      0.00000
    196       3.0560      0.00000
    197       3.1061      0.00000
    198       3.1534      0.00000
```
The first 7 valence levels, from the gap outwards: −0.3796 −0.4974 −0.5479 −0.5838 −0.6283 −0.6614 −0.6993
The first 8 conduction levels, from the gap outwards: 2.8638 2.9021 2.9837 3.0560 3.1061 3.1534 3.1823 3.2109

Pattern 3, forward: 12 cycles, energy −866.6257 eV, root mean square force 0.302 eV/Å.

```
 k-point     2 :       0.0000    0.0000    0.0000
  band No.  band energies     occupation
    187      -0.6244      2.00000
    188      -0.5862      2.00000
    189      -0.5570      2.00000
    190      -0.4949      2.00000
    191      -0.4559      2.00000
    192      -0.3350      2.00000
    193       3.0877      0.00000
    194       3.1180      0.00000
    195       3.1424      0.00000
    196       3.1757      0.00000
    197       3.1957      0.00000
    198       3.2466      0.00000
 k-point     3 :      -0.5000    0.0000   -0.5000
  band No.  band energies     occupation
    187      -0.6819      2.00000
    188      -0.6562      2.00000
    189      -0.6318      2.00000
    190      -0.6061      2.00000
    191      -0.5160      2.00000
    192      -0.4167      2.00000
    193       3.0170      0.00000
    194       3.0774      0.00000
    195       3.1069      0.00000
    196       3.1318      0.00000
    197       3.1695      0.00000
    198       3.1786      0.00000
```
The first 7 valence levels, from the gap outwards: −0.3350 −0.4559 −0.4949 −0.5570 −0.5862 −0.6244 −0.6918
The first 8 conduction levels, from the gap outwards: 3.0170 3.0774 3.1069 3.1318 3.1695 3.1786 3.2791 3.3030

Pattern 3, reversed: 12 cycles, energy −866.5395 eV, root mean square force 0.319 eV/Å.

```
 k-point     2 :       0.0000    0.0000    0.0000
  band No.  band energies     occupation
    187      -0.5930      2.00000
    188      -0.5875      2.00000
    189      -0.5138      2.00000
    190      -0.4652      2.00000
    191      -0.4222      2.00000
    192      -0.3289      2.00000
    193       2.9494      0.00000
    194       2.9989      0.00000
    195       3.0388      0.00000
    196       3.1028      0.00000
    197       3.1172      0.00000
    198       3.2335      0.00000
 k-point     3 :      -0.5000    0.0000   -0.5000
  band No.  band energies     occupation
    187      -0.6765      2.00000
    188      -0.6422      2.00000
    189      -0.5767      2.00000
    190      -0.5244      2.00000
    191      -0.4895      2.00000
    192      -0.3673      2.00000
    193       2.8525      0.00000
    194       2.9523      0.00000
    195       3.0323      0.00000
    196       3.1051      0.00000
    197       3.1085      0.00000
    198       3.1329      0.00000
```
The first 7 valence levels, from the gap outwards: −0.3289 −0.4222 −0.4652 −0.5138 −0.5875 −0.5930 −0.6798
The first 8 conduction levels, from the gap outwards: 2.8525 2.9523 3.0323 3.1051 3.1085 3.1329 3.1664 3.2845

| Pattern | Separation, forward (eV) | Reversed (eV) | Their mean (eV) | Less that at rest (meV) | Valence edge's shift (meV) | Conduction edge's shift (meV) |
| --- | --- | --- | --- | --- | --- | --- |
| 1 | 3.3878 | 3.3599 | 3.3738 | −87.9 | +46.1 | −41.8 |
| 2 | 3.2483 | 3.2626 | 3.2554 | −206.3 | +102.8 | −103.5 |
| 3 | 3.3822 | 3.2313 | 3.3068 | −155.0 | +83.8 | −71.2 |

The mean shift of the gap is −149.7 meV, with a standard error of 34.3 meV over the 3 patterns.

#### Main supercell at 300 K

Pattern 1, forward: 12 cycles, energy −865.2782 eV, root mean square force 0.481 eV/Å.

```
 k-point     2 :       0.0000    0.0000    0.0000
  band No.  band energies     occupation
    187      -0.5660      2.00000
    188      -0.5275      2.00000
    189      -0.4639      2.00000
    190      -0.4305      2.00000
    191      -0.3459      2.00000
    192      -0.2800      2.00000
    193       3.0393      0.00000
    194       3.0764      0.00000
    195       3.1241      0.00000
    196       3.1542      0.00000
    197       3.1920      0.00000
    198       3.2313      0.00000
 k-point     3 :      -0.5000    0.0000   -0.5000
  band No.  band energies     occupation
    187      -0.6182      2.00000
    188      -0.5874      2.00000
    189      -0.5376      2.00000
    190      -0.5007      2.00000
    191      -0.4155      2.00000
    192      -0.3394      2.00000
    193       2.9801      0.00000
    194       3.0201      0.00000
    195       3.0348      0.00000
    196       3.0993      0.00000
    197       3.1325      0.00000
    198       3.2349      0.00000
```
The first 7 valence levels, from the gap outwards: −0.2800 −0.3459 −0.4305 −0.4639 −0.5275 −0.5660 −0.6099
The first 8 conduction levels, from the gap outwards: 2.9801 3.0201 3.0348 3.0993 3.1325 3.2349 3.2914 3.4012

Pattern 1, reversed: 12 cycles, energy −865.7356 eV, root mean square force 0.363 eV/Å.

```
 k-point     2 :       0.0000    0.0000    0.0000
  band No.  band energies     occupation
    187      -0.6000      2.00000
    188      -0.5584      2.00000
    189      -0.5242      2.00000
    190      -0.4865      2.00000
    191      -0.4553      2.00000
    192      -0.3226      2.00000
    193       2.9454      0.00000
    194       2.9859      0.00000
    195       3.0106      0.00000
    196       3.0329      0.00000
    197       3.0995      0.00000
    198       3.1056      0.00000
 k-point     3 :      -0.5000    0.0000   -0.5000
  band No.  band energies     occupation
    187      -0.6721      2.00000
    188      -0.6072      2.00000
    189      -0.5722      2.00000
    190      -0.5373      2.00000
    191      -0.5197      2.00000
    192      -0.3823      2.00000
    193       2.9175      0.00000
    194       2.9779      0.00000
    195       2.9816      0.00000
    196       3.0172      0.00000
    197       3.0427      0.00000
    198       3.0605      0.00000
```
The first 7 valence levels, from the gap outwards: −0.3226 −0.4553 −0.4865 −0.5242 −0.5584 −0.6000 −0.6463
The first 8 conduction levels, from the gap outwards: 2.9175 2.9779 2.9816 3.0172 3.0427 3.0605 3.1227 3.2116

Pattern 2, forward: 12 cycles, energy −865.6354 eV, root mean square force 0.422 eV/Å.

```
 k-point     2 :       0.0000    0.0000    0.0000
  band No.  band energies     occupation
    187      -0.5155      2.00000
    188      -0.4528      2.00000
    189      -0.3932      2.00000
    190      -0.3733      2.00000
    191      -0.3118      2.00000
    192      -0.1651      2.00000
    193       2.9922      0.00000
    194       3.0224      0.00000
    195       3.0806      0.00000
    196       3.1523      0.00000
    197       3.2092      0.00000
    198       3.2505      0.00000
 k-point     3 :      -0.5000    0.0000   -0.5000
  band No.  band energies     occupation
    187      -0.5635      2.00000
    188      -0.5115      2.00000
    189      -0.4616      2.00000
    190      -0.3973      2.00000
    191      -0.3692      2.00000
    192      -0.2036      2.00000
    193       2.9527      0.00000
    194       3.0118      0.00000
    195       3.0244      0.00000
    196       3.0770      0.00000
    197       3.1715      0.00000
    198       3.2159      0.00000
```
The first 7 valence levels, from the gap outwards: −0.1651 −0.3118 −0.3733 −0.3932 −0.4528 −0.5155 −0.5450
The first 8 conduction levels, from the gap outwards: 2.9527 3.0118 3.0244 3.0770 3.1715 3.2159 3.2390 3.3939

Pattern 2, reversed: 12 cycles, energy −865.4448 eV, root mean square force 0.412 eV/Å.

```
 k-point     2 :       0.0000    0.0000    0.0000
  band No.  band energies     occupation
    187      -0.6066      2.00000
    188      -0.5765      2.00000
    189      -0.5358      2.00000
    190      -0.5118      2.00000
    191      -0.4376      2.00000
    192      -0.3056      2.00000
    193       2.8508      0.00000
    194       2.8762      0.00000
    195       2.8978      0.00000
    196       3.1124      0.00000
    197       3.1212      0.00000
    198       3.1494      0.00000
 k-point     3 :      -0.5000    0.0000   -0.5000
  band No.  band energies     occupation
    187      -0.6537      2.00000
    188      -0.6156      2.00000
    189      -0.5918      2.00000
    190      -0.5530      2.00000
    191      -0.4880      2.00000
    192      -0.3100      2.00000
    193       2.7619      0.00000
    194       2.8059      0.00000
    195       2.9048      0.00000
    196       3.0247      0.00000
    197       3.1093      0.00000
    198       3.1386      0.00000
```
The first 7 valence levels, from the gap outwards: −0.3056 −0.4376 −0.5118 −0.5358 −0.5765 −0.6066 −0.6576
The first 8 conduction levels, from the gap outwards: 2.7619 2.8059 2.9048 3.0247 3.1093 3.1386 3.1692 3.1952

Pattern 3, forward: 12 cycles, energy −865.6444 eV, root mean square force 0.394 eV/Å.

```
 k-point     2 :       0.0000    0.0000    0.0000
  band No.  band energies     occupation
    187      -0.5817      2.00000
    188      -0.5477      2.00000
    189      -0.5115      2.00000
    190      -0.4524      2.00000
    191      -0.4314      2.00000
    192      -0.2683      2.00000
    193       3.0772      0.00000
    194       3.1162      0.00000
    195       3.1365      0.00000
    196       3.1714      0.00000
    197       3.1984      0.00000
    198       3.2454      0.00000
 k-point     3 :      -0.5000    0.0000   -0.5000
  band No.  band energies     occupation
    187      -0.6463      2.00000
    188      -0.6133      2.00000
    189      -0.5940      2.00000
    190      -0.5594      2.00000
    191      -0.4979      2.00000
    192      -0.3453      2.00000
    193       3.0061      0.00000
    194       3.0577      0.00000
    195       3.1030      0.00000
    196       3.1351      0.00000
    197       3.1808      0.00000
    198       3.1840      0.00000
```
The first 7 valence levels, from the gap outwards: −0.2683 −0.4314 −0.4524 −0.5115 −0.5477 −0.5817 −0.6225
The first 8 conduction levels, from the gap outwards: 3.0061 3.0577 3.1030 3.1351 3.1808 3.1840 3.3048 3.3736

Pattern 3, reversed: 12 cycles, energy −865.4040 eV, root mean square force 0.418 eV/Å.

```
 k-point     2 :       0.0000    0.0000    0.0000
  band No.  band energies     occupation
    187      -0.5411      2.00000
    188      -0.5245      2.00000
    189      -0.4523      2.00000
    190      -0.4021      2.00000
    191      -0.3665      2.00000
    192      -0.2592      2.00000
    193       2.8901      0.00000
    194       2.9448      0.00000
    195       2.9959      0.00000
    196       3.1059      0.00000
    197       3.1155      0.00000
    198       3.2391      0.00000
 k-point     3 :      -0.5000    0.0000   -0.5000
  band No.  band energies     occupation
    187      -0.6193      2.00000
    188      -0.5678      2.00000
    189      -0.5232      2.00000
    190      -0.4483      2.00000
    191      -0.4141      2.00000
    192      -0.3029      2.00000
    193       2.7843      0.00000
    194       2.9001      0.00000
    195       2.9925      0.00000
    196       3.1134      0.00000
    197       3.1230      0.00000
    198       3.1366      0.00000
```
The first 7 valence levels, from the gap outwards: −0.2592 −0.3665 −0.4021 −0.4523 −0.5245 −0.5411 −0.6270
The first 8 conduction levels, from the gap outwards: 2.7843 2.9001 2.9925 3.1134 3.1230 3.1366 3.1727 3.2967

| Pattern | Separation, forward (eV) | Reversed (eV) | Their mean (eV) | Less that at rest (meV) | Valence edge's shift (meV) | Conduction edge's shift (meV) |
| --- | --- | --- | --- | --- | --- | --- |
| 1 | 3.2801 | 3.2703 | 3.2752 | −186.6 | +114.5 | −72.1 |
| 2 | 3.1473 | 3.0895 | 3.1184 | −343.3 | +180.4 | −162.9 |
| 3 | 3.3002 | 3.1014 | 3.2008 | −261.0 | +152.1 | −108.9 |

The mean shift of the gap is −263.6 meV, with a standard error of 45.3 meV over the 3 patterns.

### Wider groups of levels

Displacements also make the edge's levels repel those a little further out. That narrows the gap in the real crystal too, but a supercell holds only a few of those levels, and one that happens to lie close can push far too hard. In a flat band the outermost level is also just that of the site which the displacements favour most. The mean of a wider group, cut off at the widest spacing between 0.15 and 0.35 eV from the edge, has none of these effects among its own levels, real or not, though it keeps those with deeper ones, and may take in other bands that move differently. Its difference from the edge's own shift is counted as an error. In the main supercell the wide groups have 7 and 8 of the valence and conduction levels, whose means lie 3.7077 eV apart at rest.

| Supercell | T (K) | Pattern | Separation, forward (eV) | Reversed (eV) | Their mean less that at rest (meV) |
| --- | --- | --- | --- | --- | --- |
| Main | 0 | 1 | 3.7000 | 3.6483 | −33.6 |
| Main | 0 | 2 | 3.6241 | 3.6832 | −54.1 |
| Main | 0 | 3 | 3.7080 | 3.6442 | −31.6 |
| Main | 150 | 1 | 3.6608 | 3.6147 | −70.0 |
| Main | 150 | 2 | 3.5933 | 3.6284 | −96.9 |
| Main | 150 | 3 | 3.6929 | 3.5922 | −65.2 |
| Main | 300 | 1 | 3.6098 | 3.5548 | −125.4 |
| Main | 300 | 2 | 3.5296 | 3.5325 | −176.7 |
| Main | 300 | 3 | 3.6561 | 3.5182 | −120.6 |

### The amplitudes against DFT's forces

The displaced supercells also test the amplitudes. DFT's forces F do the work W = −F·u against the displacements u, which for harmonic motion is twice the energy E above rest. So 2E − W/2 is the quadratic part of DFT's energy, which should equal the potential's harmonic energy, and W/2 − E is the quartic part.

| T (K) | Pattern | Potential's harmonic energy (eV) | E, mean of the pair (eV) | W, mean of the pair (eV) | Quadratic part (eV) | Quartic part (eV) |
| --- | --- | --- | --- | --- | --- | --- |
| 0 | 1 | 0.646 | 0.666 | 1.344 | 0.660 | 0.006 |
| 0 | 2 | 0.646 | 0.661 | 1.331 | 0.656 | 0.004 |
| 0 | 3 | 0.646 | 0.657 | 1.330 | 0.649 | 0.008 |
| 150 | 1 | 1.184 | 1.256 | 2.599 | 1.213 | 0.043 |
| 150 | 2 | 1.184 | 1.251 | 2.585 | 1.210 | 0.042 |
| 150 | 3 | 1.184 | 1.246 | 2.575 | 1.204 | 0.042 |
| 300 | 1 | 2.084 | 2.321 | 5.082 | 2.102 | 0.220 |
| 300 | 2 | 2.084 | 2.288 | 4.884 | 2.134 | 0.154 |
| 300 | 3 | 2.084 | 2.304 | 5.009 | 2.103 | 0.201 |

The mean work over twice the potential's mean harmonic energy is r = 1.034 at 0 K, r = 1.092 at 150 K and r = 1.198 at 300 K. A ratio above 1, from either part, means that DFT's own amplitudes would be smaller. Their squares, and with them the shift, go as 1/√r at 0 K and nearer to 1/r when warm.

### Polar waves longer than the supercell

A periodic supercell holds no wave longer than itself, and so misses the long-range field of those longitudinal optical phonons, which binds a free electron and a free hole. That part is added by Fröhlich's model, to lowest order, over a sphere of wave vectors with the volume of the supercell's zone. Its radius is q = (6π²/1613)^(1/3) = 0.3324 Å⁻¹. A phonon of energy ħω and strength s moves an edge of mass m into the gap by s (e²k/π) [(n + 1) arctan(q/k) + (n/2) ln|(q − k)/(q + k)|], where k = √(2mω/ħ), n is its Bose occupation and e² = 14.400 eV Å. The second term, for absorption, works against the first, so this part need not grow on warming. Its singularity at q = k is rounded off over a tenth of k.

The phonons and strengths are the poles of the inverse of the direction-averaged permittivity, from this structure's Born charges, modes at Γ and electronic permittivity, ε∞ = 3.542. Those three are taken from the calculation of the permittivity and Born charges, by perturbation theory and finite displacements. The strengths add up to 0.1520, which is 1/ε∞ less the inverse of the static permittivity. The bands' curvatures are second differences of VASP's r²SCAN levels in the relaxed structure, at each edge and 0.05 Å⁻¹ to either side of it:

| Inverse mass (1/mₑ) | Along x | Along y | Along z |
| --- | --- | --- | --- |
| Holes | 0.136 | 0.462 | 0.315 |
| Electrons | 0.325 | 0.063 | 0.021 |

The masses are the inverses of these, and are capped at 50 electron masses. An inverse mass under 0.1 means that the level moves by under 1 meV over that step, or the wrong way, so it shows little more than that the band is flat there. The formula is averaged over 400 directions d, along each of which the inverse mass is the sum of d²/m over x, y and z.

| Phonon (meV) | Strength s | Hole at 0 K (meV) | Electron at 0 K (meV) | Hole at 150 K (meV) | Electron at 150 K (meV) | Hole at 300 K (meV) | Electron at 300 K (meV) |
| --- | --- | --- | --- | --- | --- | --- | --- |
| 2.64 | 0.0004 | 0.1 | 0.2 | 0.7 | 0.9 | 1.2 | 1.7 |
| 2.81 | 0.0005 | 0.2 | 0.2 | 0.7 | 1.0 | 1.3 | 1.8 |
| 3.19 | 0.0004 | 0.1 | 0.2 | 0.6 | 0.8 | 1.1 | 1.5 |
| 3.47 | 0.0004 | 0.1 | 0.2 | 0.5 | 0.7 | 0.9 | 1.2 |
| 3.68 | 0.0011 | 0.4 | 0.6 | 1.5 | 1.9 | 2.7 | 3.5 |
| 4.17 | 0.0005 | 0.2 | 0.3 | 0.6 | 0.8 | 1.1 | 1.5 |
| 4.80 | 0.0004 | 0.2 | 0.3 | 0.5 | 0.7 | 0.9 | 1.2 |
| 5.40 | 0.0009 | 0.4 | 0.6 | 1.0 | 1.3 | 1.8 | 2.2 |
| 5.67 | 0.0004 | 0.2 | 0.3 | 0.5 | 0.6 | 0.8 | 0.9 |
| 5.97 | 0.0007 | 0.3 | 0.5 | 0.8 | 1.0 | 1.4 | 1.6 |
| 6.21 | 0.0002 | 0.1 | 0.1 | 0.2 | 0.3 | 0.4 | 0.5 |
| 6.62 | 0.0026 | 1.3 | 1.9 | 2.8 | 3.4 | 4.8 | 5.4 |
| 7.27 | 0.0037 | 1.8 | 2.7 | 3.8 | 4.5 | 6.3 | 6.9 |
| 7.51 | 0.0011 | 0.5 | 0.8 | 1.1 | 1.3 | 1.8 | 2.0 |
| 8.24 | 0.0002 | 0.1 | 0.2 | 0.2 | 0.2 | 0.3 | 0.3 |
| 8.44 | 0.0020 | 1.0 | 1.5 | 1.9 | 2.3 | 3.2 | 3.3 |
| 8.55 | 0.0017 | 0.9 | 1.3 | 1.7 | 1.9 | 2.7 | 2.8 |
| 8.82 | 0.0040 | 2.2 | 3.1 | 3.9 | 4.5 | 6.3 | 6.4 |
| 9.28 | 0.0028 | 1.5 | 2.2 | 2.6 | 3.0 | 4.2 | 4.2 |
| 9.31 | 0.0008 | 0.4 | 0.6 | 0.8 | 0.9 | 1.2 | 1.2 |
| 9.61 | 0.0018 | 1.0 | 1.4 | 1.7 | 1.9 | 2.6 | 2.6 |
| 9.77 | 0.0010 | 0.5 | 0.8 | 0.9 | 1.0 | 1.5 | 1.4 |
| 9.84 | 0.0004 | 0.2 | 0.3 | 0.4 | 0.4 | 0.6 | 0.6 |
| 10.66 | 0.0011 | 0.7 | 0.9 | 1.0 | 1.2 | 1.6 | 1.6 |
| 11.20 | 0.0033 | 1.9 | 2.8 | 3.0 | 3.4 | 4.6 | 4.3 |
| 12.18 | 0.0007 | 0.4 | 0.6 | 0.6 | 0.7 | 1.0 | 0.9 |
| 12.50 | 0.0008 | 0.5 | 0.7 | 0.7 | 0.8 | 1.1 | 1.0 |
| 12.68 | 0.0007 | 0.4 | 0.6 | 0.6 | 0.7 | 1.0 | 0.9 |
| 12.91 | 0.0004 | 0.3 | 0.4 | 0.4 | 0.4 | 0.6 | 0.5 |
| 13.10 | 0.0001 | 0.1 | 0.1 | 0.1 | 0.1 | 0.2 | 0.1 |
| 13.48 | 0.0004 | 0.2 | 0.3 | 0.3 | 0.4 | 0.5 | 0.4 |
| 13.60 | 0.0002 | 0.1 | 0.1 | 0.1 | 0.1 | 0.2 | 0.2 |
| 14.06 | 0.0003 | 0.2 | 0.3 | 0.3 | 0.3 | 0.4 | 0.3 |
| 14.15 | 0.0032 | 2.1 | 2.9 | 2.8 | 3.1 | 4.0 | 3.6 |
| 14.29 | 0.0029 | 1.9 | 2.6 | 2.6 | 2.9 | 3.7 | 3.3 |
| 14.71 | 0.0042 | 2.8 | 3.8 | 3.7 | 4.1 | 5.3 | 4.6 |
| 14.81 | 0.0003 | 0.2 | 0.3 | 0.2 | 0.3 | 0.4 | 0.3 |
| 15.13 | 0.0010 | 0.7 | 0.9 | 0.9 | 1.0 | 1.3 | 1.1 |
| 15.23 | 0.0051 | 3.4 | 4.7 | 4.4 | 5.0 | 6.3 | 5.5 |
| 15.76 | 0.0010 | 0.7 | 0.9 | 0.9 | 1.0 | 1.2 | 1.1 |
| 16.05 | 0.0007 | 0.5 | 0.7 | 0.6 | 0.7 | 0.9 | 0.8 |
| 16.34 | 0.0011 | 0.8 | 1.1 | 1.0 | 1.1 | 1.4 | 1.2 |
| 16.75 | 0.0020 | 1.4 | 1.9 | 1.7 | 1.9 | 2.3 | 2.0 |
| 16.98 | 0.0002 | 0.2 | 0.2 | 0.2 | 0.2 | 0.3 | 0.3 |
| 17.02 | 0.0032 | 2.2 | 3.0 | 2.7 | 3.1 | 3.7 | 3.2 |
| 17.54 | 0.0008 | 0.6 | 0.8 | 0.7 | 0.8 | 1.0 | 0.8 |
| 20.26 | 0.0021 | 1.5 | 2.0 | 1.8 | 2.0 | 2.3 | 2.0 |
| 20.53 | 0.0004 | 0.3 | 0.4 | 0.3 | 0.4 | 0.4 | 0.4 |
| 21.25 | 0.0022 | 1.7 | 2.2 | 1.9 | 2.2 | 2.4 | 2.1 |
| 23.78 | 0.0029 | 2.3 | 3.0 | 2.5 | 2.9 | 3.1 | 2.8 |
| 25.09 | 0.0080 | 6.3 | 8.3 | 6.9 | 8.1 | 8.4 | 7.6 |
| 25.82 | 0.0002 | 0.2 | 0.2 | 0.2 | 0.2 | 0.2 | 0.2 |
| 28.40 | 0.0016 | 1.3 | 1.7 | 1.4 | 1.7 | 1.7 | 1.6 |
| 28.71 | 0.0004 | 0.3 | 0.4 | 0.3 | 0.4 | 0.4 | 0.4 |
| 29.69 | 0.0005 | 0.4 | 0.5 | 0.4 | 0.5 | 0.5 | 0.5 |
| 29.93 | 0.0001 | 0.1 | 0.1 | 0.1 | 0.1 | 0.1 | 0.1 |
| 31.89 | 0.0202 | 17.3 | 22.2 | 18.0 | 21.7 | 20.5 | 20.1 |
| 32.82 | 0.0076 | 6.6 | 8.4 | 6.8 | 8.3 | 7.7 | 7.6 |
| 34.16 | 0.0002 | 0.2 | 0.2 | 0.2 | 0.2 | 0.2 | 0.2 |
| 35.41 | 0.0119 | 10.5 | 13.3 | 10.8 | 13.1 | 11.9 | 12.2 |
| 38.27 | 0.0107 | 9.7 | 12.2 | 9.9 | 12.0 | 10.7 | 11.2 |
| 46.77 | 0.0005 | 0.4 | 0.5 | 0.4 | 0.5 | 0.5 | 0.5 |
| 48.24 | 0.0043 | 4.2 | 5.2 | 4.2 | 5.1 | 4.4 | 4.8 |
| 49.64 | 0.0026 | 2.6 | 3.2 | 2.6 | 3.1 | 2.7 | 3.0 |
| 50.77 | 0.0015 | 1.5 | 1.8 | 1.5 | 1.8 | 1.5 | 1.7 |
| 51.61 | 0.0059 | 5.8 | 7.1 | 5.8 | 7.0 | 5.9 | 6.7 |
| 52.47 | 0.0061 | 6.0 | 7.3 | 6.0 | 7.3 | 6.1 | 7.0 |
| Sum | 0.1520 | 115.1 | 151.5 | 141.1 | 167.7 | 184.0 | 185.5 |

Both edges move into the gap, so its shift is minus their sum. A band isn't parabolic over the whole sphere, so the sum is repeated with every mass halved and doubled, and the larger change is its error bar.

| T (K) | Shift of the gap (meV) | With the masses halved | Doubled | Error bar |
| --- | --- | --- | --- | --- |
| 0 | −266.6 | −216.3 | −316.5 | 50.3 |
| 150 | −308.8 | −262.0 | −342.3 | 46.9 |
| 300 | −369.5 | −335.6 | −367.5 | 33.9 |

Fröhlich's coupling constant, the sum of s e²k/2ħω averaged over directions, is 7.63 for holes and 13.10 for electrons with these masses. The carriers' calculation uses its own bands' thermally averaged masses and one effective phonon, so its constants differ.

### Thermal expansion

The supercells keep the static lattice. In the calculation of compression and biaxial strain, VASP's relaxations under pressure changed this polymorph's gap by dE/d ln V = 0.96 eV. The calculation of thermal expansion and heat capacity works to first order in the phonons' Grüneisen tensors, in the structure search's learned potential, which isn't PET-MAD. It gave the volume's expansion coefficient, in 10⁻⁶/K, as 99.5 at 100 K, 109.1 at 200 K and 111.6 at 300 K. That is joined by straight lines from zero at 0 K and integrated. This leaves out the expansion by zero-point motion, and takes the cell to swell in the shape in which it shrinks under pressure.

| T (K) | ΔV/V | Shift of the gap (meV) |
| --- | --- | --- |
| 150 | 0.01007 | 0.96 eV × 0.01007 = +9.6 |
| 300 | 0.02644 | 0.96 eV × 0.02644 = +25.3 |

### Error bars and the sum

The sampling error is the standard error over the patterns. The error from the choice of levels is the difference from the wide groups' mean shifts, of −39.8 meV at 0 K, −77.4 meV at 150 K and −140.9 meV at 300 K. The error from the amplitudes is the shift times |1/√r − 1| at 0 K, and times |1/r − 1| above.

| T (K) | Sampling (meV) | Choice of levels (meV) | Supercell's size, by the wider groups (meV) | Amplitudes (meV) | In quadrature (meV) | DFT's restoring work over the harmonic one |
| --- | --- | --- | --- | --- | --- | --- |
| 0 | 25.2 | 49.9 | not tested | 1.5 | 55.9 | 1.03 |
| 150 | 34.3 | 72.4 | not tested | 12.6 | 81.1 | 1.09 |
| 300 | 45.3 | 122.7 | not tested | 43.5 | 137.8 | 1.20 |

The parts add up as follows, and their bars in quadrature.

| T (K) | In the supercell (meV) | By longer polar waves (meV) | By expansion (meV) | In all (meV) |
| --- | --- | --- | --- | --- |
| 0 | −90 ± 56 | −267 ± 50 | 0 | −357 ± 75 |
| 150 | −150 ± 81 | −309 ± 47 | +10 | −449 ± 94 |
| 300 | −264 ± 138 | −370 ± 34 | +25 | −609 ± 142 |

Between 150 and 300 K the slope is (−609 − (−449))/150 = −1.067 meV/K. The patterns' own slopes in the supercell are −0.658, −0.913 and −0.706 meV/K, with a standard error of 0.078. The errors from the levels, the size and the amplitudes change between those temperatures by 0.335, 0.000 and 0.206 meV/K, and all four in quadrature give ±0.401 meV/K.

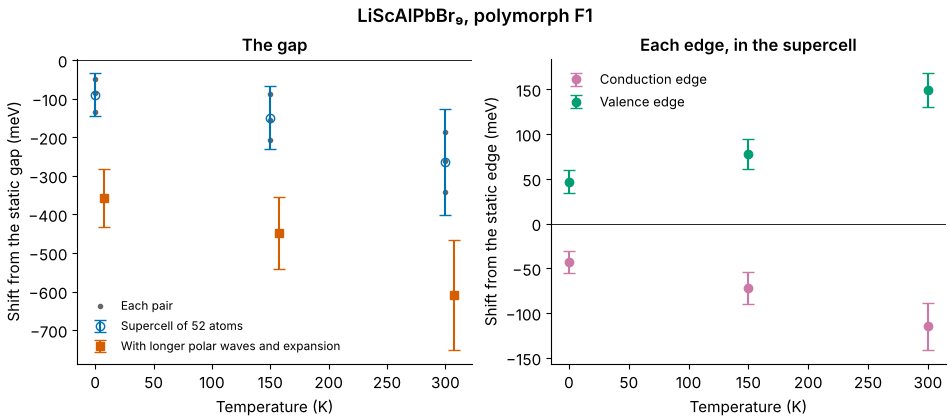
The gap's shift from its value with the atoms at rest, with its error bars (left), and each edge's shift in the main supercell, with its standard error (right). Points of one temperature are set a little apart.

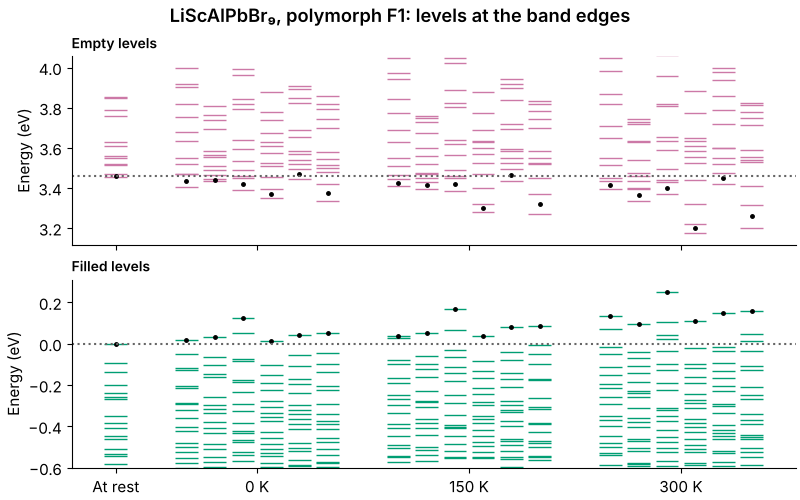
The levels at each band edge's wave vector in the main supercell, at rest and in each displaced arrangement that is used, measured from the highest filled level at rest. Black dots are the means that stand for the edges, and the dotted lines are those at rest.

### Limits

No bar covers the functional's error in the coupling, or the error of the expansion's part. Self-trapping and spin–orbit coupling are left out. Each edge is followed at one wave vector, and another may pass it.

The conduction edge lies among many close levels, so its outermost ones pick out whichever sites the displacements favour. Reversal doesn't cancel that, and it grows with the supercell. Its wider group moves by −7, −14 and −26 meV, which that edge's standard errors don't cover, and the error from the choice of levels is one-sided, towards a smaller shift.

Fröhlich's coupling constant is 7.6 for holes and 13.1 for electrons, from the masses at the very edges and summed over all polar phonons (thermally averaged masses and one effective phonon, as used for mobility, give other values). The longer polar waves are taken only to lowest order, which no bar covers.

The longer polar waves' part is for a free electron and a free hole, and would be smaller for a bound pair. Its bar is from halving and doubling the masses.

The expansion by zero-point motion is left out.

Harmonic motion would pass 25 pm at 600 K, so no harmonic displacements were made above 300 K.

### Wall time and hardware

Phonons by finite displacements in PET-MAD, supercells of 52 atoms: 137 s of wall time on 16 virtual x86-64 CPUs (AMD EPYC), loading included

## Valence photoemission of LiScAlPbBr9, polymorph F1

An X-ray ejects a valence electron from close to a nucleus, where its orbital is much as in the free atom. So the spectrum is the density of filled states, with each element's s, p, d and f parts weighted by that atomic shell's cross-section: I(E) = Σ (σ/s) × D(E), with s the share that is explained below. The weights fall at different rates as the photons harden, so two photon energies tell the orbitals apart.

The states are from r²SCAN, at a cutoff of 500 eV, on the structure that r²SCAN+rVV10 relaxed, and are repeated in LAK, a meta-GGA of another design, for an error bar. Their energies are Kohn–Sham levels, which put localised bands at too small a binding energy. Spin–orbit splitting, satellites, lifetimes and the angle of emission are left out. Spectra are broadened to 0.6 eV at half height.

A cross-section is for a whole electron, while D(E) counts only the part of each state that lies inside the atoms' spheres. So each cross-section is divided by the share of the free atom's orbital that lies inside the same sphere. That is rough where the share is small, as for a cation's empty outer shells.

Nothing bound by more than 34 eV is shown.

Ordering of polymorph F1: F1-1, P1, 52 atoms, standing for orderings with 100% of the polymorph's weight at 300 K.

For reference, LiAlBr4, ScBr3 and PbBr2 are relaxed in the same way and put through the same calculation. They made up the lowest mixture of competing phases at 0 K in the learned potential of the structure search. DFT may favour another mixture, so a sample that split could hold other phases, with other spectra.

The cross-sections are calculated for free atoms in their ground configurations, in the Hartree–Fock–Slater model, without relativity. For each electron of a shell l they are σ = (4π²αω/3)[l R(l − 1)² + (l + 1) R(l + 1)²]/(2l + 1), with R the radial dipole integral to the continuum. Each orbital is given the cross-section of the element's outermost shell of that kind. Where the filled s or p shell beneath is in the valence too, states within 6 eV of that deep band's peak are given the deep shell's cross-section instead. A d or f part with no such shell in the valence is mostly the neighbours' tails, and gets no weight.

| Shell | Level in the free atom (eV) | Barns per electron at 1.5 keV | Barns per electron at 6 keV | Radius set for the sphere (Å) | Share inside it |
| --- | --- | --- | --- | --- | --- |
| Li 2s | -5.5 | 10.7 | 0.123 | 1.28 | 0.203 |
| Li 2p | -3.5 | 0.0302 | 0.0000921 | 1.28 | 0.132 |
| Al 3s | -10.1 | 357 | 10.2 | 1.21 | 0.498 |
| Al 3p | -4.9 | 43.9 | 0.338 | 1.21 | 0.254 |
| Sc 4s | -5.9 | 209 | 8.92 | 1.45 | 0.264 |
| Sc 4p | -3.3 | 49.7 | 0.668 | 1.45 | 0.0837 |
| Sc 3p | -39.2 | 1440 | 19 | 1.45 | 0.995 |
| Sc 3d | -7.2 | 56.9 | 0.169 | 1.45 | 0.907 |
| Br 4s | -23.4 | 1240 | 75.1 | 1.2 | 0.854 |
| Br 4p | -11.2 | 868 | 23.5 | 1.2 | 0.684 |
| Pb 6s | -12.1 | 567 | 44.1 | 1.45 | 0.658 |
| Pb 6p | -5.8 | 339 | 24.6 | 1.45 | 0.385 |
| Pb 5d | -30.8 | 3830 | 153 | 1.45 | 0.992 |

### LiScAlPbBr9, polymorph F1, ordering F1-1

In r²SCAN, on a 4×2×2 mesh, the highest filled level is at -0.4113 eV. The settings and the last cycles are below, and then, as a sample of VASP's projections, those of the highest filled band at the first k-point. The atoms are 4 Li, 4 Al, 4 Sc, 36 Br, 4 Pb, in that order.

```
ENCUT = 500
ISMEAR = 0
SIGMA = 0.03
METAGGA = R2SCAN
LORBIT = 1
RWIGS = 1.28 1.21 1.45 1.2 1.45

       N       E                     dE             d eps       ncg     rms          rms(c)
DAV:   6    -0.879543515852E+03   -0.13826E-03   -0.20579E-03  8460   0.130E-01    0.641E-02
DAV:   7    -0.879543505787E+03    0.10065E-04   -0.30507E-04  7140   0.599E-02
   1 F= -.87954351E+03 E0= -.87954351E+03  d E =-.296070-107

band   192 # energy   -0.41129180 # occ.  2.00000000
ion      s     py     pz     px    dxy    dyz    dz2    dxz  x2-y2  fy3x2   fxyz   fyz2    fz3   fxz2   fzx2    fx3    tot
    1  0.000  0.000  0.000  0.000  0.000  0.000  0.000  0.000  0.000  0.000  0.000  0.000  0.000  0.000  0.000  0.000  0.000
    2  0.000  0.000  0.001  0.000  0.000  0.000  0.000  0.000  0.000  0.000  0.000  0.000  0.000  0.000  0.000  0.000  0.001
    3  0.000  0.000  0.000  0.000  0.000  0.000  0.000  0.000  0.000  0.000  0.000  0.000  0.000  0.000  0.000  0.000  0.000
    4  0.000  0.000  0.001  0.000  0.000  0.000  0.000  0.000  0.000  0.000  0.000  0.000  0.000  0.000  0.000  0.000  0.001
    5  0.000  0.000  0.000  0.000  0.000  0.000  0.000  0.000  0.000  0.000  0.000  0.000  0.000  0.000  0.000  0.000  0.001
    6  0.000  0.000  0.000  0.000  0.000  0.000  0.000  0.000  0.000  0.000  0.000  0.000  0.000  0.000  0.000  0.000  0.000
    7  0.000  0.000  0.000  0.000  0.000  0.000  0.000  0.000  0.000  0.000  0.000  0.000  0.000  0.000  0.000  0.000  0.001
    8  0.000  0.000  0.000  0.000  0.000  0.000  0.000  0.000  0.000  0.000  0.000  0.000  0.000  0.000  0.000  0.000  0.000
    9  0.000  0.000  0.000  0.000  0.000  0.001  0.001  0.000  0.001  0.000  0.000  0.000  0.000  0.000  0.000  0.000  0.002
   10  0.000  0.000  0.000  0.000  0.000  0.001  0.001  0.000  0.002  0.000  0.000  0.000  0.001  0.000  0.000  0.000  0.005
   11  0.000  0.000  0.000  0.000  0.000  0.001  0.001  0.000  0.001  0.000  0.000  0.000  0.000  0.000  0.000  0.000  0.002
   12  0.000  0.000  0.000  0.000  0.000  0.001  0.001  0.000  0.002  0.000  0.000  0.000  0.001  0.000  0.000  0.000  0.005
   13  0.000  0.029  0.000  0.002  0.000  0.000  0.000  0.000  0.000  0.000  0.000  0.000  0.000  0.000  0.000  0.000  0.031
   14  0.000  0.001  0.001  0.009  0.000  0.000  0.000  0.000  0.000  0.000  0.000  0.000  0.000  0.000  0.000  0.000  0.012
   15  0.000  0.009  0.001  0.045  0.000  0.000  0.000  0.000  0.000  0.000  0.000  0.000  0.000  0.000  0.000  0.000  0.055
   16  0.000  0.001  0.011  0.000  0.000  0.000  0.000  0.000  0.000  0.000  0.000  0.000  0.000  0.000  0.000  0.000  0.012
   17  0.000  0.003  0.004  0.001  0.000  0.000  0.000  0.000  0.000  0.000  0.000  0.000  0.000  0.000  0.000  0.000  0.008
   18  0.000  0.005  0.000  0.000  0.000  0.000  0.000  0.000  0.000  0.000  0.000  0.000  0.000  0.000  0.000  0.000  0.005
   19  0.000  0.000  0.004  0.000  0.000  0.000  0.000  0.000  0.000  0.000  0.000  0.000  0.000  0.000  0.000  0.000  0.005
   20  0.000  0.000  0.010  0.000  0.000  0.000  0.000  0.000  0.000  0.000  0.000  0.000  0.000  0.000  0.000  0.000  0.010
   21  0.000  0.007  0.000  0.002  0.000  0.000  0.000  0.000  0.000  0.000  0.000  0.000  0.000  0.000  0.000  0.000  0.009
   22  0.000  0.002  0.013  0.002  0.000  0.000  0.000  0.000  0.000  0.000  0.000  0.000  0.000  0.000  0.000  0.000  0.017
   23  0.000  0.007  0.049  0.003  0.000  0.000  0.000  0.000  0.000  0.000  0.000  0.000  0.000  0.000  0.000  0.000  0.059
   24  0.000  0.001  0.000  0.000  0.000  0.000  0.000  0.000  0.000  0.000  0.000  0.000  0.000  0.000  0.000  0.000  0.001
   25  0.000  0.000  0.010  0.000  0.000  0.000  0.000  0.000  0.000  0.000  0.000  0.000  0.000  0.000  0.000  0.000  0.010
   26  0.000  0.000  0.003  0.000  0.000  0.000  0.000  0.000  0.000  0.000  0.000  0.000  0.000  0.000  0.000  0.000  0.004
   27  0.000  0.004  0.000  0.000  0.000  0.000  0.000  0.000  0.000  0.000  0.000  0.000  0.000  0.000  0.000  0.000  0.004
   28  0.000  0.000  0.008  0.000  0.000  0.000  0.000  0.000  0.000  0.000  0.000  0.000  0.000  0.000  0.000  0.000  0.008
   29  0.000  0.005  0.021  0.000  0.000  0.000  0.000  0.000  0.000  0.000  0.000  0.000  0.000  0.000  0.000  0.000  0.026
   30  0.000  0.009  0.001  0.000  0.000  0.000  0.000  0.000  0.000  0.000  0.000  0.000  0.000  0.000  0.000  0.000  0.010
   31  0.000  0.029  0.000  0.002  0.000  0.000  0.000  0.000  0.000  0.000  0.000  0.000  0.000  0.000  0.000  0.000  0.031
   32  0.000  0.001  0.001  0.009  0.000  0.000  0.000  0.000  0.000  0.000  0.000  0.000  0.000  0.000  0.000  0.000  0.012
   33  0.000  0.009  0.001  0.045  0.000  0.000  0.000  0.000  0.000  0.000  0.000  0.000  0.000  0.000  0.000  0.000  0.055
   34  0.000  0.001  0.011  0.000  0.000  0.000  0.000  0.000  0.000  0.000  0.000  0.000  0.000  0.000  0.000  0.000  0.012
   35  0.000  0.003  0.004  0.001  0.000  0.000  0.000  0.000  0.000  0.000  0.000  0.000  0.000  0.000  0.000  0.000  0.008
   36  0.000  0.005  0.000  0.000  0.000  0.000  0.000  0.000  0.000  0.000  0.000  0.000  0.000  0.000  0.000  0.000  0.005
   37  0.000  0.000  0.004  0.000  0.000  0.000  0.000  0.000  0.000  0.000  0.000  0.000  0.000  0.000  0.000  0.000  0.005
   38  0.000  0.000  0.009  0.000  0.000  0.000  0.000  0.000  0.000  0.000  0.000  0.000  0.000  0.000  0.000  0.000  0.010
   39  0.000  0.007  0.000  0.002  0.000  0.000  0.000  0.000  0.000  0.000  0.000  0.000  0.000  0.000  0.000  0.000  0.009
   40  0.000  0.002  0.013  0.002  0.000  0.000  0.000  0.000  0.000  0.000  0.000  0.000  0.000  0.000  0.000  0.000  0.017
   41  0.000  0.007  0.049  0.003  0.000  0.000  0.000  0.000  0.000  0.000  0.000  0.000  0.000  0.000  0.000  0.000  0.059
   42  0.000  0.001  0.000  0.000  0.000  0.000  0.000  0.000  0.000  0.000  0.000  0.000  0.000  0.000  0.000  0.000  0.001
   43  0.000  0.000  0.010  0.000  0.000  0.000  0.000  0.000  0.000  0.000  0.000  0.000  0.000  0.000  0.000  0.000  0.010
   44  0.000  0.000  0.003  0.000  0.000  0.000  0.000  0.000  0.000  0.000  0.000  0.000  0.000  0.000  0.000  0.000  0.004
   45  0.000  0.004  0.000  0.000  0.000  0.000  0.000  0.000  0.000  0.000  0.000  0.000  0.000  0.000  0.000  0.000  0.004
   46  0.000  0.000  0.008  0.000  0.000  0.000  0.000  0.000  0.000  0.000  0.000  0.000  0.000  0.000  0.000  0.000  0.008
   47  0.000  0.005  0.021  0.000  0.000  0.000  0.000  0.000  0.000  0.000  0.000  0.000  0.000  0.000  0.000  0.000  0.026
   48  0.000  0.009  0.001  0.000  0.000  0.000  0.000  0.000  0.000  0.000  0.000  0.000  0.000  0.000  0.000  0.000  0.010
   49  0.028  0.000  0.002  0.000  0.000  0.000  0.000  0.000  0.000  0.000  0.000  0.000  0.000  0.000  0.000  0.000  0.030
   50  0.010  0.000  0.001  0.000  0.000  0.000  0.000  0.000  0.000  0.000  0.000  0.000  0.000  0.000  0.000  0.000  0.011
   51  0.028  0.000  0.002  0.000  0.000  0.000  0.000  0.000  0.000  0.000  0.000  0.000  0.000  0.000  0.000  0.000  0.030
   52  0.009  0.000  0.001  0.000  0.000  0.000  0.000  0.000  0.000  0.000  0.000  0.000  0.000  0.000  0.000  0.000  0.011
tot    0.075  0.165  0.282  0.131  0.001  0.003  0.004  0.001  0.006  0.000  0.000  0.000  0.002  0.001  0.000  0.000  0.671
```

In LAK, on a 4×2×2 mesh, the highest filled level is at -0.3683 eV. The settings and the last cycles are below, and then, as a sample of VASP's projections, those of the highest filled band at the first k-point. The atoms are 4 Li, 4 Al, 4 Sc, 36 Br, 4 Pb, in that order.

```
ENCUT = 500
ISMEAR = 0
SIGMA = 0.03
METAGGA = LAK
LORBIT = 1
RWIGS = 1.28 1.21 1.45 1.2 1.45

       N       E                     dE             d eps       ncg     rms          rms(c)
DAV:   8     0.726751034988E+03   -0.13490E-03   -0.55540E-05  5040   0.654E-02    0.118E-02
DAV:   9     0.726751033760E+03   -0.12284E-05   -0.36094E-05  4635   0.467E-02
   1 F= 0.72675103E+03 E0= 0.72675103E+03  d E =-.752681-140

band   192 # energy   -0.36827318 # occ.  2.00000000
ion      s     py     pz     px    dxy    dyz    dz2    dxz  x2-y2  fy3x2   fxyz   fyz2    fz3   fxz2   fzx2    fx3    tot
    1  0.000  0.000  0.000  0.000  0.000  0.000  0.000  0.000  0.000  0.000  0.000  0.000  0.000  0.000  0.000  0.000  0.000
    2  0.000  0.000  0.001  0.000  0.000  0.000  0.000  0.000  0.000  0.000  0.000  0.000  0.000  0.000  0.000  0.000  0.001
    3  0.000  0.000  0.000  0.000  0.000  0.000  0.000  0.000  0.000  0.000  0.000  0.000  0.000  0.000  0.000  0.000  0.000
    4  0.000  0.000  0.001  0.000  0.000  0.000  0.000  0.000  0.000  0.000  0.000  0.000  0.000  0.000  0.000  0.000  0.001
    5  0.000  0.000  0.000  0.000  0.000  0.000  0.000  0.000  0.000  0.000  0.000  0.000  0.000  0.000  0.000  0.000  0.001
    6  0.000  0.000  0.000  0.000  0.000  0.000  0.000  0.000  0.000  0.000  0.000  0.000  0.000  0.000  0.000  0.000  0.000
    7  0.000  0.000  0.000  0.000  0.000  0.000  0.000  0.000  0.000  0.000  0.000  0.000  0.000  0.000  0.000  0.000  0.001
    8  0.000  0.000  0.000  0.000  0.000  0.000  0.000  0.000  0.000  0.000  0.000  0.000  0.000  0.000  0.000  0.000  0.000
    9  0.000  0.000  0.000  0.000  0.000  0.001  0.001  0.000  0.001  0.000  0.000  0.000  0.000  0.000  0.000  0.000  0.002
   10  0.000  0.000  0.000  0.000  0.000  0.001  0.001  0.000  0.002  0.000  0.000  0.000  0.001  0.000  0.000  0.000  0.005
   11  0.000  0.000  0.000  0.000  0.000  0.001  0.001  0.000  0.001  0.000  0.000  0.000  0.000  0.000  0.000  0.000  0.002
   12  0.000  0.000  0.000  0.000  0.000  0.001  0.001  0.000  0.002  0.000  0.000  0.000  0.001  0.000  0.000  0.000  0.005
   13  0.000  0.029  0.000  0.002  0.000  0.000  0.000  0.000  0.000  0.000  0.000  0.000  0.000  0.000  0.000  0.000  0.031
   14  0.000  0.001  0.001  0.009  0.000  0.000  0.000  0.000  0.000  0.000  0.000  0.000  0.000  0.000  0.000  0.000  0.011
   15  0.000  0.010  0.000  0.046  0.000  0.000  0.000  0.000  0.000  0.000  0.000  0.000  0.000  0.000  0.000  0.000  0.056
   16  0.000  0.001  0.010  0.000  0.000  0.000  0.000  0.000  0.000  0.000  0.000  0.000  0.000  0.000  0.000  0.000  0.011
   17  0.000  0.003  0.004  0.001  0.000  0.000  0.000  0.000  0.000  0.000  0.000  0.000  0.000  0.000  0.000  0.000  0.008
   18  0.000  0.005  0.000  0.000  0.000  0.000  0.000  0.000  0.000  0.000  0.000  0.000  0.000  0.000  0.000  0.000  0.005
   19  0.000  0.000  0.004  0.000  0.000  0.000  0.000  0.000  0.000  0.000  0.000  0.000  0.000  0.000  0.000  0.000  0.005
   20  0.000  0.000  0.010  0.000  0.000  0.000  0.000  0.000  0.000  0.000  0.000  0.000  0.000  0.000  0.000  0.000  0.010
   21  0.000  0.007  0.000  0.002  0.000  0.000  0.000  0.000  0.000  0.000  0.000  0.000  0.000  0.000  0.000  0.000  0.009
   22  0.000  0.002  0.013  0.002  0.000  0.000  0.000  0.000  0.000  0.000  0.000  0.000  0.000  0.000  0.000  0.000  0.017
   23  0.000  0.007  0.051  0.003  0.000  0.000  0.000  0.000  0.000  0.000  0.000  0.000  0.000  0.000  0.000  0.000  0.061
   24  0.000  0.001  0.000  0.000  0.000  0.000  0.000  0.000  0.000  0.000  0.000  0.000  0.000  0.000  0.000  0.000  0.001
   25  0.000  0.000  0.010  0.000  0.000  0.000  0.000  0.000  0.000  0.000  0.000  0.000  0.000  0.000  0.000  0.000  0.010
   26  0.000  0.000  0.003  0.000  0.000  0.000  0.000  0.000  0.000  0.000  0.000  0.000  0.000  0.000  0.000  0.000  0.004
   27  0.000  0.004  0.000  0.000  0.000  0.000  0.000  0.000  0.000  0.000  0.000  0.000  0.000  0.000  0.000  0.000  0.004
   28  0.000  0.000  0.008  0.000  0.000  0.000  0.000  0.000  0.000  0.000  0.000  0.000  0.000  0.000  0.000  0.000  0.008
   29  0.000  0.005  0.020  0.000  0.000  0.000  0.000  0.000  0.000  0.000  0.000  0.000  0.000  0.000  0.000  0.000  0.026
   30  0.000  0.009  0.001  0.000  0.000  0.000  0.000  0.000  0.000  0.000  0.000  0.000  0.000  0.000  0.000  0.000  0.010
   31  0.000  0.029  0.000  0.002  0.000  0.000  0.000  0.000  0.000  0.000  0.000  0.000  0.000  0.000  0.000  0.000  0.031
   32  0.000  0.001  0.001  0.009  0.000  0.000  0.000  0.000  0.000  0.000  0.000  0.000  0.000  0.000  0.000  0.000  0.011
   33  0.000  0.010  0.000  0.045  0.000  0.000  0.000  0.000  0.000  0.000  0.000  0.000  0.000  0.000  0.000  0.000  0.056
   34  0.000  0.001  0.010  0.000  0.000  0.000  0.000  0.000  0.000  0.000  0.000  0.000  0.000  0.000  0.000  0.000  0.011
   35  0.000  0.003  0.004  0.001  0.000  0.000  0.000  0.000  0.000  0.000  0.000  0.000  0.000  0.000  0.000  0.000  0.008
   36  0.000  0.005  0.000  0.000  0.000  0.000  0.000  0.000  0.000  0.000  0.000  0.000  0.000  0.000  0.000  0.000  0.005
   37  0.000  0.000  0.004  0.000  0.000  0.000  0.000  0.000  0.000  0.000  0.000  0.000  0.000  0.000  0.000  0.000  0.005
   38  0.000  0.000  0.009  0.000  0.000  0.000  0.000  0.000  0.000  0.000  0.000  0.000  0.000  0.000  0.000  0.000  0.010
   39  0.000  0.007  0.000  0.002  0.000  0.000  0.000  0.000  0.000  0.000  0.000  0.000  0.000  0.000  0.000  0.000  0.009
   40  0.000  0.002  0.013  0.002  0.000  0.000  0.000  0.000  0.000  0.000  0.000  0.000  0.000  0.000  0.000  0.000  0.017
   41  0.000  0.007  0.050  0.003  0.000  0.000  0.000  0.000  0.000  0.000  0.000  0.000  0.000  0.000  0.000  0.000  0.060
   42  0.000  0.001  0.000  0.000  0.000  0.000  0.000  0.000  0.000  0.000  0.000  0.000  0.000  0.000  0.000  0.000  0.001
   43  0.000  0.000  0.010  0.000  0.000  0.000  0.000  0.000  0.000  0.000  0.000  0.000  0.000  0.000  0.000  0.000  0.010
   44  0.000  0.000  0.003  0.000  0.000  0.000  0.000  0.000  0.000  0.000  0.000  0.000  0.000  0.000  0.000  0.000  0.004
   45  0.000  0.004  0.000  0.000  0.000  0.000  0.000  0.000  0.000  0.000  0.000  0.000  0.000  0.000  0.000  0.000  0.004
   46  0.000  0.000  0.008  0.000  0.000  0.000  0.000  0.000  0.000  0.000  0.000  0.000  0.000  0.000  0.000  0.000  0.008
   47  0.000  0.005  0.020  0.000  0.000  0.000  0.000  0.000  0.000  0.000  0.000  0.000  0.000  0.000  0.000  0.000  0.025
   48  0.000  0.009  0.001  0.000  0.000  0.000  0.000  0.000  0.000  0.000  0.000  0.000  0.000  0.000  0.000  0.000  0.010
   49  0.028  0.000  0.002  0.000  0.000  0.000  0.000  0.000  0.000  0.000  0.000  0.000  0.000  0.000  0.000  0.000  0.030
   50  0.009  0.000  0.001  0.000  0.000  0.000  0.000  0.000  0.000  0.000  0.000  0.000  0.000  0.000  0.000  0.000  0.011
   51  0.028  0.000  0.002  0.000  0.000  0.000  0.000  0.000  0.000  0.000  0.000  0.000  0.000  0.000  0.000  0.000  0.030
   52  0.009  0.000  0.001  0.000  0.000  0.000  0.000  0.000  0.000  0.000  0.000  0.000  0.000  0.000  0.000  0.000  0.011
tot    0.075  0.166  0.278  0.131  0.001  0.003  0.004  0.001  0.005  0.000  0.000  0.000  0.002  0.001  0.000  0.000  0.668
```

The filled states of r²SCAN, per eV and atom, summed from VASP's projections with a Gaussian of standard deviation 0.15 eV, and the two spectra in barns per eV and atom, are below. Rows with next to no filled states are left out.

| Binding energy (eV) | Li s | Li p | Al s | Al p | Al d | Sc s | Sc p | Sc d | Br s | Br p | Pb s | Pb p | Pb d | At 1.5 keV | At 6 keV |
| --- | --- | --- | --- | --- | --- | --- | --- | --- | --- | --- | --- | --- | --- | --- | --- |
| -0.4 | 0.000 | 0.000 | 0.000 | 0.000 | 0.000 | 0.000 | 0.000 | 0.000 | 0.000 | 0.001 | 0.000 | 0.000 | 0.000 | 31.7 | 0.962 |
| -0.2 | 0.000 | 0.000 | 0.000 | 0.000 | 0.000 | 0.000 | 0.000 | 0.001 | 0.000 | 0.033 | 0.004 | 0.000 | 0.000 | 126 | 3.78 |
| 0.0 | 0.000 | 0.000 | 0.000 | 0.000 | 0.000 | 0.000 | 0.000 | 0.003 | 0.000 | 0.204 | 0.019 | 0.001 | 0.000 | 326 | 9.57 |
| 0.2 | 0.000 | 0.001 | 0.000 | 0.000 | 0.001 | 0.000 | 0.001 | 0.006 | 0.001 | 0.453 | 0.026 | 0.002 | 0.001 | 600 | 17.2 |
| 0.4 | 0.000 | 0.002 | 0.000 | 0.000 | 0.001 | 0.000 | 0.002 | 0.008 | 0.001 | 0.692 | 0.016 | 0.002 | 0.002 | 878 | 24.7 |
| 0.6 | 0.000 | 0.003 | 0.000 | 0.001 | 0.003 | 0.000 | 0.003 | 0.009 | 0.001 | 0.912 | 0.009 | 0.004 | 0.002 | 1080 | 30.1 |
| 0.8 | 0.000 | 0.003 | 0.000 | 0.001 | 0.004 | 0.000 | 0.004 | 0.012 | 0.002 | 0.947 | 0.007 | 0.005 | 0.003 | 1150 | 32 |
| 1.0 | 0.001 | 0.004 | 0.000 | 0.001 | 0.005 | 0.000 | 0.005 | 0.014 | 0.002 | 0.858 | 0.006 | 0.006 | 0.003 | 1120 | 31 |
| 1.2 | 0.001 | 0.005 | 0.000 | 0.002 | 0.005 | 0.001 | 0.006 | 0.019 | 0.003 | 0.786 | 0.006 | 0.007 | 0.002 | 1060 | 29.3 |
| 1.4 | 0.001 | 0.006 | 0.000 | 0.004 | 0.006 | 0.001 | 0.008 | 0.031 | 0.004 | 0.778 | 0.004 | 0.008 | 0.002 | 1020 | 28.2 |
| 1.6 | 0.001 | 0.006 | 0.000 | 0.005 | 0.006 | 0.001 | 0.009 | 0.048 | 0.004 | 0.771 | 0.003 | 0.008 | 0.001 | 968 | 26.8 |
| 1.8 | 0.002 | 0.005 | 0.000 | 0.005 | 0.005 | 0.001 | 0.009 | 0.053 | 0.004 | 0.684 | 0.002 | 0.010 | 0.001 | 874 | 24.3 |
| 2.0 | 0.003 | 0.003 | 0.000 | 0.006 | 0.004 | 0.001 | 0.007 | 0.040 | 0.004 | 0.552 | 0.002 | 0.012 | 0.001 | 751 | 21 |
| 2.2 | 0.003 | 0.002 | 0.000 | 0.009 | 0.003 | 0.002 | 0.006 | 0.024 | 0.003 | 0.448 | 0.001 | 0.013 | 0.001 | 663 | 18.7 |
| 2.4 | 0.004 | 0.003 | 0.000 | 0.016 | 0.003 | 0.003 | 0.007 | 0.020 | 0.005 | 0.465 | 0.002 | 0.015 | 0.001 | 650 | 18.4 |
| 2.6 | 0.004 | 0.003 | 0.000 | 0.024 | 0.003 | 0.004 | 0.008 | 0.018 | 0.007 | 0.521 | 0.002 | 0.015 | 0.001 | 675 | 19.2 |
| 2.8 | 0.004 | 0.003 | 0.000 | 0.030 | 0.002 | 0.011 | 0.006 | 0.013 | 0.008 | 0.518 | 0.001 | 0.013 | 0.001 | 676 | 19.2 |
| 3.0 | 0.002 | 0.003 | 0.000 | 0.034 | 0.002 | 0.019 | 0.003 | 0.007 | 0.009 | 0.498 | 0.001 | 0.011 | 0.001 | 604 | 17.2 |
| 3.2 | 0.002 | 0.002 | 0.000 | 0.027 | 0.001 | 0.014 | 0.001 | 0.004 | 0.006 | 0.351 | 0.000 | 0.008 | 0.000 | 435 | 12.4 |
| 3.4 | 0.001 | 0.001 | 0.000 | 0.010 | 0.000 | 0.003 | 0.000 | 0.001 | 0.002 | 0.115 | 0.000 | 0.003 | 0.000 | 225 | 6.42 |
| 3.6 | 0.000 | 0.000 | 0.000 | 0.001 | 0.000 | 0.000 | 0.000 | 0.000 | 0.000 | 0.013 | 0.000 | 0.000 | 0.000 | 77.2 | 2.2 |
| 4.2 | 0.000 | 0.000 | 0.000 | 0.000 | 0.000 | 0.000 | 0.000 | 0.000 | 0.000 | 0.000 | 0.000 | 0.000 | 0.000 | 14.2 | 0.444 |
| 4.4 | 0.000 | 0.000 | 0.006 | 0.000 | 0.000 | 0.000 | 0.000 | 0.000 | 0.002 | 0.011 | 0.000 | 0.000 | 0.000 | 53.2 | 1.66 |
| 4.6 | 0.000 | 0.000 | 0.037 | 0.000 | 0.000 | 0.000 | 0.000 | 0.000 | 0.010 | 0.070 | 0.000 | 0.000 | 0.000 | 116 | 3.62 |
| 4.8 | 0.000 | 0.000 | 0.063 | 0.000 | 0.000 | 0.000 | 0.000 | 0.000 | 0.017 | 0.119 | 0.001 | 0.000 | 0.000 | 147 | 4.61 |
| 5.0 | 0.000 | 0.000 | 0.033 | 0.000 | 0.000 | 0.000 | 0.000 | 0.000 | 0.009 | 0.062 | 0.000 | 0.000 | 0.000 | 110 | 3.43 |
| 5.2 | 0.000 | 0.000 | 0.004 | 0.000 | 0.000 | 0.000 | 0.000 | 0.000 | 0.001 | 0.008 | 0.000 | 0.000 | 0.000 | 47.5 | 1.48 |
| 6.4 | 0.000 | 0.000 | 0.000 | 0.000 | 0.000 | 0.000 | 0.000 | 0.000 | 0.000 | 0.000 | 0.002 | 0.000 | 0.000 | 24.7 | 1.71 |
| 6.6 | 0.000 | 0.000 | 0.000 | 0.000 | 0.000 | 0.000 | 0.000 | 0.000 | 0.002 | 0.005 | 0.044 | 0.000 | 0.000 | 75.9 | 5.27 |
| 6.8 | 0.000 | 0.000 | 0.000 | 0.000 | 0.000 | 0.000 | 0.000 | 0.000 | 0.010 | 0.021 | 0.171 | 0.000 | 0.000 | 132 | 9.19 |
| 7.0 | 0.000 | 0.000 | 0.000 | 0.000 | 0.000 | 0.000 | 0.000 | 0.000 | 0.010 | 0.021 | 0.169 | 0.000 | 0.000 | 132 | 9.16 |
| 7.2 | 0.000 | 0.000 | 0.000 | 0.000 | 0.000 | 0.000 | 0.000 | 0.000 | 0.002 | 0.005 | 0.042 | 0.000 | 0.000 | 75.1 | 5.21 |
| 7.4 | 0.000 | 0.000 | 0.000 | 0.000 | 0.000 | 0.000 | 0.000 | 0.000 | 0.000 | 0.000 | 0.002 | 0.000 | 0.000 | 24.3 | 1.68 |
| 13.0 | 0.000 | 0.000 | 0.000 | 0.000 | 0.000 | 0.000 | 0.000 | 0.000 | 0.009 | 0.000 | 0.000 | 0.000 | 0.000 | 116 | 6.89 |
| 13.2 | 0.000 | 0.000 | 0.000 | 0.000 | 0.000 | 0.000 | 0.001 | 0.001 | 0.143 | 0.000 | 0.000 | 0.000 | 0.003 | 380 | 22.5 |
| 13.4 | 0.000 | 0.000 | 0.000 | 0.000 | 0.000 | 0.001 | 0.003 | 0.003 | 0.551 | 0.001 | 0.001 | 0.001 | 0.010 | 803 | 47.7 |
| 13.6 | 0.000 | 0.000 | 0.000 | 0.002 | 0.001 | 0.001 | 0.004 | 0.004 | 0.856 | 0.001 | 0.001 | 0.001 | 0.012 | 1220 | 72.8 |
| 13.8 | 0.000 | 0.001 | 0.001 | 0.006 | 0.002 | 0.001 | 0.004 | 0.003 | 1.110 | 0.002 | 0.002 | 0.001 | 0.009 | 1450 | 86.7 |
| 14.0 | 0.000 | 0.001 | 0.001 | 0.008 | 0.003 | 0.002 | 0.002 | 0.001 | 1.053 | 0.002 | 0.003 | 0.001 | 0.004 | 1370 | 82.3 |
| 14.2 | 0.000 | 0.001 | 0.003 | 0.005 | 0.002 | 0.002 | 0.001 | 0.000 | 0.697 | 0.002 | 0.002 | 0.000 | 0.002 | 1040 | 62.3 |
| 14.4 | 0.000 | 0.000 | 0.009 | 0.001 | 0.000 | 0.001 | 0.000 | 0.000 | 0.376 | 0.002 | 0.001 | 0.000 | 0.001 | 655 | 39.2 |
| 14.6 | 0.000 | 0.000 | 0.009 | 0.000 | 0.000 | 0.000 | 0.000 | 0.000 | 0.220 | 0.002 | 0.001 | 0.000 | 0.001 | 356 | 21.2 |
| 14.8 | 0.000 | 0.000 | 0.002 | 0.000 | 0.000 | 0.000 | 0.000 | 0.000 | 0.057 | 0.000 | 0.000 | 0.000 | 0.000 | 154 | 9.18 |
| 15.0 | 0.000 | 0.000 | 0.000 | 0.000 | 0.000 | 0.000 | 0.000 | 0.000 | 0.003 | 0.000 | 0.000 | 0.000 | 0.000 | 46.4 | 2.75 |
| 15.6 | 0.000 | 0.000 | 0.000 | 0.000 | 0.000 | 0.000 | 0.000 | 0.000 | 0.000 | 0.000 | 0.000 | 0.000 | 0.016 | 671 | 26.7 |
| 15.8 | 0.000 | 0.000 | 0.000 | 0.000 | 0.000 | 0.000 | 0.000 | 0.000 | 0.002 | 0.000 | 0.000 | 0.000 | 0.320 | 2140 | 85.2 |
| 16.0 | 0.000 | 0.000 | 0.000 | 0.000 | 0.000 | 0.000 | 0.000 | 0.000 | 0.009 | 0.000 | 0.000 | 0.000 | 1.378 | 3890 | 155 |
| 16.2 | 0.000 | 0.000 | 0.000 | 0.000 | 0.000 | 0.000 | 0.000 | 0.000 | 0.012 | 0.001 | 0.000 | 0.000 | 1.508 | 4050 | 161 |
| 16.4 | 0.000 | 0.000 | 0.000 | 0.000 | 0.000 | 0.000 | 0.000 | 0.000 | 0.004 | 0.000 | 0.000 | 0.000 | 0.434 | 2420 | 96.2 |
| 16.6 | 0.000 | 0.000 | 0.000 | 0.000 | 0.000 | 0.000 | 0.000 | 0.000 | 0.000 | 0.000 | 0.000 | 0.000 | 0.029 | 825 | 32.9 |
| 28.0 | 0.000 | 0.000 | 0.000 | 0.000 | 0.000 | 0.000 | 0.006 | 0.000 | 0.000 | 0.000 | 0.000 | 0.000 | 0.000 | 139 | 1.84 |
| 28.2 | 0.000 | 0.000 | 0.000 | 0.000 | 0.000 | 0.000 | 0.158 | 0.000 | 0.000 | 0.000 | 0.000 | 0.000 | 0.000 | 471 | 6.24 |
| 28.4 | 0.000 | 0.000 | 0.000 | 0.000 | 0.000 | 0.000 | 0.849 | 0.000 | 0.001 | 0.000 | 0.000 | 0.000 | 0.000 | 888 | 11.8 |
| 28.6 | 0.000 | 0.000 | 0.000 | 0.000 | 0.000 | 0.000 | 0.961 | 0.000 | 0.001 | 0.001 | 0.000 | 0.000 | 0.000 | 932 | 12.4 |
| 28.8 | 0.000 | 0.000 | 0.000 | 0.000 | 0.000 | 0.000 | 0.232 | 0.000 | 0.000 | 0.000 | 0.000 | 0.000 | 0.000 | 544 | 7.21 |
| 29.0 | 0.000 | 0.000 | 0.000 | 0.000 | 0.000 | 0.000 | 0.011 | 0.000 | 0.000 | 0.000 | 0.000 | 0.000 | 0.000 | 176 | 2.34 |

The peaks at 1.5 keV are below. A peak's place in LAK is the energy that has the same share of the electrons above it.

| Phase | Binding energy (eV) | In LAK (eV) | Height (b/eV per atom) | Made of |
| --- | --- | --- | --- | --- |
| F1-1 | 0.8 ± <0.1 | 0.8 | 1150 | Br p 98% |
| F1-1 | 4.8 ± <0.1 | 4.8 | 147 | Br p 68%, Al s 20%, Br s 11% |
| F1-1 | 6.9 ± 0.1 | 6.8 | 142 | Pb s 78%, Br p 14% |
| F1-1 | 13.9 ± <0.1 | 13.9 | 1450 | Br s 98% |
| F1-1 | 16.1 ± 0.1 | 16.2 | 4250 | Pb d 100% |
| F1-1 | 28.5 ± 0.4 | 28.9 | 979 | Sc p 100% |

### LiAlBr4, a competing phase

In r²SCAN, on a 4×4×2 mesh, the highest filled level is at -0.7143 eV. The settings and the last cycles are below, and then, as a sample of VASP's projections, those of the highest filled band at the first k-point. The atoms are 4 Li, 4 Al, 16 Br, in that order.

```
ENCUT = 500
ISMEAR = 0
SIGMA = 0.03
METAGGA = R2SCAN
LORBIT = 1
RWIGS = 1.28 1.21 1.2

       N       E                     dE             d eps       ncg     rms          rms(c)
DAV:   7    -0.290847959383E+03   -0.40646E-04   -0.33693E-05  2676   0.203E-02    0.666E-03
DAV:   8    -0.290847957957E+03    0.14260E-05   -0.36061E-06  2144   0.955E-03
   1 F= -.29084796E+03 E0= -.29084796E+03  d E =-.401799E-12

band    68 # energy   -0.74358057 # occ.  2.00000000
ion      s     py     pz     px    dxy    dyz    dz2    dxz  x2-y2    tot
    1  0.000  0.001  0.000  0.000  0.000  0.000  0.000  0.000  0.000  0.001
    2  0.000  0.001  0.000  0.000  0.000  0.000  0.000  0.000  0.000  0.001
    3  0.000  0.001  0.000  0.000  0.000  0.000  0.000  0.000  0.000  0.001
    4  0.000  0.001  0.000  0.000  0.000  0.000  0.000  0.000  0.000  0.001
    5  0.000  0.000  0.000  0.000  0.000  0.001  0.000  0.000  0.000  0.001
    6  0.000  0.000  0.000  0.000  0.000  0.001  0.000  0.000  0.000  0.001
    7  0.000  0.000  0.000  0.000  0.000  0.001  0.000  0.000  0.000  0.001
    8  0.000  0.000  0.000  0.000  0.000  0.001  0.000  0.000  0.000  0.001
    9  0.000  0.024  0.012  0.010  0.000  0.000  0.000  0.000  0.000  0.046
   10  0.000  0.000  0.011  0.003  0.000  0.000  0.000  0.000  0.000  0.015
   11  0.000  0.000  0.011  0.003  0.000  0.000  0.000  0.000  0.000  0.015
   12  0.000  0.000  0.011  0.003  0.000  0.000  0.000  0.000  0.000  0.015
   13  0.000  0.000  0.011  0.003  0.000  0.000  0.000  0.000  0.000  0.015
   14  0.000  0.018  0.013  0.001  0.000  0.000  0.000  0.000  0.000  0.031
   15  0.000  0.018  0.013  0.001  0.000  0.000  0.000  0.000  0.000  0.031
   16  0.000  0.018  0.013  0.001  0.000  0.000  0.000  0.000  0.000  0.031
   17  0.000  0.057  0.006  0.002  0.000  0.000  0.000  0.000  0.000  0.065
   18  0.000  0.057  0.006  0.002  0.000  0.000  0.000  0.000  0.000  0.065
   19  0.000  0.057  0.006  0.002  0.000  0.000  0.000  0.000  0.000  0.065
   20  0.000  0.057  0.006  0.002  0.000  0.000  0.000  0.000  0.000  0.065
   21  0.000  0.024  0.012  0.010  0.000  0.000  0.000  0.000  0.000  0.046
   22  0.000  0.024  0.012  0.010  0.000  0.000  0.000  0.000  0.000  0.046
   23  0.000  0.024  0.012  0.010  0.000  0.000  0.000  0.000  0.000  0.046
   24  0.000  0.018  0.013  0.001  0.000  0.000  0.000  0.000  0.000  0.031
tot    0.000  0.400  0.167  0.065  0.001  0.003  0.001  0.001  0.000  0.638
```

In LAK, on a 4×4×2 mesh, the highest filled level is at -0.6854 eV. The settings and the last cycles are below, and then, as a sample of VASP's projections, those of the highest filled band at the first k-point. The atoms are 4 Li, 4 Al, 16 Br, in that order.

```
ENCUT = 500
ISMEAR = 0
SIGMA = 0.03
METAGGA = LAK
LORBIT = 1
RWIGS = 1.28 1.21 1.2

       N       E                     dE             d eps       ncg     rms          rms(c)
DAV:   7     0.217465972252E+03   -0.40299E-04   -0.72806E-05  3120   0.425E-02    0.116E-02
DAV:   8     0.217465972713E+03    0.46084E-06   -0.83649E-06  2232   0.154E-02
   1 F= 0.21746597E+03 E0= 0.21746597E+03  d E =-.922211E-15

band    68 # energy   -0.71464173 # occ.  2.00000000
ion      s     py     pz     px    dxy    dyz    dz2    dxz  x2-y2    tot
    1  0.000  0.001  0.000  0.000  0.000  0.000  0.000  0.000  0.000  0.001
    2  0.000  0.001  0.000  0.000  0.000  0.000  0.000  0.000  0.000  0.001
    3  0.000  0.001  0.000  0.000  0.000  0.000  0.000  0.000  0.000  0.001
    4  0.000  0.001  0.000  0.000  0.000  0.000  0.000  0.000  0.000  0.001
    5  0.000  0.000  0.000  0.000  0.000  0.001  0.000  0.000  0.000  0.001
    6  0.000  0.000  0.000  0.000  0.000  0.001  0.000  0.000  0.000  0.001
    7  0.000  0.000  0.000  0.000  0.000  0.001  0.000  0.000  0.000  0.001
    8  0.000  0.000  0.000  0.000  0.000  0.001  0.000  0.000  0.000  0.001
    9  0.000  0.024  0.011  0.010  0.000  0.000  0.000  0.000  0.000  0.045
   10  0.000  0.000  0.010  0.003  0.000  0.000  0.000  0.000  0.000  0.014
   11  0.000  0.000  0.010  0.003  0.000  0.000  0.000  0.000  0.000  0.014
   12  0.000  0.000  0.010  0.003  0.000  0.000  0.000  0.000  0.000  0.014
   13  0.000  0.000  0.010  0.003  0.000  0.000  0.000  0.000  0.000  0.014
   14  0.000  0.018  0.012  0.001  0.000  0.000  0.000  0.000  0.000  0.030
   15  0.000  0.018  0.012  0.001  0.000  0.000  0.000  0.000  0.000  0.030
   16  0.000  0.018  0.012  0.001  0.000  0.000  0.000  0.000  0.000  0.030
   17  0.000  0.059  0.006  0.003  0.000  0.000  0.000  0.000  0.000  0.068
   18  0.000  0.059  0.006  0.003  0.000  0.000  0.000  0.000  0.000  0.068
   19  0.000  0.059  0.006  0.003  0.000  0.000  0.000  0.000  0.000  0.068
   20  0.000  0.059  0.006  0.003  0.000  0.000  0.000  0.000  0.000  0.068
   21  0.000  0.024  0.011  0.010  0.000  0.000  0.000  0.000  0.000  0.045
   22  0.000  0.024  0.011  0.010  0.000  0.000  0.000  0.000  0.000  0.045
   23  0.000  0.024  0.011  0.010  0.000  0.000  0.000  0.000  0.000  0.045
   24  0.000  0.018  0.012  0.001  0.000  0.000  0.000  0.000  0.000  0.030
tot    0.000  0.407  0.160  0.063  0.001  0.003  0.001  0.001  0.000  0.635
```

The filled states of r²SCAN, per eV and atom, summed from VASP's projections with a Gaussian of standard deviation 0.15 eV, and the two spectra in barns per eV and atom, are below. Rows with next to no filled states are left out.

| Binding energy (eV) | Li s | Li p | Li d | Al s | Al p | Al d | Br s | Br p | Br d | At 1.5 keV | At 6 keV |
| --- | --- | --- | --- | --- | --- | --- | --- | --- | --- | --- | --- |
| -0.4 | 0.000 | 0.000 | 0.000 | 0.000 | 0.000 | 0.000 | 0.000 | 0.003 | 0.000 | 64.6 | 1.75 |
| -0.2 | 0.000 | 0.000 | 0.000 | 0.000 | 0.000 | 0.000 | 0.000 | 0.072 | 0.000 | 255 | 6.92 |
| 0.0 | 0.000 | 0.002 | 0.001 | 0.000 | 0.001 | 0.003 | 0.000 | 0.461 | 0.000 | 625 | 16.9 |
| 0.2 | 0.001 | 0.004 | 0.004 | 0.000 | 0.002 | 0.007 | 0.001 | 0.941 | 0.000 | 1020 | 27.5 |
| 0.4 | 0.001 | 0.007 | 0.005 | 0.000 | 0.003 | 0.009 | 0.002 | 1.070 | 0.000 | 1210 | 32.8 |
| 0.6 | 0.001 | 0.008 | 0.004 | 0.001 | 0.004 | 0.010 | 0.002 | 0.948 | 0.001 | 1180 | 31.9 |
| 0.8 | 0.001 | 0.010 | 0.003 | 0.001 | 0.006 | 0.010 | 0.003 | 0.800 | 0.001 | 1050 | 28.5 |
| 1.0 | 0.002 | 0.011 | 0.002 | 0.001 | 0.009 | 0.011 | 0.003 | 0.713 | 0.001 | 935 | 25.4 |
| 1.2 | 0.002 | 0.012 | 0.001 | 0.001 | 0.011 | 0.011 | 0.004 | 0.667 | 0.001 | 852 | 23.2 |
| 1.4 | 0.003 | 0.011 | 0.001 | 0.001 | 0.012 | 0.011 | 0.004 | 0.613 | 0.001 | 769 | 21 |
| 1.6 | 0.004 | 0.009 | 0.001 | 0.001 | 0.012 | 0.010 | 0.004 | 0.533 | 0.001 | 667 | 18.2 |
| 1.8 | 0.006 | 0.006 | 0.001 | 0.001 | 0.011 | 0.007 | 0.003 | 0.397 | 0.001 | 573 | 15.6 |
| 2.0 | 0.009 | 0.003 | 0.000 | 0.001 | 0.024 | 0.006 | 0.005 | 0.375 | 0.001 | 551 | 15.1 |
| 2.2 | 0.006 | 0.004 | 0.001 | 0.001 | 0.051 | 0.007 | 0.007 | 0.473 | 0.003 | 601 | 16.4 |
| 2.4 | 0.005 | 0.005 | 0.001 | 0.001 | 0.064 | 0.006 | 0.008 | 0.519 | 0.003 | 648 | 17.7 |
| 2.6 | 0.005 | 0.006 | 0.001 | 0.002 | 0.063 | 0.005 | 0.008 | 0.511 | 0.003 | 642 | 17.5 |
| 2.8 | 0.005 | 0.007 | 0.001 | 0.001 | 0.060 | 0.003 | 0.007 | 0.477 | 0.002 | 556 | 15.2 |
| 3.0 | 0.005 | 0.005 | 0.000 | 0.001 | 0.039 | 0.002 | 0.005 | 0.313 | 0.001 | 383 | 10.4 |
| 3.2 | 0.002 | 0.001 | 0.000 | 0.000 | 0.011 | 0.000 | 0.001 | 0.087 | 0.000 | 187 | 5.1 |
| 3.4 | 0.000 | 0.000 | 0.000 | 0.000 | 0.001 | 0.000 | 0.000 | 0.008 | 0.000 | 59.7 | 1.63 |
| 4.0 | 0.000 | 0.000 | 0.000 | 0.003 | 0.000 | 0.000 | 0.001 | 0.005 | 0.000 | 65.2 | 2.02 |
| 4.2 | 0.000 | 0.000 | 0.000 | 0.038 | 0.000 | 0.000 | 0.010 | 0.071 | 0.001 | 190 | 5.89 |
| 4.4 | 0.001 | 0.001 | 0.000 | 0.134 | 0.000 | 0.000 | 0.034 | 0.255 | 0.004 | 315 | 9.75 |
| 4.6 | 0.001 | 0.001 | 0.000 | 0.114 | 0.000 | 0.000 | 0.029 | 0.218 | 0.004 | 294 | 9.09 |
| 4.8 | 0.000 | 0.000 | 0.000 | 0.021 | 0.000 | 0.000 | 0.005 | 0.040 | 0.001 | 154 | 4.76 |
| 5.0 | 0.000 | 0.000 | 0.000 | 0.001 | 0.000 | 0.000 | 0.000 | 0.001 | 0.000 | 45 | 1.39 |
| 13.0 | 0.000 | 0.000 | 0.000 | 0.000 | 0.000 | 0.000 | 0.003 | 0.000 | 0.000 | 122 | 7.32 |
| 13.2 | 0.000 | 0.000 | 0.000 | 0.000 | 0.001 | 0.001 | 0.105 | 0.000 | 0.000 | 493 | 29.7 |
| 13.4 | 0.000 | 0.001 | 0.000 | 0.001 | 0.011 | 0.004 | 0.807 | 0.003 | 0.000 | 1160 | 70 |
| 13.6 | 0.001 | 0.002 | 0.001 | 0.003 | 0.021 | 0.008 | 1.604 | 0.005 | 0.000 | 1650 | 99.1 |
| 13.8 | 0.001 | 0.002 | 0.000 | 0.005 | 0.013 | 0.005 | 1.090 | 0.003 | 0.000 | 1510 | 90.8 |
| 14.0 | 0.001 | 0.001 | 0.000 | 0.017 | 0.003 | 0.001 | 0.580 | 0.004 | 0.000 | 1070 | 63.8 |
| 14.2 | 0.001 | 0.001 | 0.000 | 0.021 | 0.001 | 0.000 | 0.508 | 0.004 | 0.000 | 676 | 40.3 |
| 14.4 | 0.001 | 0.000 | 0.000 | 0.007 | 0.000 | 0.000 | 0.175 | 0.001 | 0.000 | 352 | 20.9 |
| 14.6 | 0.000 | 0.000 | 0.000 | 0.001 | 0.000 | 0.000 | 0.017 | 0.000 | 0.000 | 123 | 7.33 |

The peaks at 1.5 keV are below. A peak's place in LAK is the energy that has the same share of the electrons above it.

| Phase | Binding energy (eV) | In LAK (eV) | Height (b/eV per atom) | Made of |
| --- | --- | --- | --- | --- |
| LiAlBr4 | 0.5 ± <0.1 | 0.5 | 1210 | Br p 100% |
| LiAlBr4 | 2.5 ± <0.1 | 2.5 | 653 | Br p 96% |
| LiAlBr4 | 4.5 ± <0.1 | 4.5 | 327 | Br p 69%, Al s 20%, Br s 11% |
| LiAlBr4 | 13.7 ± <0.1 | 13.7 | 1650 | Br s 99% |

### ScBr3, a competing phase

In r²SCAN, on a 6×5×5 mesh, the highest filled level is at 0.0810 eV. The settings and the last cycles are below, and then, as a sample of VASP's projections, those of the highest filled band at the first k-point. The atoms are 2 Sc, 6 Br, in that order.

```
ENCUT = 500
ISMEAR = 0
SIGMA = 0.03
METAGGA = R2SCAN
LORBIT = 1
RWIGS = 1.45 1.2

       N       E                     dE             d eps       ncg     rms          rms(c)
DAV:   5    -0.122977779431E+03   -0.17928E-03   -0.43024E-04 10944   0.212E-01    0.184E-02
DAV:   6    -0.122977776412E+03    0.30196E-05   -0.50165E-05  7848   0.508E-02
   1 F= -.12297778E+03 E0= -.12297778E+03  d E =-.183583E-33

band    32 # energy    0.08099111 # occ.  2.00000000
ion      s     py     pz     px    dxy    dyz    dz2    dxz  x2-y2  fy3x2   fxyz   fyz2    fz3   fxz2   fzx2    fx3    tot
    1  0.000  0.000  0.003  0.000  0.000  0.000  0.000  0.000  0.000  0.000  0.000  0.000  0.003  0.000  0.000  0.003  0.009
    2  0.000  0.000  0.003  0.000  0.000  0.000  0.000  0.000  0.000  0.000  0.000  0.000  0.003  0.000  0.000  0.003  0.009
    3  0.000  0.000  0.109  0.000  0.000  0.000  0.000  0.000  0.000  0.000  0.000  0.000  0.000  0.000  0.000  0.000  0.110
    4  0.000  0.001  0.109  0.000  0.000  0.000  0.000  0.000  0.000  0.000  0.000  0.000  0.000  0.000  0.000  0.000  0.110
    5  0.000  0.000  0.109  0.001  0.000  0.000  0.000  0.000  0.000  0.000  0.000  0.000  0.000  0.000  0.000  0.000  0.110
    6  0.000  0.001  0.109  0.000  0.000  0.000  0.000  0.000  0.000  0.000  0.000  0.000  0.000  0.000  0.000  0.000  0.110
    7  0.000  0.000  0.109  0.000  0.000  0.000  0.000  0.000  0.000  0.000  0.000  0.000  0.000  0.000  0.000  0.000  0.110
    8  0.000  0.000  0.109  0.001  0.000  0.000  0.000  0.000  0.000  0.000  0.000  0.000  0.000  0.000  0.000  0.000  0.110
tot    0.000  0.002  0.662  0.002  0.000  0.000  0.000  0.000  0.000  0.000  0.000  0.000  0.005  0.000  0.000  0.007  0.678
```

In LAK, on a 6×5×5 mesh, the highest filled level is at 0.1270 eV. The settings and the last cycles are below, and then, as a sample of VASP's projections, those of the highest filled band at the first k-point. The atoms are 2 Sc, 6 Br, in that order.

```
ENCUT = 500
ISMEAR = 0
SIGMA = 0.03
METAGGA = LAK
LORBIT = 1
RWIGS = 1.45 1.2

       N       E                     dE             d eps       ncg     rms          rms(c)
DAV:   6     0.824272768728E+02   -0.87123E-04   -0.20906E-04  8936   0.117E-01    0.107E-02
DAV:   7     0.824272775145E+02    0.64170E-06   -0.14178E-05  5104   0.616E-02
   1 F= 0.82427278E+02 E0= 0.82427278E+02  d E =-.113022E-13

band    32 # energy    0.12699681 # occ.  2.00000000
ion      s     py     pz     px    dxy    dyz    dz2    dxz  x2-y2  fy3x2   fxyz   fyz2    fz3   fxz2   fzx2    fx3    tot
    1  0.000  0.000  0.003  0.000  0.000  0.000  0.000  0.000  0.000  0.000  0.000  0.000  0.003  0.000  0.000  0.003  0.009
    2  0.000  0.000  0.003  0.000  0.000  0.000  0.000  0.000  0.000  0.000  0.000  0.000  0.003  0.000  0.000  0.003  0.009
    3  0.000  0.000  0.108  0.000  0.000  0.000  0.000  0.000  0.000  0.000  0.000  0.000  0.000  0.000  0.000  0.000  0.109
    4  0.000  0.001  0.108  0.000  0.000  0.000  0.000  0.000  0.000  0.000  0.000  0.000  0.000  0.000  0.000  0.000  0.109
    5  0.000  0.000  0.108  0.001  0.000  0.000  0.000  0.000  0.000  0.000  0.000  0.000  0.000  0.000  0.000  0.000  0.109
    6  0.000  0.001  0.108  0.000  0.000  0.000  0.000  0.000  0.000  0.000  0.000  0.000  0.000  0.000  0.000  0.000  0.109
    7  0.000  0.000  0.108  0.000  0.000  0.000  0.000  0.000  0.000  0.000  0.000  0.000  0.000  0.000  0.000  0.000  0.109
    8  0.000  0.000  0.108  0.001  0.000  0.000  0.000  0.000  0.000  0.000  0.000  0.000  0.000  0.000  0.000  0.000  0.109
tot    0.001  0.002  0.656  0.002  0.000  0.000  0.000  0.000  0.000  0.000  0.000  0.000  0.005  0.000  0.000  0.007  0.674
```

The filled states of r²SCAN, per eV and atom, summed from VASP's projections with a Gaussian of standard deviation 0.15 eV, and the two spectra in barns per eV and atom, are below. Rows with next to no filled states are left out.

| Binding energy (eV) | Sc s | Sc p | Sc d | Sc f | Br s | Br p | Br d | At 1.5 keV | At 6 keV |
| --- | --- | --- | --- | --- | --- | --- | --- | --- | --- |
| -0.4 | 0.000 | 0.000 | 0.000 | 0.000 | 0.000 | 0.001 | 0.000 | 33.3 | 0.9 |
| -0.2 | 0.000 | 0.000 | 0.000 | 0.000 | 0.000 | 0.026 | 0.000 | 160 | 4.31 |
| 0.0 | 0.000 | 0.003 | 0.004 | 0.003 | 0.000 | 0.253 | 0.000 | 471 | 12.7 |
| 0.2 | 0.000 | 0.008 | 0.019 | 0.008 | 0.001 | 0.805 | 0.001 | 892 | 24.1 |
| 0.4 | 0.001 | 0.011 | 0.032 | 0.008 | 0.003 | 1.086 | 0.002 | 1170 | 31.6 |
| 0.6 | 0.002 | 0.013 | 0.035 | 0.007 | 0.003 | 0.932 | 0.002 | 1200 | 32.4 |
| 0.8 | 0.001 | 0.017 | 0.043 | 0.006 | 0.004 | 0.853 | 0.002 | 1120 | 30.2 |
| 1.0 | 0.002 | 0.020 | 0.052 | 0.006 | 0.004 | 0.792 | 0.002 | 1040 | 28.3 |
| 1.2 | 0.003 | 0.020 | 0.068 | 0.006 | 0.005 | 0.759 | 0.002 | 999 | 27.1 |
| 1.4 | 0.003 | 0.018 | 0.093 | 0.005 | 0.005 | 0.745 | 0.002 | 977 | 26.4 |
| 1.6 | 0.003 | 0.016 | 0.130 | 0.003 | 0.005 | 0.713 | 0.003 | 984 | 26.6 |
| 1.8 | 0.004 | 0.020 | 0.177 | 0.002 | 0.005 | 0.828 | 0.005 | 996 | 26.9 |
| 2.0 | 0.003 | 0.028 | 0.132 | 0.002 | 0.006 | 0.739 | 0.004 | 952 | 25.7 |
| 2.2 | 0.004 | 0.029 | 0.078 | 0.001 | 0.005 | 0.602 | 0.003 | 897 | 24.2 |
| 2.4 | 0.006 | 0.035 | 0.077 | 0.001 | 0.005 | 0.699 | 0.003 | 889 | 24.1 |
| 2.6 | 0.015 | 0.034 | 0.068 | 0.001 | 0.008 | 0.715 | 0.002 | 849 | 23.3 |
| 2.8 | 0.035 | 0.017 | 0.035 | 0.001 | 0.011 | 0.505 | 0.002 | 719 | 20.1 |
| 3.0 | 0.052 | 0.003 | 0.019 | 0.001 | 0.010 | 0.382 | 0.002 | 559 | 16 |
| 3.2 | 0.049 | 0.001 | 0.014 | 0.000 | 0.006 | 0.321 | 0.002 | 387 | 11.2 |
| 3.4 | 0.014 | 0.000 | 0.004 | 0.000 | 0.002 | 0.091 | 0.000 | 199 | 5.77 |
| 3.6 | 0.001 | 0.000 | 0.000 | 0.000 | 0.000 | 0.006 | 0.000 | 64.6 | 1.87 |
| 13.0 | 0.000 | 0.000 | 0.000 | 0.000 | 0.001 | 0.000 | 0.000 | 115 | 6.91 |
| 13.2 | 0.000 | 0.001 | 0.001 | 0.000 | 0.064 | 0.000 | 0.000 | 542 | 32.6 |
| 13.4 | 0.000 | 0.008 | 0.009 | 0.001 | 0.849 | 0.001 | 0.000 | 1430 | 85.8 |
| 13.6 | 0.003 | 0.022 | 0.022 | 0.004 | 2.228 | 0.004 | 0.000 | 2150 | 129 |
| 13.8 | 0.006 | 0.015 | 0.011 | 0.002 | 1.470 | 0.003 | 0.000 | 1950 | 117 |
| 14.0 | 0.009 | 0.004 | 0.002 | 0.001 | 0.608 | 0.002 | 0.000 | 1180 | 70.8 |
| 14.2 | 0.007 | 0.001 | 0.000 | 0.000 | 0.291 | 0.001 | 0.000 | 553 | 33.2 |
| 14.4 | 0.002 | 0.000 | 0.000 | 0.000 | 0.063 | 0.000 | 0.000 | 208 | 12.4 |
| 14.6 | 0.000 | 0.000 | 0.000 | 0.000 | 0.004 | 0.000 | 0.000 | 55.7 | 3.34 |
| 28.0 | 0.000 | 0.046 | 0.000 | 0.000 | 0.000 | 0.000 | 0.000 | 698 | 9.25 |
| 28.2 | 0.000 | 0.983 | 0.000 | 0.000 | 0.001 | 0.000 | 0.000 | 2030 | 26.9 |
| 28.4 | 0.000 | 3.623 | 0.000 | 0.000 | 0.003 | 0.002 | 0.000 | 3200 | 42.5 |
| 28.6 | 0.000 | 2.299 | 0.000 | 0.000 | 0.002 | 0.001 | 0.000 | 2730 | 36.2 |
| 28.8 | 0.000 | 0.251 | 0.000 | 0.000 | 0.000 | 0.000 | 0.000 | 1260 | 16.7 |
| 29.0 | 0.000 | 0.005 | 0.000 | 0.000 | 0.000 | 0.000 | 0.000 | 316 | 4.18 |

The peaks at 1.5 keV are below. A peak's place in LAK is the energy that has the same share of the electrons above it.

| Phase | Binding energy (eV) | In LAK (eV) | Height (b/eV per atom) | Made of |
| --- | --- | --- | --- | --- |
| ScBr3 | 0.5 ± <0.1 | 0.5 | 1210 | Br p 99% |
| ScBr3 | 13.7 ± <0.1 | 13.7 | 2170 | Br s 99% |
| ScBr3 | 28.4 ± 0.4 | 28.8 | 3200 | Sc p 100% |

### PbBr2, a competing phase

In r²SCAN, on a 6×4×3 mesh, the highest filled level is at 0.5502 eV. The settings and the last cycles are below, and then, as a sample of VASP's projections, those of the highest filled band at the first k-point. The atoms are 8 Br, 4 Pb, in that order.

```
ENCUT = 500
ISMEAR = 0
SIGMA = 0.03
METAGGA = R2SCAN
LORBIT = 1
RWIGS = 1.2 1.45

       N       E                     dE             d eps       ncg     rms          rms(c)
DAV:   5    -0.343005483470E+03   -0.36683E-03   -0.10453E-03  4992   0.292E-01    0.205E-02
DAV:   6    -0.343005488325E+03   -0.48549E-05   -0.36158E-05  3136   0.789E-02
   1 F= -.34300549E+03 E0= -.34300549E+03  d E =-.809426E-23

band    60 # energy    0.35231576 # occ.  2.00000000
ion      s     py     pz     px    dxy    dyz    dz2    dxz  x2-y2  fy3x2   fxyz   fyz2    fz3   fxz2   fzx2    fx3    tot
    1  0.000  0.000  0.028  0.004  0.000  0.000  0.000  0.000  0.000  0.000  0.000  0.000  0.000  0.000  0.000  0.000  0.032
    2  0.000  0.000  0.028  0.004  0.000  0.000  0.000  0.000  0.000  0.000  0.000  0.000  0.000  0.000  0.000  0.000  0.032
    3  0.000  0.000  0.028  0.004  0.000  0.000  0.000  0.000  0.000  0.000  0.000  0.000  0.000  0.000  0.000  0.000  0.032
    4  0.000  0.000  0.028  0.004  0.000  0.000  0.000  0.000  0.000  0.000  0.000  0.000  0.000  0.000  0.000  0.000  0.032
    5  0.000  0.000  0.103  0.000  0.000  0.000  0.000  0.000  0.000  0.000  0.000  0.000  0.000  0.000  0.000  0.000  0.104
    6  0.000  0.000  0.103  0.000  0.000  0.000  0.000  0.000  0.000  0.000  0.000  0.000  0.000  0.000  0.000  0.000  0.104
    7  0.000  0.000  0.103  0.000  0.000  0.000  0.000  0.000  0.000  0.000  0.000  0.000  0.000  0.000  0.000  0.000  0.104
    8  0.000  0.000  0.103  0.000  0.000  0.000  0.000  0.000  0.000  0.000  0.000  0.000  0.000  0.000  0.000  0.000  0.104
    9  0.028  0.000  0.001  0.000  0.000  0.000  0.000  0.000  0.000  0.000  0.000  0.000  0.000  0.000  0.000  0.000  0.031
   10  0.028  0.000  0.001  0.000  0.000  0.000  0.000  0.000  0.000  0.000  0.000  0.000  0.000  0.000  0.000  0.000  0.031
   11  0.028  0.000  0.001  0.000  0.000  0.000  0.000  0.000  0.000  0.000  0.000  0.000  0.000  0.000  0.000  0.000  0.031
   12  0.028  0.000  0.001  0.000  0.000  0.000  0.000  0.000  0.000  0.000  0.000  0.000  0.000  0.000  0.000  0.000  0.031
tot    0.114  0.000  0.532  0.018  0.000  0.000  0.000  0.000  0.000  0.000  0.000  0.000  0.002  0.001  0.000  0.001  0.668
```

In LAK, on a 6×4×3 mesh, the highest filled level is at 0.6663 eV. The settings and the last cycles are below, and then, as a sample of VASP's projections, those of the highest filled band at the first k-point. The atoms are 8 Br, 4 Pb, in that order.

```
ENCUT = 500
ISMEAR = 0
SIGMA = 0.03
METAGGA = LAK
LORBIT = 1
RWIGS = 1.2 1.45

       N       E                     dE             d eps       ncg     rms          rms(c)
DAV:   6     0.343861595208E+03   -0.22605E-04   -0.34767E-04  5144   0.151E-01    0.234E-02
DAV:   7     0.343861603776E+03    0.85677E-05   -0.77711E-05  3872   0.688E-02
   1 F= 0.34386160E+03 E0= 0.34386160E+03  d E =-.239356E-66

band    60 # energy    0.47345956 # occ.  2.00000000
ion      s     py     pz     px    dxy    dyz    dz2    dxz  x2-y2  fy3x2   fxyz   fyz2    fz3   fxz2   fzx2    fx3    tot
    1  0.000  0.000  0.028  0.004  0.000  0.000  0.000  0.000  0.000  0.000  0.000  0.000  0.000  0.000  0.000  0.000  0.032
    2  0.000  0.000  0.028  0.004  0.000  0.000  0.000  0.000  0.000  0.000  0.000  0.000  0.000  0.000  0.000  0.000  0.032
    3  0.000  0.000  0.028  0.004  0.000  0.000  0.000  0.000  0.000  0.000  0.000  0.000  0.000  0.000  0.000  0.000  0.032
    4  0.000  0.000  0.028  0.004  0.000  0.000  0.000  0.000  0.000  0.000  0.000  0.000  0.000  0.000  0.000  0.000  0.032
    5  0.000  0.000  0.104  0.000  0.000  0.000  0.000  0.000  0.000  0.000  0.000  0.000  0.000  0.000  0.000  0.000  0.104
    6  0.000  0.000  0.104  0.000  0.000  0.000  0.000  0.000  0.000  0.000  0.000  0.000  0.000  0.000  0.000  0.000  0.104
    7  0.000  0.000  0.104  0.000  0.000  0.000  0.000  0.000  0.000  0.000  0.000  0.000  0.000  0.000  0.000  0.000  0.104
    8  0.000  0.000  0.104  0.000  0.000  0.000  0.000  0.000  0.000  0.000  0.000  0.000  0.000  0.000  0.000  0.000  0.104
    9  0.028  0.000  0.001  0.000  0.000  0.000  0.000  0.000  0.000  0.000  0.000  0.000  0.000  0.000  0.000  0.000  0.030
   10  0.028  0.000  0.001  0.000  0.000  0.000  0.000  0.000  0.000  0.000  0.000  0.000  0.000  0.000  0.000  0.000  0.030
   11  0.028  0.000  0.001  0.000  0.000  0.000  0.000  0.000  0.000  0.000  0.000  0.000  0.000  0.000  0.000  0.000  0.030
   12  0.028  0.000  0.001  0.000  0.000  0.000  0.000  0.000  0.000  0.000  0.000  0.000  0.000  0.000  0.000  0.000  0.030
tot    0.112  0.000  0.531  0.018  0.000  0.000  0.000  0.000  0.000  0.000  0.000  0.000  0.002  0.001  0.000  0.001  0.665
```

The filled states of r²SCAN, per eV and atom, summed from VASP's projections with a Gaussian of standard deviation 0.15 eV, and the two spectra in barns per eV and atom, are below. Rows with next to no filled states are left out.

| Binding energy (eV) | Br s | Br p | Pb s | Pb p | Pb d | At 1.5 keV | At 6 keV |
| --- | --- | --- | --- | --- | --- | --- | --- |
| -0.4 | 0.000 | 0.003 | 0.000 | 0.000 | 0.000 | 65.6 | 2.02 |
| -0.2 | 0.000 | 0.070 | 0.007 | 0.001 | 0.000 | 254 | 7.8 |
| 0.0 | 0.000 | 0.419 | 0.042 | 0.004 | 0.002 | 615 | 18.9 |
| 0.2 | 0.001 | 0.823 | 0.078 | 0.010 | 0.005 | 1020 | 31.2 |
| 0.4 | 0.002 | 1.006 | 0.076 | 0.017 | 0.008 | 1320 | 40 |
| 0.6 | 0.002 | 1.148 | 0.064 | 0.024 | 0.011 | 1450 | 43.3 |
| 0.8 | 0.002 | 1.077 | 0.051 | 0.027 | 0.011 | 1370 | 40.8 |
| 1.0 | 0.002 | 0.813 | 0.037 | 0.024 | 0.009 | 1140 | 34.2 |
| 1.2 | 0.002 | 0.611 | 0.027 | 0.027 | 0.007 | 908 | 27.4 |
| 1.4 | 0.003 | 0.491 | 0.018 | 0.030 | 0.005 | 757 | 23.1 |
| 1.6 | 0.004 | 0.488 | 0.014 | 0.038 | 0.005 | 690 | 21.2 |
| 1.8 | 0.005 | 0.460 | 0.012 | 0.041 | 0.005 | 656 | 20.3 |
| 2.0 | 0.005 | 0.433 | 0.009 | 0.042 | 0.005 | 629 | 19.6 |
| 2.2 | 0.005 | 0.430 | 0.006 | 0.046 | 0.004 | 610 | 19.1 |
| 2.4 | 0.004 | 0.404 | 0.004 | 0.046 | 0.003 | 605 | 18.9 |
| 2.6 | 0.005 | 0.436 | 0.004 | 0.052 | 0.004 | 618 | 19.4 |
| 2.8 | 0.005 | 0.466 | 0.004 | 0.058 | 0.004 | 606 | 19 |
| 3.0 | 0.004 | 0.404 | 0.003 | 0.054 | 0.003 | 503 | 15.9 |
| 3.2 | 0.002 | 0.209 | 0.001 | 0.030 | 0.001 | 316 | 9.99 |
| 3.4 | 0.000 | 0.047 | 0.000 | 0.007 | 0.000 | 138 | 4.37 |
| 3.6 | 0.000 | 0.004 | 0.000 | 0.001 | 0.000 | 39.5 | 1.25 |
| 5.6 | 0.000 | 0.000 | 0.001 | 0.000 | 0.000 | 5.55 | 0.4 |
| 5.8 | 0.001 | 0.000 | 0.008 | 0.000 | 0.000 | 20.4 | 1.47 |
| 6.0 | 0.005 | 0.002 | 0.039 | 0.000 | 0.000 | 51.8 | 3.71 |
| 6.2 | 0.009 | 0.005 | 0.085 | 0.000 | 0.000 | 101 | 7.23 |
| 6.4 | 0.012 | 0.011 | 0.134 | 0.000 | 0.000 | 178 | 12.6 |
| 6.6 | 0.018 | 0.023 | 0.251 | 0.000 | 0.000 | 293 | 20.7 |
| 6.8 | 0.021 | 0.044 | 0.421 | 0.000 | 0.000 | 416 | 29.3 |
| 7.0 | 0.018 | 0.065 | 0.572 | 0.000 | 0.000 | 449 | 31.5 |
| 7.2 | 0.007 | 0.041 | 0.342 | 0.000 | 0.000 | 328 | 23 |
| 7.4 | 0.001 | 0.008 | 0.065 | 0.000 | 0.000 | 151 | 10.6 |
| 7.6 | 0.000 | 0.000 | 0.003 | 0.000 | 0.000 | 42 | 2.94 |
| 13.0 | 0.016 | 0.000 | 0.000 | 0.000 | 0.001 | 227 | 13.3 |
| 13.2 | 0.265 | 0.000 | 0.000 | 0.000 | 0.009 | 726 | 42.5 |
| 13.4 | 1.082 | 0.000 | 0.002 | 0.002 | 0.039 | 1400 | 82.1 |
| 13.6 | 1.368 | 0.000 | 0.004 | 0.004 | 0.046 | 1730 | 101 |
| 13.8 | 0.997 | 0.001 | 0.007 | 0.004 | 0.024 | 1500 | 88.7 |
| 14.0 | 0.639 | 0.001 | 0.010 | 0.003 | 0.010 | 1030 | 61 |
| 14.2 | 0.331 | 0.000 | 0.009 | 0.001 | 0.003 | 580 | 34.7 |
| 14.4 | 0.115 | 0.000 | 0.004 | 0.000 | 0.001 | 262 | 15.7 |
| 14.6 | 0.017 | 0.000 | 0.001 | 0.000 | 0.000 | 87.3 | 5.26 |
| 14.8 | 0.001 | 0.000 | 0.000 | 0.000 | 0.000 | 19.6 | 1.19 |
| 15.6 | 0.000 | 0.000 | 0.000 | 0.000 | 0.006 | 1520 | 60.3 |
| 15.8 | 0.001 | 0.000 | 0.000 | 0.000 | 0.383 | 6520 | 259 |
| 16.0 | 0.015 | 0.001 | 0.000 | 0.000 | 4.253 | 15200 | 605 |
| 16.2 | 0.042 | 0.002 | 0.000 | 0.000 | 8.311 | 19300 | 767 |
| 16.4 | 0.020 | 0.001 | 0.000 | 0.000 | 2.897 | 13300 | 529 |
| 16.6 | 0.002 | 0.000 | 0.000 | 0.000 | 0.182 | 4980 | 198 |
| 16.8 | 0.000 | 0.000 | 0.000 | 0.000 | 0.002 | 1020 | 40.4 |

The peaks at 1.5 keV are below. A peak's place in LAK is the energy that has the same share of the electrons above it.

| Phase | Binding energy (eV) | In LAK (eV) | Height (b/eV per atom) | Made of |
| --- | --- | --- | --- | --- |
| PbBr2 | 0.6 ± <0.1 | 0.6 | 1450 | Br p 92% |
| PbBr2 | 6.9 ± 0.1 | 6.8 | 451 | Pb s 81%, Br p 13% |
| PbBr2 | 13.6 ± <0.1 | 13.6 | 1730 | Br s 92% |
| PbBr2 | 16.2 ± 0.1 | 16.3 | 19300 | Pb d 100% |

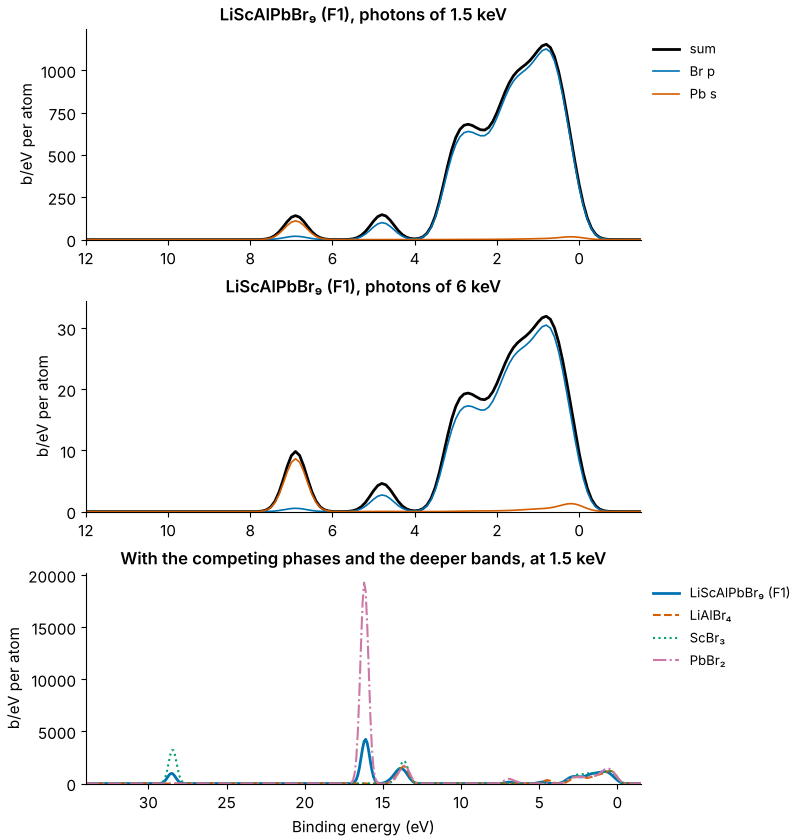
The valence photoemission of LiScAlPbBr9 (F1) in r²SCAN without spin–orbit coupling, by orbital at two photon energies, and beside its competing phases. Each crystal's energies are counted from its own valence top, or Fermi level if it has no gap, and lines are drawn 0.6 eV wide. The first two panels are scaled to the upper band, so a deeper peak may run off them.


Each is the whole time from the start to the converged result. Like runs can differ several times over from one machine to another.

```
```

## Band edges against the vacuum of LiScAlPbBr₉, polymorph F1

### Set-up

The slabs are cut from polymorph F1, in its state F1-1, as DFT relaxed it. The slabs are those of the surface energies, with the same indices.

A crystal's levels have no zero of their own, so a slab ties them to the vacuum. A thin slab's own levels are moved by its faces and by confinement, so the crystal's edges are carried into it instead, by the potential at the cores of the atoms in its middle. The ionisation energy runs from the valence top to the vacuum, and the electron affinity from the conduction bottom. Both depend on the face, through its dipole.

### The crystal

In r²SCAN+rVV10 on a 4×2×2 mesh, VASP printed the potential at each atom's core, and the levels at the k-points of the two edges:

```
 average (electrostatic) potential at core
       1 -45.2326       2 -44.8465       3 -45.2326       4 -44.8473       5 -82.8594
       6 -83.0302       7 -82.8582       8 -83.0298       9-107.7893      10-107.6735
      11-107.7898      12-107.6736      13 -69.2162      14 -68.9433      15 -68.7910
      16 -69.1608      17 -69.1860      18 -69.0458      19 -69.3680      20 -69.1939
      21 -69.0288      22 -68.8758      23 -68.7820      24 -69.4163      25 -69.0557
      26 -69.3866      27 -69.1714      28 -69.1845      29 -69.0117      30 -69.3584
      31 -69.2156      32 -68.9439      33 -68.7912      34 -69.1610      35 -69.1861
      36 -69.0429      37 -69.3688      38 -69.1950      39 -69.0288      40 -68.8766
      41 -68.7821      42 -69.4161      43 -69.0558      44 -69.3837      45 -69.1732
      46 -69.1843      47 -69.0118      48 -69.3584      49 -60.5348      50 -60.6798
      51 -60.5350      52 -60.6813

 k-point     1 :       0.0000    0.0000    0.0000
  band No.  band energies     occupation 
    190      -0.5522      2.00000
    191      -0.5102      2.00000
    192      -0.4167      2.00000
    193       3.0885      0.00000
    194       3.0923      0.00000
    195       3.1249      0.00000

 k-point     9 :       0.5000    0.0000    0.5000
  band No.  band energies     occupation 
    190      -0.6095      2.00000
    191      -0.5826      2.00000
    192      -0.4908      2.00000
    193       3.0391      0.00000
    194       3.0520      0.00000
    195       3.0954      0.00000
```

The highest filled level is −0.417 eV and the lowest empty one 3.039, on the crystal's own zero. The band structure of this state, which has more k-points and is given with its DFT results, found its top 0.000 eV above the mesh's, so at −0.417 eV, and a gap of 3.455.

### The (012) face

The slab has 52 atoms in 1 repeat of the crystal, and as cut is 10.0 Å thick. No thicker one was run in DFT.

This is VASP's electrostatic energy of an electron, averaged over planes, on the slab's own zero. Each pair is a height above the slab's middle in Å and the energy in eV.

```
−11.93 3.115; −11.43 3.115; −10.93 3.115; −10.43 3.115; −9.93 3.115; −9.43 3.115; −8.93 3.115; −8.43 3.115; −7.93 3.115; −7.43 3.112; −6.93 3.100; −6.43 3.039; −5.93 2.732; −5.43 1.315; −4.93 −1.769; −4.43 −5.334; −3.93 −6.250; −3.43 −5.371; −2.93 −5.148; −2.43 −5.205; −1.93 −6.067; −1.43 −6.229; −0.93 −2.969; −0.43 0.466; 0.07 1.597; 0.57 −0.251; 1.07 −3.922; 1.57 −6.370; 2.07 −5.712; 2.57 −5.071; 3.07 −5.079; 3.57 −5.583; 4.07 −6.463; 4.57 −4.692; 5.07 −0.804; 5.57 1.874; 6.07 2.905; 6.57 3.109; 7.07 3.150; 7.57 3.158; 8.07 3.160; 8.57 3.160; 9.07 3.160; 9.57 3.160; 10.07 3.160; 10.57 3.160; 11.07 3.160; 11.57 3.160; 12.07 3.160
```

The vacuum level, read 1.5 Å from the cell's edge, is 3.115 eV below the slab and 3.160 above it. It changes by 0.000 eV over the next 0.7 Å inward.

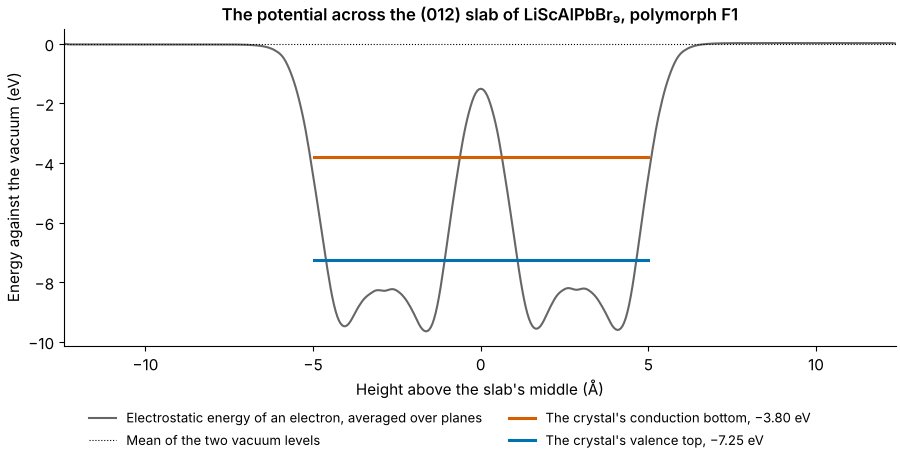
The potential across the (012) slab in r²SCAN+rVV10, with the crystal's band edges placed on it.

VASP printed the potential at each atom's core, and the levels at the k-points of the slab's highest filled one and its lowest empty one:

```
 average (electrostatic) potential at core
       1 -48.7519       2 -48.6007       3 -48.7911       4 -48.6263       5 -86.7407
       6 -86.3512       7 -86.4393       8 -86.5528       9-111.5688      10-111.3825
      11-111.5034      12-111.4864      13 -72.6276      14 -72.8913      15 -72.6230
      16 -72.9011      17 -72.8332      18 -72.4523      19 -72.7588      20 -73.1074
      21 -72.7621      22 -73.1301      23 -73.0427      24 -72.6733      25 -72.5753
      26 -72.5819      27 -72.9106      28 -73.0548      29 -72.7305      30 -72.4907
      31 -72.6569      32 -72.8994      33 -73.0065      34 -72.9265      35 -72.6356
      36 -72.6080      37 -72.8747      38 -72.8900      39 -72.9844      40 -72.8615
      41 -72.9207      42 -72.5629      43 -72.7201      44 -72.6317      45 -72.9286
      46 -72.5602      47 -72.7470      48 -72.5389      49 -64.4695      50 -64.2316
      51 -64.4030      52 -64.3212

 k-point     1 :       0.0000    0.0000    0.0000
  band No.  band energies     occupation 
    190      -4.3075      2.00000
    191      -4.2318      2.00000
    192      -4.1838      2.00000
    193      -0.6628      0.00000
    194      -0.6397      0.00000
    195      -0.6244      0.00000

 k-point     2 :       0.3333    0.0000    0.0000
  band No.  band energies     occupation 
    190      -4.3208      2.00000
    191      -4.2831      2.00000
    192      -4.2128      2.00000
    193      -0.6819      0.00000
    194      -0.6657      0.00000
    195      -0.6559      0.00000
```

The potential at each atom's core, in eV, is compared with that at the same site of the crystal. The atoms marked as inner give the shift between the two zeros, and the others show how far the face's influence reaches.

| Atom | Height (Å) | In the slab | In the crystal | Shift | Inner |
| --- | --- | --- | --- | --- | --- |
| Br 13 | −5.01 | −72.628 | −68.944 | −3.684 |  |
| Br 14 | −4.66 | −72.891 | −69.161 | −3.730 |  |
| Br 15 | −4.52 | −72.623 | −69.369 | −3.254 |  |
| Br 16 | −4.32 | −72.901 | −69.184 | −3.717 |  |
| Br 17 | −4.31 | −72.833 | −69.173 | −3.660 |  |
| Br 18 | −3.99 | −72.452 | −68.782 | −3.670 |  |
| Br 19 | −3.96 | −72.759 | −69.056 | −3.703 |  |
| Br 20 | −3.90 | −73.107 | −69.416 | −3.691 |  |
| Br 21 | −3.71 | −72.762 | −69.216 | −3.546 |  |
| Pb 49 | −3.63 | −64.469 | −60.681 | −3.788 |  |
| Sc 9 | −3.15 | −111.569 | −107.790 | −3.779 |  |
| Li 1 | −2.96 | −48.752 | −45.233 | −3.519 |  |
| Li 2 | −2.87 | −48.601 | −44.847 | −3.753 |  |
| Al 6 | −2.83 | −86.351 | −82.859 | −3.492 |  |
| Al 5 | −2.83 | −86.741 | −83.030 | −3.711 |  |
| Sc 10 | −2.56 | −111.382 | −107.674 | −3.709 |  |
| Pb 50 | −2.02 | −64.232 | −60.535 | −3.697 | yes |
| Br 22 | −1.96 | −73.130 | −69.358 | −3.772 | yes |
| Br 23 | −1.75 | −73.043 | −69.195 | −3.848 | yes |
| Br 24 | −1.75 | −72.673 | −68.877 | −3.797 | yes |
| Br 25 | −1.74 | −72.575 | −69.029 | −3.546 | yes |
| Br 26 | −1.42 | −72.582 | −69.046 | −3.536 | yes |
| Br 27 | −1.38 | −72.911 | −69.186 | −3.725 | yes |
| Br 28 | −1.22 | −73.055 | −69.384 | −3.671 | yes |
| Br 29 | −1.05 | −72.731 | −69.012 | −3.719 | yes |
| Br 30 | −0.73 | −72.491 | −68.791 | −3.700 | yes |
| Br 31 | 0.73 | −72.657 | −68.943 | −3.714 | yes |
| Br 32 | 1.06 | −72.899 | −69.161 | −3.739 | yes |
| Br 33 | 1.24 | −73.007 | −69.368 | −3.639 | yes |
| Br 34 | 1.39 | −72.927 | −69.184 | −3.742 | yes |
| Br 35 | 1.42 | −72.636 | −69.171 | −3.464 | yes |
| Br 36 | 1.73 | −72.608 | −68.782 | −3.826 | yes |
| Br 37 | 1.75 | −72.875 | −69.056 | −3.819 | yes |
| Br 38 | 1.82 | −72.890 | −69.416 | −3.474 | yes |
| Pb 51 | 2.01 | −64.403 | −60.680 | −3.723 | yes |
| Br 39 | 2.03 | −72.984 | −69.216 | −3.769 | yes |
| Sc 11 | 2.58 | −111.503 | −107.789 | −3.714 |  |
| Li 3 | 2.85 | −48.791 | −45.233 | −3.559 |  |
| Li 4 | 2.89 | −48.626 | −44.846 | −3.780 |  |
| Al 7 | 2.90 | −86.439 | −83.030 | −3.409 |  |
| Al 8 | 2.91 | −86.553 | −82.858 | −3.695 |  |
| Sc 12 | 3.16 | −111.486 | −107.674 | −3.813 |  |
| Pb 52 | 3.62 | −64.321 | −60.535 | −3.786 |  |
| Br 40 | 3.80 | −72.862 | −69.358 | −3.503 |  |
| Br 41 | 3.95 | −72.921 | −69.194 | −3.727 |  |
| Br 42 | 3.97 | −72.563 | −68.876 | −3.687 |  |
| Br 43 | 4.04 | −72.720 | −69.029 | −3.691 |  |
| Br 44 | 4.29 | −72.632 | −69.043 | −3.589 |  |
| Br 45 | 4.34 | −72.929 | −69.186 | −3.743 |  |
| Br 46 | 4.52 | −72.560 | −69.387 | −3.174 |  |
| Br 47 | 4.66 | −72.747 | −69.012 | −3.735 |  |
| Br 48 | 5.01 | −72.539 | −68.791 | −3.748 |  |

The 20 inner atoms' mean shift is −3.696 eV, with a scatter of 0.109 about a slope that, if it went on, would drop 0.02 eV from the middle to a side.

So the crystal's valence top lies at −0.417 + (−3.696) = −4.113 eV on the slab's zero. The ionisation energy is 3.138 − (−4.113) = 7.251 eV, as the mean of 7.23 below and 7.27 above. The electron affinity is that less the gap, 7.251 − 3.455 = 3.796 eV.

To test the mesh, the slab's starting geometry is run on 3×1×1 and on 4×2×1. The cores' potentials and the planar averages, on each in turn:

```
 average (electrostatic) potential at core
       1 -48.7672       2 -48.6106       3 -48.8002       4 -48.6241       5 -86.7478
       6 -86.3626       7 -86.4531       8 -86.5617       9-111.5920      10-111.3883
      11-111.5217      12-111.4935      13 -72.6108      14 -72.8911      15 -72.6100
      16 -72.9015      17 -72.8249      18 -72.4484      19 -72.7636      20 -73.1113
      21 -72.7588      22 -73.1342      23 -73.0455      24 -72.6716      25 -72.5864
      26 -72.5988      27 -72.9152      28 -73.0712      29 -72.7376      30 -72.5105
      31 -72.6734      32 -72.9031      33 -73.0213      34 -72.9352      35 -72.6671
      36 -72.6076      37 -72.8720      38 -72.9160      39 -72.9860      40 -72.8587
      41 -72.9197      42 -72.5578      43 -72.7175      44 -72.6273      45 -72.9223
      46 -72.5237      47 -72.7426      48 -72.5114      49 -64.4706      50 -64.2532
      51 -64.4230      52 -64.3189

−10.93 3.116; −9.43 3.116; −7.93 3.116; −6.43 3.039; −4.93 −1.805; −3.43 −5.342; −1.93 −6.076; −0.43 0.455; 1.07 −3.936; 2.57 −5.075; 4.07 −6.432; 5.57 1.853; 7.07 3.156; 8.57 3.166; 10.07 3.166; 11.57 3.165

 average (electrostatic) potential at core
       1 -48.7673       2 -48.6107       3 -48.8003       4 -48.6242       5 -86.7478
       6 -86.3626       7 -86.4531       8 -86.5617       9-111.5920      10-111.3883
      11-111.5217      12-111.4935      13 -72.6109      14 -72.8909      15 -72.6101
      16 -72.9015      17 -72.8248      18 -72.4485      19 -72.7636      20 -73.1113
      21 -72.7590      22 -73.1343      23 -73.0455      24 -72.6717      25 -72.5864
      26 -72.5987      27 -72.9152      28 -73.0711      29 -72.7376      30 -72.5107
      31 -72.6735      32 -72.9030      33 -73.0213      34 -72.9353      35 -72.6670
      36 -72.6077      37 -72.8720      38 -72.9161      39 -72.9861      40 -72.8588
      41 -72.9198      42 -72.5579      43 -72.7175      44 -72.6271      45 -72.9223
      46 -72.5236      47 -72.7425      48 -72.5114      49 -64.4706      50 -64.2533
      51 -64.4230      52 -64.3189

−10.93 3.116; −9.43 3.116; −7.93 3.116; −6.43 3.039; −4.93 −1.805; −3.43 −5.342; −1.93 −6.076; −0.43 0.455; 1.07 −3.936; 2.57 −5.075; 4.07 −6.432; 5.57 1.853; 7.07 3.156; 8.57 3.166; 10.07 3.166; 11.57 3.165
```

The vacuum level less the inner cores' mean is 3.141 − (−71.976) = 75.117 eV on the first, and 3.141 − (−71.976) = 75.117 on the second.

At each point of the relaxation the driver returned the mean vacuum level and the held cores' mean potential, in eV.

| Point | Vacuum | Cores | Difference |
| --- | --- | --- | --- |
| 1 | 3.141 | −71.976 | 75.117 |
| 2 | 3.137 | −71.965 | 75.102 |

For both energies the error in eV is 0.109 for the inner cores' scatter, 0.019 for the field inside, 0.015 for the last step of the relaxation and 0.000 for the mesh, which combine as √(0.109² + 0.019² + 0.015² + 0.000²) = 0.112. The slab's highest filled level lies 0.07 eV below the crystal's valence top. Within the atoms' spheres it is 84% Br p and 14% Pb s, with 49% on the 62% of the atoms that lie within 2.5 Å of the outermost. The slab's lowest empty level lies 0.02 eV below the crystal's conduction bottom. Within the atoms' spheres it is 87% Sc d, 6% Br p and 4% Pb p, with 96% on the 62% of the atoms that lie within 2.5 Å of the outermost.

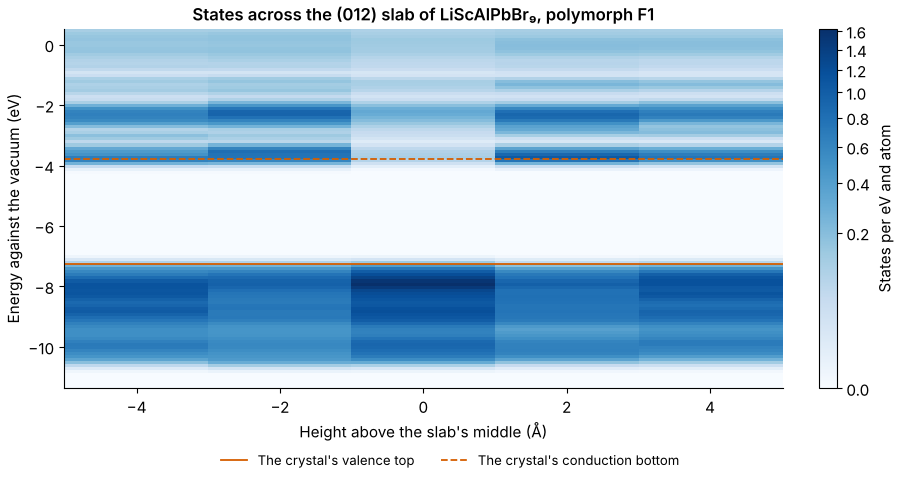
The density of states in slices across the (012) slab in r²SCAN+rVV10, counting only what lies within the atoms' spheres, with each atom shared between its two nearest slices. It comes from a 3×1×1 mesh with each level broadened by a Gaussian of 0.1 eV, so edges are blurred and a wide band can show false dips. The colour scale is stretched at its low end, so that faint states show.

These are the states per eV and atom near the edges, by slices of height in Å. Energies are in eV from the crystal's valence top.

| Energy | −5.0 to −3.0 | −3.0 to −1.0 | −1.0 to 1.0 | 1.0 to 3.0 | 3.0 to 5.0 |
| --- | --- | --- | --- | --- | --- |
| −2.47 | 0.565 | 0.524 | 0.754 | 0.526 | 0.607 |
| −2.27 | 0.520 | 0.477 | 0.631 | 0.424 | 0.511 |
| −2.07 | 0.575 | 0.493 | 0.712 | 0.442 | 0.519 |
| −1.87 | 0.733 | 0.657 | 1.008 | 0.697 | 0.761 |
| −1.67 | 0.944 | 0.707 | 1.135 | 0.739 | 0.906 |
| −1.47 | 1.012 | 0.745 | 1.158 | 0.748 | 0.855 |
| −1.27 | 0.871 | 0.694 | 1.057 | 0.772 | 0.842 |
| −1.07 | 1.060 | 0.725 | 1.165 | 0.794 | 1.076 |
| −0.87 | 1.094 | 0.812 | 1.298 | 0.791 | 1.050 |
| −0.67 | 1.138 | 0.964 | 1.627 | 0.971 | 1.162 |
| −0.47 | 0.839 | 0.862 | 1.345 | 0.777 | 1.095 |
| −0.27 | 0.579 | 0.615 | 1.005 | 0.575 | 0.729 |
| −0.07 | 0.261 | 0.257 | 0.409 | 0.181 | 0.256 |
| 0.13 | 0.015 | 0.015 | 0.022 | 0.008 | 0.011 |
| 0.33 | 0.000 | 0.000 | 0.000 | 0.000 | 0.000 |
| 0.53 | 0.000 | 0.000 | 0.000 | 0.000 | 0.000 |
| 0.73 | 0.000 | 0.000 | 0.000 | 0.000 | 0.000 |
| 0.93 | 0.000 | 0.000 | 0.000 | 0.000 | 0.000 |
| 2.13 | 0.000 | 0.000 | 0.000 | 0.000 | 0.000 |
| 2.33 | 0.000 | 0.000 | 0.000 | 0.000 | 0.000 |
| 2.53 | 0.000 | 0.000 | 0.000 | 0.000 | 0.000 |
| 2.73 | 0.000 | 0.000 | 0.000 | 0.000 | 0.000 |
| 2.93 | 0.000 | 0.000 | 0.000 | 0.000 | 0.000 |
| 3.13 | 0.003 | 0.003 | 0.000 | 0.002 | 0.001 |
| 3.33 | 0.264 | 0.240 | 0.030 | 0.250 | 0.163 |
| 3.53 | 0.683 | 0.754 | 0.114 | 1.045 | 0.752 |
| 3.73 | 0.423 | 0.816 | 0.091 | 0.661 | 0.520 |
| 3.93 | 0.139 | 0.256 | 0.024 | 0.108 | 0.084 |
| 4.13 | 0.140 | 0.105 | 0.023 | 0.037 | 0.038 |
| 4.33 | 0.110 | 0.095 | 0.051 | 0.232 | 0.202 |
| 4.53 | 0.202 | 0.260 | 0.099 | 0.368 | 0.164 |
| 4.73 | 0.552 | 0.613 | 0.205 | 0.707 | 0.437 |
| 4.93 | 0.651 | 0.926 | 0.303 | 0.892 | 0.708 |
| 5.13 | 0.496 | 0.733 | 0.285 | 0.581 | 0.523 |
| 5.33 | 0.108 | 0.236 | 0.099 | 0.125 | 0.186 |
| 5.53 | 0.038 | 0.053 | 0.025 | 0.027 | 0.024 |
| 5.73 | 0.125 | 0.156 | 0.078 | 0.098 | 0.079 |
| 5.93 | 0.097 | 0.123 | 0.112 | 0.239 | 0.201 |

### The (010) face

The slab has 52 atoms in 1 repeat of the crystal, and as cut is 14.4 Å thick. No thicker one was run in DFT.

This is VASP's electrostatic energy of an electron, averaged over planes, on the slab's own zero. Each pair is a height above the slab's middle in Å and the energy in eV.

```
−14.15 3.136; −13.65 3.136; −13.15 3.136; −12.65 3.135; −12.15 3.135; −11.65 3.135; −11.15 3.135; −10.65 3.135; −10.15 3.135; −9.65 3.133; −9.15 3.126; −8.65 3.087; −8.15 2.892; −7.65 1.924; −7.15 0.544; −6.65 −1.737; −6.15 −3.760; −5.65 −4.749; −5.15 −5.227; −4.65 −4.769; −4.15 −3.938; −3.65 −3.381; −3.15 −3.554; −2.65 −4.476; −2.15 −5.066; −1.65 −4.286; −1.15 −2.898; −0.65 −1.908; −0.15 −1.459; 0.35 −1.458; 0.85 −2.454; 1.35 −3.773; 1.85 −4.711; 2.35 −4.948; 2.85 −4.276; 3.35 −3.254; 3.85 −2.918; 4.35 −3.355; 4.85 −4.131; 5.35 −4.409; 5.85 −3.817; 6.35 −2.363; 6.85 −0.371; 7.35 1.554; 7.85 2.923; 8.35 3.567; 8.85 3.686; 9.35 3.708; 9.85 3.712; 10.35 3.713; 10.85 3.713; 11.35 3.713; 11.85 3.713; 12.35 3.714; 12.85 3.714; 13.35 3.714; 13.85 3.714; 14.35 3.714
```

The vacuum level, read 1.5 Å from the cell's edge, is 3.136 eV below the slab and 3.714 above it. It changes by 0.001 eV over the next 0.7 Å inward.

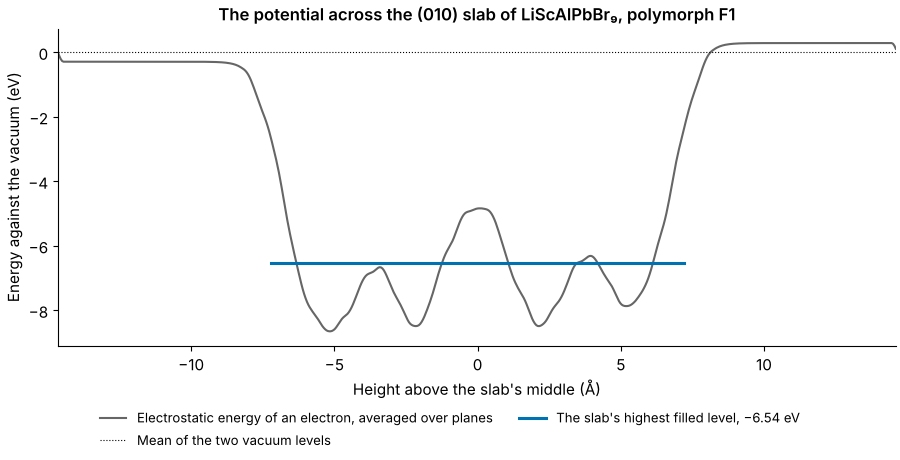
The potential across the (010) slab in r²SCAN+rVV10, with the slab's own highest filled level. The step at the cell's edge is the dipole correction.

VASP printed the potential at each atom's core, and the levels at the k-points of the slab's highest filled one and its lowest empty one:

```
 average (electrostatic) potential at core
       1 -48.4903       2 -48.6665       3 -48.1307       4 -48.3464       5 -86.0011
       6 -86.3608       7 -86.3305       8 -85.2710       9-111.6350      10-111.3911
      11-111.0265      12-111.3266      13 -72.6452      14 -72.3186      15 -73.0422
      16 -71.8542      17 -72.3222      18 -72.9681      19 -72.7888      20 -73.0189
      21 -72.7084      22 -73.2552      23 -72.4995      24 -72.3965      25 -72.9840
      26 -72.4334      27 -72.7111      28 -72.8192      29 -72.4136      30 -72.4178
      31 -72.1986      32 -72.6599      33 -72.4817      34 -72.7430      35 -72.3909
      36 -72.6571      37 -72.0132      38 -72.1636      39 -72.9614      40 -72.3153
      41 -72.7183      42 -72.4985      43 -72.6260      44 -71.7498      45 -71.1403
      46 -72.7318      47 -71.0833      48 -72.3375      49 -64.6706      50 -64.1494
      51 -63.8405      52 -64.3774

 k-point     2 :       0.3333    0.0000    0.0000
  band No.  band energies     occupation 
    190      -3.5393      2.00000
    191      -3.2869      2.00000
    192      -3.1158      2.00000
    193      -0.7677      0.00000
    194      -0.7220      0.00000
    195      -0.6621      0.00000
```

The potential at each atom's core, in eV, is compared with that at the same site of the crystal. The atoms marked as inner give the shift between the two zeros, and the others show how far the face's influence reaches.

| Atom | Height (Å) | In the slab | In the crystal | Shift | Inner |
| --- | --- | --- | --- | --- | --- |
| Br 13 | −7.15 | −72.645 | −68.782 | −3.863 |  |
| Br 14 | −6.50 | −72.319 | −69.416 | −2.902 |  |
| Br 16 | −6.07 | −71.854 | −69.358 | −2.496 |  |
| Br 15 | −6.05 | −73.042 | −69.056 | −3.986 |  |
| Pb 49 | −5.79 | −64.671 | −60.535 | −4.136 |  |
| Br 17 | −5.60 | −72.322 | −69.171 | −3.151 |  |
| Al 5 | −5.37 | −86.001 | −83.030 | −2.971 |  |
| Sc 9 | −4.88 | −111.635 | −107.674 | −3.962 |  |
| Br 18 | −4.85 | −72.968 | −69.184 | −3.784 |  |
| Br 19 | −4.65 | −72.789 | −68.791 | −3.998 |  |
| Li 1 | −4.41 | −48.490 | −45.233 | −3.258 |  |
| Br 20 | −4.19 | −73.019 | −69.368 | −3.651 |  |
| Br 21 | −3.87 | −72.708 | −69.161 | −3.547 |  |
| Li 2 | −3.60 | −48.666 | −44.847 | −3.819 |  |
| Br 22 | −3.47 | −73.255 | −69.012 | −4.243 |  |
| Br 23 | −3.11 | −72.499 | −69.387 | −3.113 |  |
| Br 24 | −2.61 | −72.397 | −68.944 | −3.453 | yes |
| Br 25 | −2.52 | −72.984 | −69.186 | −3.798 | yes |
| Sc 10 | −2.47 | −111.391 | −107.790 | −3.601 | yes |
| Al 6 | −1.96 | −86.361 | −82.858 | −3.503 | yes |
| Br 26 | −1.91 | −72.433 | −69.043 | −3.391 | yes |
| Pb 50 | −1.37 | −64.149 | −60.681 | −3.468 | yes |
| Br 27 | −1.34 | −72.711 | −69.216 | −3.496 | yes |
| Br 28 | −1.29 | −72.819 | −69.195 | −3.624 | yes |
| Br 29 | −0.55 | −72.414 | −69.029 | −3.385 | yes |
| Br 30 | −0.16 | −72.418 | −68.877 | −3.541 | yes |
| Br 31 | 0.16 | −72.199 | −68.782 | −3.416 | yes |
| Br 32 | 0.75 | −72.660 | −69.416 | −3.244 | yes |
| Br 33 | 1.30 | −72.482 | −69.056 | −3.426 | yes |
| Pb 51 | 1.32 | −63.840 | −60.535 | −3.306 | yes |
| Br 34 | 1.36 | −72.743 | −69.358 | −3.385 | yes |
| Br 35 | 1.80 | −72.391 | −69.173 | −3.218 | yes |
| Al 7 | 2.04 | −86.331 | −83.030 | −3.301 | yes |
| Sc 11 | 2.46 | −111.026 | −107.674 | −3.353 | yes |
| Br 36 | 2.54 | −72.657 | −69.184 | −3.473 | yes |
| Br 37 | 2.59 | −72.013 | −68.791 | −3.222 | yes |
| Li 3 | 3.07 | −48.131 | −45.233 | −2.898 |  |
| Br 38 | 3.15 | −72.164 | −69.369 | −2.795 |  |
| Br 39 | 3.50 | −72.961 | −69.161 | −3.801 |  |
| Li 4 | 3.64 | −48.346 | −44.846 | −3.500 |  |
| Br 40 | 3.84 | −72.315 | −69.012 | −3.304 |  |
| Br 41 | 4.24 | −72.718 | −69.384 | −3.335 |  |
| Br 42 | 4.69 | −72.499 | −68.943 | −3.555 |  |
| Br 43 | 4.86 | −72.626 | −69.186 | −3.440 |  |
| Sc 12 | 4.90 | −111.327 | −107.789 | −3.537 |  |
| Br 44 | 5.49 | −71.750 | −69.046 | −2.704 |  |
| Al 8 | 5.50 | −85.271 | −82.859 | −2.412 |  |
| Pb 52 | 5.83 | −64.377 | −60.680 | −3.698 |  |
| Br 46 | 6.07 | −72.732 | −69.194 | −3.538 |  |
| Br 45 | 6.10 | −71.140 | −69.216 | −1.924 |  |
| Br 47 | 6.60 | −71.083 | −69.029 | −2.054 |  |
| Br 48 | 7.17 | −72.338 | −68.876 | −3.462 |  |

The 20 inner atoms' mean shift is −3.430 eV, with a scatter of 0.102 about a slope that, if it went on, would drop 0.39 eV from the middle to a side.

No band edges are taken from this face, since its two sides differ, and its middle holds a field of about 0.05 V/Å, in a slab 14 Å thick. Its own highest filled level lies 6.25 and 6.83 eV under the vacuum below and above.

### The (001) face

The slab has 52 atoms in 1 repeat of the crystal, and as cut is 16.0 Å thick. No thicker one was run in DFT.

This is VASP's electrostatic energy of an electron, averaged over planes, on the slab's own zero. Each pair is a height above the slab's middle in Å and the energy in eV.

```
−14.96 2.138; −14.46 2.138; −13.96 2.138; −13.46 2.138; −12.96 2.138; −12.46 2.139; −11.96 2.139; −11.46 2.139; −10.96 2.139; −10.46 2.138; −9.96 2.135; −9.46 2.114; −8.96 2.004; −8.46 1.445; −7.96 −0.731; −7.46 −2.865; −6.96 −4.733; −6.46 −6.856; −5.96 −5.164; −5.46 −2.145; −4.96 −2.691; −4.46 −5.881; −3.96 −6.377; −3.46 −3.542; −2.96 −4.135; −2.46 −6.146; −1.96 −7.189; −1.46 −6.225; −0.96 −4.948; −0.46 −2.515; 0.04 −0.751; 0.54 −3.227; 1.04 −4.448; 1.54 −5.182; 2.04 −5.223; 2.54 −2.934; 3.04 0.079; 3.54 −2.561; 4.04 −4.459; 4.54 −2.393; 5.04 1.318; 5.54 −1.355; 6.04 −4.549; 6.54 −1.973; 7.04 2.339; 7.54 2.067; 8.04 2.276; 8.54 3.878; 9.04 4.973; 9.54 5.168; 10.04 5.205; 10.54 5.211; 11.04 5.213; 11.54 5.213; 12.04 5.213; 12.54 5.213; 13.04 5.212; 13.54 5.212; 14.04 5.212; 14.54 5.212; 15.04 5.212
```

The vacuum level, read 1.5 Å from the cell's edge, is 2.138 eV below the slab and 5.212 above it. It changes by 0.000 eV over the next 0.7 Å inward.

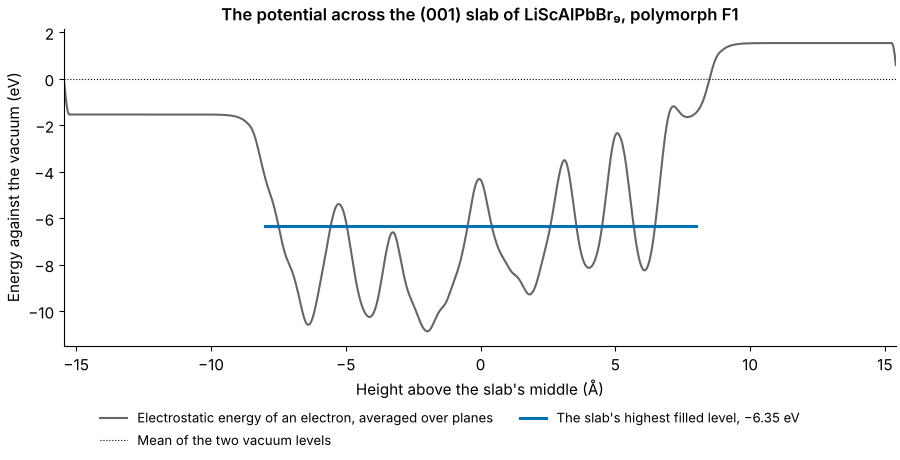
The potential across the (001) slab in r²SCAN+rVV10, with the slab's own highest filled level. The step at the cell's edge is the dipole correction.

VASP printed the potential at each atom's core, and the levels at the k-points of the slab's highest filled one and its lowest empty one:

```
 average (electrostatic) potential at core
       1 -49.9435       2 -49.9377       3 -48.3230       4 -48.3224       5 -87.5624
       6 -87.5624       7 -84.8216       8 -84.8220       9-112.0337      10-112.0368
      11-110.4441      12-110.4494      13 -73.8042      14 -73.8008      15 -73.9698
      16 -73.9737      17 -73.7320      18 -73.7386      19 -74.0184      20 -74.0161
      21 -73.5923      22 -73.5897      23 -73.5737      24 -73.5698      25 -73.3366
      26 -73.3387      27 -73.3973      28 -73.3991      29 -72.9313      30 -72.9311
      31 -72.6549      32 -72.6571      33 -71.6913      34 -71.6888      35 -71.4676
      36 -71.4681      37 -71.6450      38 -71.6473      39 -71.4271      40 -71.4260
      41 -71.4973      42 -71.4909      43 -71.2903      44 -71.2940      45 -71.2517
      46 -71.2534      47 -70.4422      48 -70.4446      49 -65.0419      50 -65.0431
      51 -63.0987      52 -63.1147

 k-point     1 :       0.0000    0.0000    0.0000
  band No.  band energies     occupation 
    190      -2.7141      2.00000
    191      -2.6791      2.00000
    192      -2.6730      2.00000
    193      -1.0924      0.00000
    194      -1.0818      0.00000
    195      -1.0707      0.00000

 k-point     2 :       0.3333    0.0000    0.0000
  band No.  band energies     occupation 
    190      -2.7020      2.00000
    191      -2.6899      2.00000
    192      -2.6853      2.00000
    193      -1.1211      0.00000
    194      -1.1051      0.00000
    195      -1.0717      0.00000
```

The potential at each atom's core, in eV, is compared with that at the same site of the crystal. The atoms marked as inner give the shift between the two zeros, and the others show how far the face's influence reaches.

| Atom | Height (Å) | In the slab | In the crystal | Shift | Inner |
| --- | --- | --- | --- | --- | --- |
| Br 13 | −7.58 | −73.804 | −69.173 | −4.631 |  |
| Br 14 | −7.56 | −73.801 | −69.171 | −4.629 |  |
| Br 17 | −6.82 | −73.732 | −69.416 | −4.316 |  |
| Br 18 | −6.81 | −73.739 | −69.416 | −4.323 |  |
| Al 6 | −6.25 | −87.562 | −83.030 | −4.533 |  |
| Al 5 | −6.25 | −87.562 | −83.030 | −4.532 |  |
| Br 15 | −6.21 | −73.970 | −69.387 | −4.583 |  |
| Br 16 | −6.21 | −73.974 | −69.384 | −4.590 |  |
| Li 1 | −5.32 | −49.944 | −45.233 | −4.711 |  |
| Li 2 | −5.30 | −49.938 | −45.233 | −4.705 |  |
| Br 22 | −4.34 | −73.590 | −68.943 | −4.646 |  |
| Br 21 | −4.34 | −73.592 | −68.944 | −4.648 |  |
| Br 19 | −4.14 | −74.018 | −69.358 | −4.660 |  |
| Br 20 | −4.14 | −74.016 | −69.358 | −4.658 |  |
| Pb 49 | −3.66 | −65.042 | −60.681 | −4.361 |  |
| Pb 50 | −3.66 | −65.043 | −60.680 | −4.363 |  |
| Br 23 | −2.39 | −73.574 | −69.161 | −4.413 | yes |
| Br 24 | −2.39 | −73.570 | −69.161 | −4.409 | yes |
| Br 25 | −2.33 | −73.337 | −68.877 | −4.460 | yes |
| Br 26 | −2.33 | −73.339 | −68.876 | −4.463 | yes |
| Sc 9 | −1.75 | −112.034 | −107.790 | −4.244 | yes |
| Sc 10 | −1.75 | −112.037 | −107.789 | −4.248 | yes |
| Br 27 | −1.12 | −73.397 | −69.195 | −4.202 | yes |
| Br 28 | −1.11 | −73.399 | −69.194 | −4.205 | yes |
| Br 29 | −0.87 | −72.931 | −69.184 | −3.747 | yes |
| Br 30 | −0.87 | −72.931 | −69.184 | −3.747 | yes |
| Li 3 | −0.04 | −48.323 | −44.847 | −3.476 | yes |
| Li 4 | −0.04 | −48.322 | −44.846 | −3.476 | yes |
| Br 31 | 0.74 | −72.655 | −69.186 | −3.469 | yes |
| Br 32 | 0.74 | −72.657 | −69.186 | −3.471 | yes |
| Br 33 | 0.97 | −71.691 | −69.056 | −2.636 | yes |
| Br 34 | 0.98 | −71.689 | −69.056 | −2.633 | yes |
| Sc 11 | 1.67 | −110.444 | −107.674 | −2.771 | yes |
| Sc 12 | 1.67 | −110.449 | −107.674 | −2.776 | yes |
| Br 35 | 2.18 | −71.468 | −68.782 | −2.686 | yes |
| Br 36 | 2.18 | −71.468 | −68.782 | −2.686 | yes |
| Br 37 | 2.27 | −71.645 | −69.012 | −2.633 | yes |
| Br 38 | 2.27 | −71.647 | −69.012 | −2.636 | yes |
| Pb 51 | 3.93 | −63.099 | −60.535 | −2.564 |  |
| Pb 52 | 3.94 | −63.115 | −60.535 | −2.580 |  |
| Br 39 | 4.04 | −71.427 | −68.791 | −2.636 |  |
| Br 40 | 4.05 | −71.426 | −68.791 | −2.635 |  |
| Br 42 | 4.10 | −71.491 | −69.216 | −2.275 |  |
| Br 41 | 4.11 | −71.497 | −69.216 | −2.282 |  |
| Br 44 | 5.96 | −71.294 | −69.029 | −2.265 |  |
| Br 43 | 5.97 | −71.290 | −69.029 | −2.261 |  |
| Al 7 | 6.12 | −84.822 | −82.859 | −1.962 |  |
| Al 8 | 6.12 | −84.822 | −82.858 | −1.964 |  |
| Br 45 | 6.21 | −71.252 | −69.368 | −1.884 |  |
| Br 46 | 6.22 | −71.253 | −69.369 | −1.885 |  |
| Br 48 | 7.85 | −70.445 | −69.046 | −1.399 |  |
| Br 47 | 7.88 | −70.442 | −69.043 | −1.399 |  |

The 22 inner atoms' mean shift is −3.522 eV, with a scatter of 0.187 about a slope that, if it went on, would drop 3.30 eV from the middle to a side.

No band edges are taken from this face, since its two sides differ, and its middle holds a field of about 0.4 V/Å, in a slab 16 Å thick. Its own highest filled level lies 4.81 and 7.88 eV under the vacuum below and above.

### The hybrid's correction

A semilocal functional usually puts a crystal's filled levels too high and its gap too narrow. The effect of the hybrid HSE06 is found on a thin slab of 52 atoms cut on (012) and relaxed in PET-MAD, and on the crystal. Each is run in both functionals at one geometry, cutoff (500 eV) and mesh, so that those errors cancel. The slab gives the move of the valence top against the vacuum, and the crystal the change of the gap.

The thin slab in r²SCAN+rVV10, with its cycles, its levels at the two edges and its planar average:

```
       N       E                     dE             d eps       ncg     rms          rms(c)
DAV:   1    -0.866046887448E+03   -0.86605E+03   -0.77646E+00  1050   0.947E+00    0.322E+00
DAV:   2    -0.866084571779E+03   -0.37684E-01   -0.77526E-01  1560   0.352E+00    0.316E+00
DAV:   3    -0.866075077799E+03    0.94940E-02   -0.65777E-02  1560   0.125E+00    0.287E+00
DAV:   4    -0.866066789839E+03    0.82880E-02   -0.28985E-01  1200   0.150E+00    0.692E-01
DAV:   5    -0.866063085587E+03    0.37043E-02   -0.75977E-02  1380   0.836E-01    0.457E-01
DAV:   6    -0.866062510080E+03    0.57551E-03   -0.89320E-03  1530   0.289E-01    0.489E-01
DAV:   7    -0.866062173805E+03    0.33628E-03   -0.15915E-03  1470   0.128E-01    0.237E-01
DAV:   8    -0.866062210743E+03   -0.36938E-04   -0.73270E-04  1530   0.794E-02    0.561E-02
DAV:   9    -0.866062593207E+03   -0.38246E-03   -0.32337E-04  1365   0.544E-02    0.252E-02
DAV:  10    -0.866063214277E+03   -0.62107E-03   -0.14571E-04  1215   0.407E-02    0.218E-02
DAV:  11    -0.866063782083E+03   -0.56781E-03   -0.17860E-04  1305   0.438E-02    0.444E-02
DAV:  12    -0.866064293132E+03   -0.51105E-03   -0.20624E-04  1125   0.396E-02    0.109E-02
DAV:  13    -0.866064537268E+03   -0.24414E-03   -0.11555E-04  1290   0.324E-02    0.152E-02
DAV:  14    -0.866064575048E+03   -0.37780E-04   -0.14133E-05   705   0.180E-02    0.778E-03
DAV:  15    -0.866064776299E+03   -0.20125E-03   -0.77142E-05  1140   0.281E-02    0.434E-03
DAV:  16    -0.866064799736E+03   -0.23436E-04   -0.61762E-06   795   0.175E-02    0.699E-03
DAV:  17    -0.866064848288E+03   -0.48552E-04   -0.10469E-05   645   0.153E-02    0.529E-03
DAV:  18    -0.866064889500E+03   -0.41213E-04   -0.24554E-05   930   0.233E-02    0.456E-03
DAV:  19    -0.866064898294E+03   -0.87941E-05   -0.59713E-06   750   0.172E-02
   1 F= -.86606490E+03 E0= -.86606490E+03  d E =-.622490E-54

 k-point     1 :       0.0000    0.0000    0.0000
  band No.  band energies     occupation 
    190      -4.3109      2.00000
    191      -4.2340      2.00000
    192      -4.1905      2.00000
    193      -0.6702      0.00000
    194      -0.6445      0.00000
    195      -0.6298      0.00000

 k-point     2 :       0.5000    0.0000    0.0000
  band No.  band energies     occupation 
    190      -4.3796      2.00000
    191      -4.3382      2.00000
    192      -4.2527      2.00000
    193      -0.7060      0.00000
    194      -0.6887      0.00000
    195      -0.6739      0.00000

−11.93 3.115; −11.43 3.115; −10.93 3.115; −10.43 3.115; −9.93 3.115; −9.43 3.116; −8.93 3.116; −8.43 3.116; −7.93 3.116; −7.43 3.114; −6.93 3.102; −6.43 3.040; −5.93 2.724; −5.43 1.282; −4.93 −1.805; −4.43 −5.341; −3.93 −6.223; −3.43 −5.341; −2.93 −5.126; −2.43 −5.206; −1.93 −6.076; −1.43 −6.240; −0.93 −2.980; −0.43 0.455; 0.07 1.585; 0.57 −0.263; 1.07 −3.935; 1.57 −6.383; 2.07 −5.723; 2.57 −5.074; 3.07 −5.052; 3.57 −5.565; 4.07 −6.432; 4.57 −4.680; 5.07 −0.833; 5.57 1.854; 6.07 2.908; 6.57 3.116; 7.07 3.156; 7.57 3.164; 8.07 3.165; 8.57 3.166; 9.07 3.165; 9.57 3.165; 10.07 3.165; 10.57 3.164; 11.07 3.164; 11.57 3.164; 12.07 3.164
```

The crystal in r²SCAN+rVV10:

```
       N       E                     dE             d eps       ncg     rms          rms(c)
DAV:   1    -0.868092867351E+03   -0.86809E+03   -0.83780E+00  1365   0.120E+01    0.396E+00
DAV:   2    -0.867808083421E+03    0.28478E+00   -0.85787E-01  1545   0.527E+00    0.245E+00
DAV:   3    -0.867819507946E+03   -0.11425E-01   -0.18433E-01  1545   0.130E+00    0.168E+00
DAV:   4    -0.867824003415E+03   -0.44955E-02   -0.39282E-02  1560   0.105E+00    0.408E-01
DAV:   5    -0.867821046392E+03    0.29570E-02   -0.14031E-02  1560   0.637E-01    0.187E-01
DAV:   6    -0.867821114682E+03   -0.68290E-04   -0.18433E-03  1560   0.142E-01    0.172E-01
DAV:   7    -0.867821015994E+03    0.98688E-04   -0.29560E-04  1500   0.733E-02    0.740E-02
DAV:   8    -0.867821086876E+03   -0.70883E-04   -0.31654E-04  1440   0.428E-02    0.357E-02
DAV:   9    -0.867821073800E+03    0.13076E-04   -0.18446E-05   810   0.302E-02
   1 F= -.86782107E+03 E0= -.86782107E+03  d E =-.136365E-53

 k-point     1 :       0.0000    0.0000    0.0000
  band No.  band energies     occupation 
    190      -0.5513      2.00000
    191      -0.5094      2.00000
    192      -0.4160      2.00000
    193       3.0891      0.00000
    194       3.0930      0.00000
    195       3.1257      0.00000

 k-point     2 :       0.3333    0.0000    0.0000
  band No.  band energies     occupation 
    190      -0.5839      2.00000
    191      -0.5150      2.00000
    192      -0.4839      2.00000
    193       3.0658      0.00000
    194       3.0717      0.00000
    195       3.1025      0.00000
```

The thin slab in HSE06, with its cycles, its levels at the two edges and its planar average:

```
       N       E                     dE             d eps       ncg     rms          rms(c)
DAV:   1    -0.248432650505E+03   -0.24843E+03   -0.17709E+01  1650   0.290E+01    0.149E+01
DAV:   2    -0.248195586923E+03    0.23706E+00   -0.12368E+00  1575   0.425E+00    0.126E+01
DAV:   3    -0.248882536272E+03   -0.68695E+00   -0.64611E+00  1620   0.168E+01    0.666E+00
DAV:   4    -0.247770696443E+03    0.11118E+01   -0.16726E+00  1605   0.113E+01    0.306E+00
DAV:   5    -0.248085517143E+03   -0.31482E+00   -0.13576E+00  1530   0.555E+00    0.198E+00
DAV:   6    -0.247855420113E+03    0.23010E+00   -0.31106E-01  1530   0.361E+00    0.905E-01
DAV:   7    -0.247904935381E+03   -0.49515E-01   -0.20514E-02  1545   0.833E-01    0.150E+00
DAV:   8    -0.247865521900E+03    0.39413E-01   -0.12202E-01  1485   0.169E+00    0.766E-01
DAV:   9    -0.247878813431E+03   -0.13292E-01   -0.42722E-02  1515   0.544E-01    0.501E-01
DAV:  10    -0.247880257731E+03   -0.14443E-02   -0.39827E-03  1590   0.206E-01    0.555E-01
DAV:  11    -0.247881160237E+03   -0.90251E-03   -0.68119E-04  1665   0.882E-02    0.594E-01
DAV:  12    -0.247875804208E+03    0.53560E-02   -0.16216E-03  1575   0.175E-01    0.433E-01
DAV:  13    -0.247870180425E+03    0.56238E-02   -0.90685E-03  1485   0.366E-01    0.239E-01
DAV:  14    -0.247871335698E+03   -0.11553E-02   -0.25236E-03  1530   0.115E-01    0.188E-01
DAV:  15    -0.247871397432E+03   -0.61734E-04   -0.19562E-04  1500   0.448E-02    0.183E-01
DAV:  16    -0.247871405945E+03   -0.85131E-05   -0.25909E-05  1140   0.180E-02    0.170E-01
DAV:  17    -0.247871299335E+03    0.10661E-03   -0.10370E-04  1500   0.298E-02    0.120E-01
DAV:  18    -0.247871334753E+03   -0.35419E-04   -0.10646E-04  1410   0.254E-02    0.740E-02
DAV:  19    -0.247871335920E+03   -0.11664E-05   -0.11931E-05   780   0.148E-02
   1 F= -.24787134E+03 E0= -.24787134E+03  d E =-.738881-131

 k-point     1 :       0.0000    0.0000    0.0000
  band No.  band energies     occupation 
    190      -4.7432      2.00000
    191      -4.5940      2.00000
    192      -4.5599      2.00000
    193      -0.1861      0.00000
    194      -0.1602      0.00000
    195      -0.1463      0.00000

 k-point     2 :       0.5000    0.0000    0.0000
  band No.  band energies     occupation 
    190      -4.7938      2.00000
    191      -4.7301      2.00000
    192      -4.6553      2.00000
    193      -0.2240      0.00000
    194      -0.2048      0.00000
    195      -0.1762      0.00000

−11.93 3.119; −11.43 3.119; −10.93 3.119; −10.43 3.118; −9.93 3.118; −9.43 3.118; −8.93 3.118; −8.43 3.118; −7.93 3.117; −7.43 3.115; −6.93 3.102; −6.43 3.039; −5.93 2.721; −5.43 1.275; −4.93 −1.812; −4.43 −5.343; −3.93 −6.212; −3.43 −5.324; −2.93 −5.116; −2.43 −5.194; −1.93 −6.067; −1.43 −6.250; −0.93 −3.014; −0.43 0.412; 0.07 1.545; 0.57 −0.304; 1.07 −3.963; 1.57 −6.387; 2.07 −5.709; 2.57 −5.062; 3.07 −5.039; 3.57 −5.543; 4.07 −6.423; 4.57 −4.681; 5.07 −0.837; 5.57 1.849; 6.07 2.909; 6.57 3.119; 7.07 3.161; 7.57 3.169; 8.07 3.170; 8.57 3.171; 9.07 3.171; 9.57 3.171; 10.07 3.171; 10.57 3.172; 11.07 3.172; 11.57 3.172; 12.07 3.172
```

The crystal in HSE06:

```
       N       E                     dE             d eps       ncg     rms          rms(c)
DAV:   1    -0.248309956597E+03   -0.24831E+03   -0.17813E+01  1620   0.289E+01    0.145E+01
DAV:   2    -0.248082652310E+03    0.22730E+00   -0.12773E+00  1640   0.424E+00    0.129E+01
DAV:   3    -0.249332157075E+03   -0.12495E+01   -0.86928E+00  1540   0.194E+01    0.969E+00
DAV:   4    -0.247605016408E+03    0.17271E+01   -0.49318E+00  1600   0.191E+01    0.687E+00
DAV:   5    -0.248225231586E+03   -0.62022E+00   -0.16865E+00  1520   0.459E+00    0.347E+00
DAV:   6    -0.247758935616E+03    0.46630E+00   -0.43891E-01  1520   0.447E+00    0.167E+00
DAV:   7    -0.247812209743E+03   -0.53274E-01   -0.53228E-02  1440   0.688E-01    0.173E+00
DAV:   8    -0.247763087137E+03    0.49123E-01   -0.62993E-02  1460   0.106E+00    0.136E+00
DAV:   9    -0.247788378686E+03   -0.25292E-01   -0.19201E-01  1480   0.170E+00    0.743E-01
DAV:  10    -0.247802337238E+03   -0.13959E-01   -0.52888E-02  1560   0.527E-01    0.815E-01
DAV:  11    -0.247806624529E+03   -0.42873E-02   -0.48397E-03  1620   0.209E-01    0.900E-01
DAV:  12    -0.247798944187E+03    0.76803E-02   -0.86676E-04  1440   0.161E-01    0.858E-01
DAV:  13    -0.247780442625E+03    0.18502E-01   -0.73818E-03  1500   0.371E-01    0.679E-01
DAV:  14    -0.247765730017E+03    0.14713E-01   -0.17951E-02  1520   0.525E-01    0.397E-01
DAV:  15    -0.247767400897E+03   -0.16709E-02   -0.50725E-03  1540   0.157E-01    0.342E-01
DAV:  16    -0.247767488633E+03   -0.87737E-04   -0.37307E-04  1520   0.598E-02    0.326E-01
DAV:  17    -0.247767489211E+03   -0.57785E-06   -0.57804E-05  1280   0.232E-02    0.319E-01
DAV:  18    -0.247767495611E+03   -0.63998E-05   -0.38267E-06   880   0.126E-02    0.321E-01
DAV:  19    -0.247766743318E+03    0.75229E-03   -0.10691E-04  1500   0.426E-02    0.277E-01
DAV:  20    -0.247764485149E+03    0.22582E-02   -0.21886E-03  1540   0.153E-01    0.143E-01
DAV:  21    -0.247764422247E+03    0.62902E-04   -0.15155E-03  1540   0.922E-02    0.143E-01
DAV:  22    -0.247764504657E+03   -0.82410E-04   -0.14767E-04  1400   0.321E-02    0.131E-01
DAV:  23    -0.247764507162E+03   -0.25055E-05   -0.71446E-06   860   0.149E-02
   1 F= -.24776451E+03 E0= -.24776451E+03  d E =-.333417-132

 k-point     1 :       0.0000    0.0000    0.0000
  band No.  band energies     occupation 
    190      -0.9592      2.00000
    191      -0.8513      2.00000
    192      -0.7689      2.00000
    193       3.5955      0.00000
    194       3.5969      0.00000
    195       3.6499      0.00000

 k-point     2 :       0.3333    0.0000    0.0000
  band No.  band energies     occupation 
    190      -0.9818      2.00000
    191      -0.8851      2.00000
    192      -0.8494      2.00000
    193       3.5657      0.00000
    194       3.5841      0.00000
    195       3.6263      0.00000
```

| eV | r²SCAN+rVV10 | HSE06 |
| --- | --- | --- |
| Slab (2×1×1): vacuum level | 3.139 | 3.146 |
| Slab: highest filled level | −4.191 | −4.560 |
| Slab: their difference | 7.330 | 7.706 |
| Crystal (3×1×1): highest filled level | −0.416 | −0.769 |
| Crystal: lowest empty level | 3.066 | 3.566 |
| Crystal: gap on that mesh | 3.482 | 4.335 |

HSE06 changes the ionisation energy by 7.706 − 7.330 = +0.376 eV, and the gap by +0.853 eV, to 4.31. The electron affinity therefore changes by −0.477 eV. These changes are applied to every face, which assumes that the thin slab's levels respond as the crystal's do. As a test, the thin slab's own gap goes from 3.485 to 4.336 eV, a change that differs from the crystal's by 0.002 eV. That is taken as the error of the shift, though it tests the gap and not the valence top alone.

### The alignment

| Face | Ionisation energy, r²SCAN+rVV10 (eV) | Electron affinity (eV) | Ionisation energy, shifted by HSE06 (eV) | Electron affinity (eV) |
| --- | --- | --- | --- | --- |
| (012) | 7.25 | 3.80 | 7.63 | 3.32 |

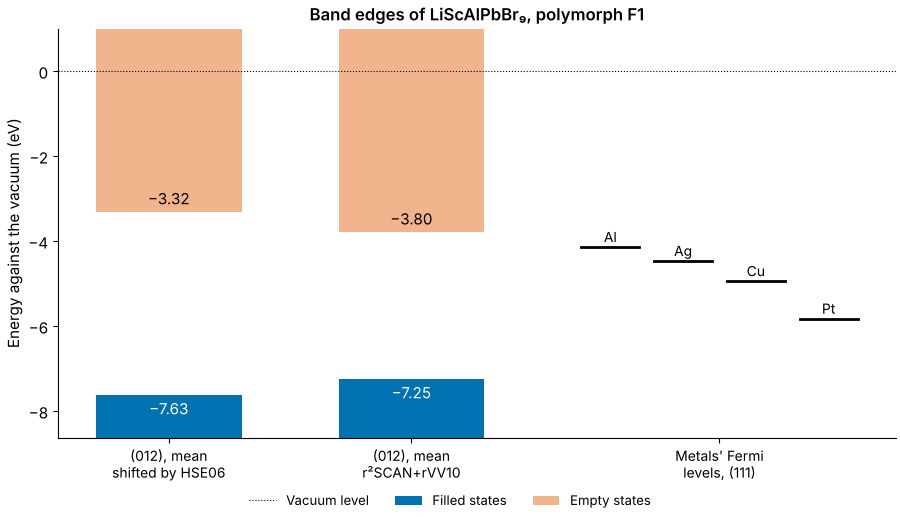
The band edges against the vacuum, face by face, beside the Fermi levels of metals as calculated in r²SCAN+rVV10. A mean is that of a slab's two unlike sides.

In r²SCAN+rVV10 the (012) slab has no state as much as 0.15 eV inside the crystal's gap, on its k-mesh.

By the Schottky–Mott rule a metal of work function Φ has a barrier of Φ less the affinity for electrons, and of the ionisation energy less Φ for holes. A negative barrier means that carriers spill in. Real interfaces have states of their own, which draw the barriers toward a common value. The metals' work functions come from (111) slabs, calculated in r²SCAN+rVV10 by the same method. For each, the Fermi level and the planar average were:

```
Al, 9 layers, 20×20×1 mesh

 E-fermi :   4.0038     XC(G=0):  -7.6679     alpha+bet : -9.9940

−14.64 8.146; −13.14 8.146; −11.64 8.032; −10.14 3.371; −8.64 −3.695; −7.14 −11.490; −5.64 3.044; −4.14 −6.661; −2.64 −9.401; −1.14 3.188; 0.36 −9.142; 1.86 −6.858; 3.36 3.047; 4.86 −11.383; 6.36 −4.547; 7.86 2.814; 9.36 −13.411; 10.86 7.278; 12.36 8.130; 13.86 8.147; 15.36 8.145
```

So Al has 8.146 − (4.004) = 4.14 eV.

```
Ag, 9 layers, 20×20×1 mesh

 E-fermi :   3.0705     XC(G=0):  -8.9833     alpha+bet : -6.3007

−15.12 7.538; −13.62 7.537; −12.12 7.489; −10.62 5.384; −9.12 −10.134; −7.62 −4.396; −6.12 2.654; −4.62 −13.264; −3.12 0.235; −1.62 −0.237; −0.12 −13.071; 1.38 2.918; 2.88 −5.026; 4.38 −9.917; 5.88 3.656; 7.38 −9.875; 8.88 −4.741; 10.38 3.585; 11.88 7.450; 13.38 7.536; 14.88 7.538
```

So Ag has 7.538 − (3.070) = 4.47 eV.

```
Cu, 10 layers, 22×22×1 mesh

 E-fermi :   1.7365     XC(G=0):  -9.4817     alpha+bet : -7.3724

−14.81 6.679; −13.31 6.674; −11.81 6.627; −10.31 4.255; −8.81 −5.879; −7.31 −8.695; −5.81 −1.137; −4.31 0.255; −2.81 −7.567; −1.31 −7.301; 0.19 0.661; 1.69 −1.623; 3.19 −9.003; 4.69 −5.147; 6.19 1.355; 7.69 −3.765; 9.19 −9.046; 10.69 5.743; 12.19 6.656; 13.69 6.675; 15.19 6.680
```

So Cu has 6.679 − (1.736) = 4.94 eV.

```
Pt, 9 layers, 20×20×1 mesh

 E-fermi :   4.3449     XC(G=0): -10.1580     alpha+bet : -9.2344

−14.69 10.172; −13.19 10.170; −11.69 10.127; −10.19 6.765; −8.69 −10.223; −7.19 −10.721; −5.69 3.965; −4.19 −12.144; −2.69 −10.215; −1.19 3.995; 0.31 −12.902; 1.81 −9.117; 3.31 3.831; 4.81 −13.684; 6.31 −8.427; 7.81 4.113; 9.31 −14.334; 10.81 9.616; 12.31 10.164; 13.81 10.171; 15.31 10.172
```

So Pt has 10.172 − (4.345) = 5.83 eV.

The barriers are those on (012), as the mean of its two sides, in the HSE06-shifted levels, whose ionisation energy is 7.63 eV and affinity 3.32 eV.

| Metal | Φ on (111) (eV) | Barrier for electrons (eV) | Barrier for holes (eV) |
| --- | --- | --- | --- |
| Al | 4.14 | 0.82 | 3.48 |
| Ag | 4.47 | 1.15 | 3.16 |
| Cu | 4.94 | 1.62 | 2.68 |
| Pt | 5.83 | 2.51 | 1.80 |



### Result

On (012), the lowest of the faces that give band edges in DFT, the ionisation energy is 7.63 ± 0.11 eV and the electron affinity 3.32 ± 0.11 eV in the HSE06-shifted levels, with a gap of 4.31 eV. These are the means of its two unlike sides. The error in eV is 0.109 for the inner cores' scatter, 0.019 for the field inside, 0.015 for the last step of the relaxation, 0.000 for the mesh and 0.002 for the hybrid's shift, which combine as √(0.109² + 0.019² + 0.015² + 0.000² + 0.002²) = 0.112, and leaves out the functional's own. In r²SCAN+rVV10 they are 7.25 and 3.80 eV, which shows how much the functional matters.

By the Schottky–Mott rule, which ignores the interface's own states, the barrier for electrons from Al is 0.82 eV, and that for holes from Pt is 1.80 eV. Water's redox levels weren't simulated, so nothing is claimed about splitting it.

### Limits

The faces are clean and in vacuum. Water, adsorbates or another termination add dipoles, which would move these levels. Spin–orbit coupling is left out, and would move an edge that lies on a heavy element. (010) gives no band edges, since its two sides differ, and its middle holds a field of about 0.05 V/Å, in a slab 14 Å thick. (001) gives no band edges, since its two sides differ, and its middle holds a field of about 0.4 V/Å, in a slab 16 Å thick.

## Adsorption of small molecules on LiScAlPbBr₉, polymorph F1

### Set-up

The slabs are cut from polymorph F1, in its state F1-1, as DFT relaxed it. Its indices are those of the surface energies.

The adsorption energy is E = E_both − E_slab − E_molecule, which is negative where the molecule binds. It bears on how the crystal takes to air, and on its use as a sensor or a catalyst.

The face is (012), on its best cut. It is the upper side of the (012) slab, whose other side differs and isn't searched. It is in a slab of 52 atoms whose surface cell is 6.82 by 20.81 Å at 95.9°, with one molecule in it. The sites are searched in PET-MAD, an open machine-learned potential trained on r²SCAN, with the D3 dispersion correction added. In each try the molecule is turned at random, lowered at a random place until it touches, and relaxed together with 25 of the slab's atoms. Those over 4 Å under the top are held. Water is also started split, as OH and H. A molecule counts as split if its own bonds have changed. After each try the molecule is taken away and the face relaxed again. If that lies over 0.05 eV under the clean face, the molecule has also set off a change of the face, and E_slab is the changed face's energy. A try doesn't count if it gains over 6 eV, if it only swaps an H with the slab, or if the molecule or a piece of it ends over 4.5 Å from the slab.

### The search

PET-MAD returned −206.9092 eV for the clean slab, and the following for the molecules alone.

| Molecule | Energy (eV) | Bonds (Å) |
| --- | --- | --- |
| H₂O | −15.3019 | O–H 0.96, O–H 0.96 |
| CO₂ | −24.7570 | C–O 1.16, C–O 1.16 |
| CO | −16.0395 | O–C 1.13 |
| NH₃ | −20.7768 | N–H 1.01, N–H 1.01, N–H 1.01 |

#### H₂O

The contacts are the shortest distance from each of the molecule's elements to the slab, and name the molecule's atom first. The height is its mean above the face's outermost atom.

| Started | Ended | Energy (eV) | E_slab (eV) | Adsorption energy (eV) | Its bonds (Å) | Closest contacts (Å) | Height (Å) | Face's largest move (Å) | Counts |
| --- | --- | --- | --- | --- | --- | --- | --- | --- | --- |
| whole | whole | −222.9435 | −206.9092 | −0.732 | O–H 0.96, O–H 0.97 | O–Li 1.92, H–Br 2.46 | −0.22 | 0.71 | yes |
| whole | whole | −222.9401 | −206.9092 | −0.729 | O–H 0.96, O–H 0.97 | O–Li 1.92, H–Br 2.44 | −0.16 | 0.78 | yes |
| whole | whole | −222.9275 | −206.9092 | −0.716 | O–H 0.96, O–H 0.96 | O–Li 1.91, H–Li 2.51 | −0.15 | 0.48 | yes |
| whole | whole | −222.9264 | −206.9092 | −0.715 | O–H 0.96, O–H 0.96 | O–Li 1.92, H–Li 2.52 | −0.15 | 0.62 | yes |
| split | whole | −222.6500 | −206.9092 | −0.439 | O–H 0.96, O–H 1.06 | O–Al 1.81, H–Br 1.91 | −0.62 | 2.48 | yes |
| split | split | −222.5444 | −206.9092 | −0.333 | O–H 0.96 | H–Br 1.44, O–Al 1.76 | −1.33 | 2.43 | yes |
| split | split | −222.5319 | −206.9092 | −0.321 | O–H 0.97 | H–Br 1.44, O–Al 1.74 | −1.29 | 1.30 | yes |
| split | whole | −222.5167 | −206.9092 | −0.306 | O–H 0.97, O–H 1.11 | H–Br 1.82, O–Al 1.85 | −0.94 | 2.23 | yes |
| split | split | −222.5158 | −206.9092 | −0.305 | O–H 0.96 | H–Br 1.43, O–Al 1.75 | −1.22 | 1.42 | yes |
| whole | whole | −222.4182 | −206.9092 | −0.207 | O–H 0.96, O–H 0.96 | H–Br 2.82, O–Br 3.61 | 2.21 | 0.07 | yes |
| whole | whole | −222.4168 | −206.9092 | −0.206 | O–H 0.96, O–H 0.96 | H–Br 2.76, O–Br 3.59 | 2.39 | 0.10 | yes |
| whole | whole | −222.3998 | −206.9092 | −0.189 | O–H 0.96, O–H 0.96 | H–Br 2.74, O–Br 3.58 | 2.33 | 0.12 | yes |
| whole | whole | −222.3879 | −206.9092 | −0.177 | O–H 0.96, O–H 0.96 | H–Br 2.88, O–Br 3.59 | 1.91 | 0.09 | yes |
| whole | whole | −222.3859 | −206.9092 | −0.175 | O–H 0.96, O–H 0.96 | H–Br 2.88, O–Br 3.66 | 1.94 | 0.09 | yes |
| whole | whole | −222.3844 | −206.9092 | −0.173 | O–H 0.96, O–H 0.96 | H–Br 2.88, O–Br 3.59 | 1.23 | 0.14 | yes |
| whole | whole | −222.3737 | −206.9092 | −0.163 | O–H 0.96, O–H 0.96 | H–Br 2.86, O–Br 3.73 | 1.90 | 0.06 | yes |
| whole | whole | −222.3646 | −206.9092 | −0.153 | O–H 0.96, O–H 0.96 | H–Br 3.22, O–Br 3.64 | 2.04 | 0.10 | yes |
| whole | whole | −222.3610 | −206.9092 | −0.150 | O–H 0.96, O–H 0.96 | H–Br 2.95, O–Br 3.65 | 1.77 | 0.16 | yes |
| split | whole | −222.3480 | −206.9092 | −0.137 | O–H 0.96, O–H 0.96 | H–Br 2.90, O–Br 3.49 | 1.99 | 0.07 | yes |
| split | whole | −222.3448 | −206.9092 | −0.134 | O–H 0.96, O–H 0.96 | H–Br 2.74, O–Br 3.61 | 1.88 | 0.17 | yes |
| whole | whole | −222.3347 | −206.9092 | −0.124 | O–H 0.96, O–H 0.96 | H–Br 2.86, O–Br 3.76 | 2.26 | 0.08 | yes |
| split | split | −222.2015 | −206.9092 | 0.010 | O–H 0.97 | H–Br 1.43, O–Li 1.98 | −2.01 | 2.66 | yes, though still falling |
| split | whole | −222.1085 | −206.9092 | 0.103 | O–H 0.96, O–H 0.97 | O–Sc 2.47, H–Br 2.76 | 0.76 | 0.57 | yes |
| split | split | −221.7235 | −206.9092 | 0.488 | O–H 0.96 | H–Br 1.45, O–Al 1.71 | −1.63 | 2.34 | yes, though still falling |
| split | split | −221.3409 | −206.9092 | 0.870 | O–H 0.96 | H–Br 1.43, O–Li 1.93 | −0.46 | 1.77 | yes |
| split | split | −221.1540 | −206.9092 | 1.057 | O–H 0.96 | H–Br 1.46, O–Sc 1.97 | −0.48 | 1.85 | yes |
| split | split | −219.2724 | −206.9092 | 2.939 | O–H 0.97 | H–Br 1.45, O–Pb 2.15 | −0.81 | 1.59 | yes, though still falling |
| split | split | −218.6601 | −206.9092 | 3.551 | O–H 0.97 | H–Br 1.73, O–Br 1.96 | 0.30 | 0.73 | yes |

#### CO₂

| Started | Ended | Energy (eV) | E_slab (eV) | Adsorption energy (eV) | Its bonds (Å) | Closest contacts (Å) | Height (Å) | Face's largest move (Å) | Counts |
| --- | --- | --- | --- | --- | --- | --- | --- | --- | --- |
| whole | whole | −232.1634 | −206.9092 | −0.497 | C–O 1.15, C–O 1.16 | O–Li 2.03, C–Li 3.04 | 0.46 | 0.44 | yes |
| whole | whole | −232.1562 | −206.9092 | −0.490 | C–O 1.15, C–O 1.16 | O–Li 2.01, C–Li 3.10 | 0.68 | 0.37 | yes |
| whole | whole | −232.1482 | −206.9092 | −0.482 | C–O 1.15, C–O 1.16 | O–Li 2.01, C–Li 3.10 | 0.83 | 0.34 | yes |
| whole | whole | −231.9982 | −206.9092 | −0.332 | C–O 1.16, C–O 1.16 | C–Br 3.51, O–Br 3.54 | 2.86 | 0.06 | yes |
| whole | whole | −231.9921 | −206.9092 | −0.326 | C–O 1.16, C–O 1.16 | O–Br 3.57, C–Br 3.67 | 2.85 | 0.09 | yes |
| whole | whole | −231.9900 | −206.9092 | −0.324 | C–O 1.16, C–O 1.16 | C–Br 3.48, O–Br 3.55 | 2.31 | 0.06 | yes |
| whole | whole | −231.9802 | −206.9092 | −0.314 | C–O 1.16, C–O 1.16 | C–Br 3.37, O–Br 3.56 | 2.13 | 0.05 | yes |
| whole | whole | −231.9796 | −206.9092 | −0.313 | C–O 1.16, C–O 1.16 | C–Br 3.46, O–Br 3.59 | 2.59 | 0.11 | yes |
| whole | whole | −231.9748 | −206.9092 | −0.309 | C–O 1.16, C–O 1.16 | O–Br 3.65, C–Br 3.96 | 2.63 | 0.09 | yes |
| whole | whole | −231.9642 | −206.9092 | −0.298 | C–O 1.16, C–O 1.16 | O–Br 3.60, C–Br 4.11 | 2.96 | 0.08 | yes |
| whole | whole | −231.9640 | −206.9092 | −0.298 | C–O 1.16, C–O 1.16 | O–Br 3.70, C–Br 3.91 | 2.28 | 0.11 | yes |
| whole | whole | −231.9605 | −206.9092 | −0.294 | C–O 1.16, C–O 1.16 | C–Br 3.55, O–Br 3.61 | 2.15 | 0.09 | yes |
| whole | whole | −231.9418 | −206.9092 | −0.276 | C–O 1.16, C–O 1.16 | O–Br 3.44, C–Br 3.71 | 1.89 | 0.13 | yes |
| whole | whole | −231.9103 | −206.9092 | −0.244 | C–O 1.16, C–O 1.16 | O–Br 3.60, C–Br 3.98 | 2.64 | 0.11 | yes |

#### CO

| Started | Ended | Energy (eV) | E_slab (eV) | Adsorption energy (eV) | Its bonds (Å) | Closest contacts (Å) | Height (Å) | Face's largest move (Å) | Counts |
| --- | --- | --- | --- | --- | --- | --- | --- | --- | --- |
| whole | whole | −223.2743 | −206.9092 | −0.326 | O–C 1.12 | C–Li 2.30, O–Li 3.40 | 0.61 | 0.31 | yes |
| whole | whole | −223.1197 | −206.9092 | −0.171 | O–C 1.13 | C–Br 3.56, O–Br 3.73 | 2.36 | 0.07 | yes |
| whole | whole | −223.1172 | −206.9092 | −0.169 | O–C 1.13 | O–Br 3.58, C–Br 3.65 | 2.63 | 0.07 | yes |
| whole | whole | −223.1143 | −206.9092 | −0.166 | O–C 1.12 | O–Br 3.44, C–Br 3.61 | 2.21 | 0.04 | yes |
| whole | whole | −223.1115 | −206.9092 | −0.163 | O–C 1.13 | C–Br 3.56, O–Br 3.65 | 2.30 | 0.10 | yes |
| whole | whole | −223.1095 | −206.9092 | −0.161 | O–C 1.13 | O–Br 3.52, C–Br 3.61 | 1.47 | 0.15 | yes |
| whole | whole | −223.1049 | −206.9092 | −0.156 | O–C 1.13 | C–Br 3.54, O–Br 3.83 | 2.85 | 0.09 | yes |
| whole | whole | −223.1016 | −206.9092 | −0.153 | O–C 1.13 | C–Br 3.52, O–Br 3.66 | 2.73 | 0.06 | yes |
| whole | whole | −223.0992 | −206.9092 | −0.151 | O–C 1.13 | C–Br 3.64, O–Br 3.75 | 1.70 | 0.08 | yes |
| whole | whole | −223.0900 | −206.9092 | −0.141 | O–C 1.13 | O–Br 3.46, C–Br 3.71 | 1.30 | 0.10 | yes |
| whole | whole | −223.0857 | −206.9092 | −0.137 | O–C 1.13 | O–Br 3.56, C–Br 3.64 | 2.40 | 0.12 | yes |
| whole | whole | −223.0829 | −206.9092 | −0.134 | O–C 1.13 | C–Br 3.72, O–Br 3.75 | 2.38 | 0.12 | yes |
| whole | whole | −223.0779 | −206.9092 | −0.129 | O–C 1.12 | O–Br 3.60, C–Br 3.60 | 1.44 | 0.11 | yes |
| whole | whole | −223.0746 | −206.9092 | −0.126 | O–C 1.13 | C–Br 3.65, O–Br 3.90 | 2.33 | 0.08 | yes |

#### NH₃

| Started | Ended | Energy (eV) | E_slab (eV) | Adsorption energy (eV) | Its bonds (Å) | Closest contacts (Å) | Height (Å) | Face's largest move (Å) | Counts |
| --- | --- | --- | --- | --- | --- | --- | --- | --- | --- |
| whole | whole | −228.5568 | −206.9092 | −0.871 | N–H 1.01, N–H 1.01, N–H 1.01 | N–Li 2.03, H–Li 2.51 | 0.11 | 0.52 | yes |
| whole | whole | −228.5530 | −206.9092 | −0.867 | N–H 1.01, N–H 1.01, N–H 1.01 | N–Li 2.04, H–Li 2.51 | 0.13 | 0.61 | yes |
| whole | whole | −228.5492 | −206.9092 | −0.863 | N–H 1.01, N–H 1.01, N–H 1.01 | N–Li 2.04, H–Li 2.52 | 0.12 | 0.62 | yes |
| whole | whole | −227.8838 | −206.9092 | −0.198 | N–H 1.01, N–H 1.01, N–H 1.01 | H–Br 3.04, N–Br 3.56 | 2.34 | 0.11 | yes |
| whole | whole | −227.8750 | −206.9092 | −0.189 | N–H 1.01, N–H 1.01, N–H 1.01 | H–Br 3.00, N–Br 3.93 | 2.61 | 0.09 | yes |
| whole | whole | −227.8748 | −206.9092 | −0.189 | N–H 1.01, N–H 1.01, N–H 1.01 | H–Br 3.12, N–Br 3.38 | 1.24 | 0.27 | yes |
| whole | whole | −227.8704 | −206.9092 | −0.184 | N–H 1.01, N–H 1.01, N–H 1.01 | H–Br 3.22, N–Br 3.84 | 2.76 | 0.11 | yes |
| whole | whole | −227.8694 | −206.9092 | −0.183 | N–H 1.01, N–H 1.01, N–H 1.01 | H–Br 3.18, N–Br 3.77 | 2.21 | 0.11 | yes |
| whole | whole | −227.8666 | −206.9092 | −0.181 | N–H 1.01, N–H 1.01, N–H 1.01 | H–Br 3.07, N–Br 3.75 | 2.26 | 0.12 | yes |
| whole | whole | −227.8573 | −206.9092 | −0.171 | N–H 1.01, N–H 1.01, N–H 1.01 | H–Br 3.07, N–Br 3.69 | 1.25 | 0.19 | yes |
| whole | whole | −227.8417 | −206.9092 | −0.156 | N–H 1.01, N–H 1.01, N–H 1.01 | H–Br 2.81, N–Br 3.68 | 2.86 | 0.09 | yes |
| whole | whole | −227.8353 | −206.9092 | −0.149 | N–H 1.01, N–H 1.01, N–H 1.01 | H–Br 3.34, N–Br 3.69 | 2.36 | 0.14 | yes |
| whole | whole | −227.8106 | −206.9092 | −0.125 | N–H 1.01, N–H 1.01, N–H 1.01 | H–Br 3.45, N–Br 3.86 | 2.38 | 0.14 | yes |
| whole | whole | −227.8100 | −206.9092 | −0.124 | N–H 1.01, N–H 1.01, N–H 1.01 | H–Br 3.25, N–Br 4.10 | 2.60 | 0.11 | yes |

For the most strongly bound try, NH₃, E = −228.5568 − (−206.9092) − (−20.7768) = −0.871 eV.

### The check in DFT

These lowest tries are run as they are in r²SCAN+rVV10, with a dipole correction, a 600 eV cutoff and a 2×1×1 mesh. Forces remain, since DFT relaxes nothing here and the held atoms never moved. For the clean slab VASP printed:

```
       N       E                     dE             d eps       ncg     rms          rms(c)
DAV:   1    -0.866458263214E+03   -0.86646E+03   -0.86617E+00  1395   0.124E+01    0.422E+00
DAV:   2    -0.866178614340E+03    0.27965E+00   -0.89089E-01  1560   0.554E+00    0.256E+00
DAV:   3    -0.866191460407E+03   -0.12846E-01   -0.21597E-01  1560   0.140E+00    0.143E+00
DAV:   4    -0.866195036830E+03   -0.35764E-02   -0.40402E-02  1740   0.108E+00    0.237E-01
DAV:   5    -0.866193560236E+03    0.14766E-02   -0.11599E-02  1530   0.546E-01    0.169E-01
DAV:   6    -0.866193620944E+03   -0.60708E-04   -0.17420E-03  1530   0.163E-01    0.105E-01
DAV:   7    -0.866194122603E+03   -0.50166E-03   -0.62618E-04  1530   0.995E-02    0.461E-02
DAV:   8    -0.866194383868E+03   -0.26126E-03   -0.59493E-05   810   0.656E-02    0.850E-03
DAV:   9    -0.866194582985E+03   -0.19912E-03   -0.48451E-05   735   0.544E-02    0.627E-03
DAV:  10    -0.866194696955E+03   -0.11397E-03   -0.36729E-05   750   0.475E-02    0.304E-03
DAV:  11    -0.866194818323E+03   -0.12137E-03   -0.37164E-05   690   0.416E-02    0.215E-03
DAV:  12    -0.866194943299E+03   -0.12498E-03   -0.43066E-05   795   0.450E-02    0.282E-03
DAV:  13    -0.866194966378E+03   -0.23079E-04   -0.27189E-05   690   0.388E-02
   1 F= -.86619497E+03 E0= -.86619497E+03  d E =-.676338E-52

  FREE ENERGIE OF THE ION-ELECTRON SYSTEM (eV)
  ---------------------------------------------------
  free  energy   TOTEN  =      -866.19496638 eV

  energy  without entropy=     -866.19496638  energy(sigma->0) =     -866.19496638

 dipolmoment           0.000000      0.000000      0.015429 electrons x Angstroem
```

With NH₃:

```
       N       E                     dE             d eps       ncg     rms          rms(c)
DAV:   1    -0.887639615264E+03   -0.88764E+03   -0.86436E+00  1410   0.129E+01    0.428E+00
DAV:   2    -0.887228431448E+03    0.41118E+00   -0.10687E+00  1650   0.585E+00    0.254E+00
DAV:   3    -0.887246886889E+03   -0.18455E-01   -0.24924E-01  1650   0.144E+00    0.162E+00
DAV:   4    -0.887252575273E+03   -0.56884E-02   -0.53642E-02  1710   0.127E+00    0.354E-01
DAV:   5    -0.887248624295E+03    0.39510E-02   -0.19275E-02  1665   0.737E-01    0.190E-01
DAV:   6    -0.887248803272E+03   -0.17898E-03   -0.25462E-03  1575   0.175E-01    0.140E-01
DAV:   7    -0.887249436604E+03   -0.63333E-03   -0.96492E-04  1590   0.122E-01    0.411E-02
DAV:   8    -0.887249831335E+03   -0.39473E-03   -0.14040E-04   990   0.664E-02    0.151E-02
DAV:   9    -0.887250105128E+03   -0.27379E-03   -0.11730E-04   990   0.605E-02    0.853E-03
DAV:  10    -0.887250323841E+03   -0.21871E-03   -0.47394E-05   810   0.476E-02    0.373E-03
DAV:  11    -0.887250441388E+03   -0.11755E-03   -0.42662E-05   855   0.457E-02    0.353E-03
DAV:  12    -0.887250566016E+03   -0.12463E-03   -0.43444E-05   825   0.415E-02    0.259E-03
DAV:  13    -0.887250617073E+03   -0.51057E-04   -0.33569E-05   825   0.446E-02
   1 F= -.88725062E+03 E0= -.88725062E+03  d E =-.267212E-55

  FREE ENERGIE OF THE ION-ELECTRON SYSTEM (eV)
  ---------------------------------------------------
  free  energy   TOTEN  =      -887.25061707 eV

  energy  without entropy=     -887.25061707  energy(sigma->0) =     -887.25061707

 dipolmoment           0.000000      0.000000     -0.173411 electrons x Angstroem

 POSITION                                       TOTAL-FORCE (eV/Angst)
 -----------------------------------------------------------------------------------
      4.20565      5.52445     17.46435         0.011257     -0.089579     -0.015531
      4.77054      6.86002     18.19805         0.058496      0.052559      0.064725
      3.16604      6.63885     18.02360        -0.086122      0.012952      0.056691
      4.24445      2.99272      9.72973        -0.022720      0.004905     -0.023687
      4.91426     14.12034      9.81684        -0.011956      0.001803     -0.025599
      4.28338      7.59448     15.84623        -0.008534     -0.019625      0.028694
     -1.61128     18.84384     15.53472         0.007897      0.022194      0.007934
      4.05956      6.52295     17.55916         0.025256      0.037482     -0.082100
      0.61343      1.50466      9.84207         0.034558     -0.015424     -0.040331
      4.66431      6.18819      9.83932         0.021882      0.006001     -0.030881
      0.88239      6.22489     15.66089        -0.001604     -0.029633      0.067133
      4.99514     10.94784     15.58293         0.001428     -0.005957      0.017628
      1.60197     16.13883      9.51834        -0.004887      0.046413     -0.021523
      1.44156     12.16456     10.11091        -0.025209      0.028770     -0.004710
      3.99594      0.15330     15.25033         0.022533      0.050126     -0.013001
      1.73232     16.90359     15.86350         0.040298     -0.069389      0.001837
      0.75367     17.75237      7.65829        -0.009828     -0.030842      0.052749
      3.76031     15.73792      8.00186         0.005339     -0.010595      0.016187
      5.34738      4.74537      8.16138        -0.007473      0.012193      0.036562
      0.44662     14.01479      8.34780        -0.000495     -0.024778      0.009132
      2.02182      2.54346      8.35432        -0.004403     -0.009679      0.033208
      0.32002     10.35403      8.67319        -0.024554     -0.015189      0.007506
      3.68705     11.94050      8.71541         0.015769     -0.014762     -0.001426
      5.51482      0.73052      8.77686         0.020935      0.001291      0.004041
      3.39520      7.92410      8.95814         0.029616     -0.005877      0.026192
     -0.38756     20.37453     10.71552        -0.020851      0.017316      0.054850
     -0.66718     16.44603     10.92286         0.031847      0.009760      0.017202
      2.70548     18.02763     10.92445        -0.032826     -0.020835     -0.007815
     -0.35511      7.12561     10.93572        -0.070633      0.014057      0.003198
      3.35928      4.90178     11.25739         0.014580      0.019067     -0.031869
      2.59528     14.34487     11.29272        -0.017765      0.059143     -0.049018
     -0.15805      2.97079     11.45942         0.017768      0.013784     -0.025584
     -0.71449     12.63510     11.62508         0.058260      0.008856     -0.044223
      2.23629     10.54661     11.94280         0.023101     -0.026215      0.012553
      3.20613      1.79327     13.40807        -0.054785      0.057367     -0.029810
      4.01562     20.40304     13.73812         0.024761      0.019874      0.015874
      5.63495      9.36982     14.00595        -0.017595      0.019586     -0.001973
      0.73822     18.70093     14.07478        -0.048713     -0.003664     -0.024135
      2.33971      7.16994     14.16535         0.004895      0.004238     -0.037524
      0.61470     15.06620     14.41714         0.041430     -0.011869     -0.026503
      3.96588     16.62666     14.43515         0.023295     -0.002183      0.006464
      5.80526      5.47143     14.56272         0.008566      0.000674     -0.003324
      3.78821     12.68769     14.60503        -0.016936     -0.008047      0.014018
      1.79217      4.28746     16.62774        -0.021236      0.014630     -0.039525
      1.73905      0.43543     16.59894        -0.043099      0.010562      0.015813
      5.11155      2.04562     16.63821        -0.009866      0.011117      0.001317
      0.00093     11.88447     16.63660        -0.027605      0.004825     -0.010195
      3.62328      9.88002     17.08403         0.030454      0.019463     -0.033767
      2.85854     19.07511     17.01972         0.041502     -0.004896      0.064058
      0.42049      7.71348     17.34616         0.009737     -0.030885     -0.043827
     -0.42199     17.32698     17.35103        -0.037561      0.006679      0.017481
      2.58810     15.30537     17.69909        -0.005902     -0.010010     -0.002022
     -1.86842     18.26804      9.04398         0.001450     -0.003640     -0.007626
      4.91809     10.03254     10.65197         0.027059     -0.119923      0.005263
      0.48944      2.31666     14.65904         0.014597     -0.035341      0.025446
      5.23799     14.71157     16.30274        -0.035409      0.031151     -0.006224
 -----------------------------------------------------------------------------------
    total drift:                               -0.075337     -0.010406      0.046442
```

For NH₃ alone:

```
  FREE ENERGIE OF THE ION-ELECTRON SYSTEM (eV)
  ---------------------------------------------------
  free  energy   TOTEN  =       -20.19720939 eV

  energy  without entropy=      -20.19720939  energy(sigma->0) =      -20.19720939
```

So E = −887.2506 − (−866.1950) − (−20.1972) = −0.858 eV, against PET-MAD's −0.871. The largest force on the molecule's atoms is 0.10 eV/Å.

With H₂O:

```
       N       E                     dE             d eps       ncg     rms          rms(c)
DAV:   1    -0.882376908932E+03   -0.88238E+03   -0.85410E+00  1395   0.127E+01    0.419E+00
DAV:   2    -0.881998640959E+03    0.37827E+00   -0.10461E+00  1650   0.576E+00    0.256E+00
DAV:   3    -0.882015764504E+03   -0.17124E-01   -0.23995E-01  1695   0.147E+00    0.178E+00
DAV:   4    -0.882021641153E+03   -0.58766E-02   -0.55276E-02  1785   0.122E+00    0.478E-01
DAV:   5    -0.882017674801E+03    0.39664E-02   -0.18887E-02  1695   0.709E-01    0.180E-01
DAV:   6    -0.882017855936E+03   -0.18114E-03   -0.27954E-03  1650   0.171E-01    0.144E-01
DAV:   7    -0.882018167335E+03   -0.31140E-03   -0.52147E-04  1575   0.100E-01    0.528E-02
DAV:   8    -0.882018716189E+03   -0.54885E-03   -0.40857E-04  1380   0.548E-02    0.258E-02
DAV:   9    -0.882018917441E+03   -0.20125E-03   -0.51504E-05  1020   0.414E-02    0.865E-03
DAV:  10    -0.882019116106E+03   -0.19866E-03   -0.37734E-05   855   0.335E-02    0.717E-03
DAV:  11    -0.882019234587E+03   -0.11848E-03   -0.24986E-05   840   0.371E-02    0.318E-03
DAV:  12    -0.882019402754E+03   -0.16817E-03   -0.34379E-05   810   0.320E-02    0.278E-03
DAV:  13    -0.882019471917E+03   -0.69163E-04   -0.27182E-05   840   0.420E-02    0.150E-03
DAV:  14    -0.882019549655E+03   -0.77739E-04   -0.31142E-05   810   0.275E-02    0.137E-03
DAV:  15    -0.882019562739E+03   -0.13084E-04   -0.21161E-05   765   0.398E-02
   1 F= -.88201956E+03 E0= -.88201956E+03  d E =-.137034E-38

  FREE ENERGIE OF THE ION-ELECTRON SYSTEM (eV)
  ---------------------------------------------------
  free  energy   TOTEN  =      -882.01956274 eV

  energy  without entropy=     -882.01956274  energy(sigma->0) =     -882.01956274

 dipolmoment           0.000000      0.000000     -0.146713 electrons x Angstroem

 POSITION                                       TOTAL-FORCE (eV/Angst)
 -----------------------------------------------------------------------------------
      3.94967      5.10895     17.18910        -0.015468     -0.008590      0.018645
      5.20389      5.66592     17.90144         0.040525     -0.005805      0.049579
      4.24445      2.99272      9.72973        -0.021733      0.006197     -0.029855
      4.91426     14.12034      9.81684        -0.011969     -0.006316     -0.023496
      4.60907      7.40778     16.18336         0.011358     -0.038353     -0.001497
     -1.58988     18.83236     15.54579        -0.002940      0.005796     -0.006030
      4.43124      5.92276     17.39095        -0.032925      0.059507     -0.066251
      0.61343      1.50466      9.84207         0.024573     -0.010542     -0.043856
      4.66431      6.18819      9.83932         0.027238      0.030372     -0.045954
      1.03304      6.13698     15.69422         0.003932     -0.019406      0.048730
      5.02008     10.86479     15.60957        -0.004185     -0.014394     -0.020551
      1.60197     16.13883      9.51834        -0.006409      0.027194     -0.023542
      1.44156     12.16456     10.11091        -0.025345      0.014132      0.003047
      3.99888      0.14972     15.25439         0.026189      0.023294     -0.017317
      1.75235     16.89238     15.86963         0.042229     -0.077963      0.021339
      0.75367     17.75237      7.65829        -0.012793     -0.028061      0.053457
      3.76031     15.73792      8.00186         0.005914     -0.003538      0.017918
      5.34738      4.74537      8.16138        -0.009538      0.007947      0.041243
      0.44662     14.01479      8.34780        -0.000381     -0.015288      0.007995
      2.02182      2.54346      8.35432        -0.005106     -0.009948      0.036521
      0.32002     10.35403      8.67319        -0.017733     -0.009974      0.003309
      3.68705     11.94050      8.71541         0.007840     -0.002097     -0.007475
      5.51482      0.73052      8.77686         0.019424      0.000078      0.003153
      3.39520      7.92410      8.95814         0.028055     -0.023254      0.025044
     -0.38756     20.37453     10.71552        -0.018067      0.017958      0.061335
     -0.66718     16.44603     10.92286         0.030939      0.013169      0.020841
      2.70548     18.02763     10.92445        -0.028909     -0.013435     -0.002033
     -0.35511      7.12561     10.93572        -0.073256      0.023172     -0.041927
      3.35928      4.90178     11.25739         0.006531      0.012877     -0.030618
      2.59528     14.34487     11.29272        -0.013153      0.061750     -0.041940
     -0.15805      2.97079     11.45942         0.037416     -0.023593     -0.018346
     -0.71449     12.63510     11.62508         0.037823      0.029946     -0.037017
      2.23629     10.54661     11.94280         0.037417     -0.031826      0.010077
      3.20613      1.79327     13.40807        -0.031354      0.043084     -0.006754
      4.02634     20.42020     13.74746         0.021157      0.011831      0.019159
      5.71770      9.41272     13.94965        -0.001022     -0.015789      0.033181
      0.75786     18.68791     14.07870        -0.055412      0.027229     -0.034831
      2.73023      6.93953     14.39320         0.002867      0.022963      0.025383
      0.64483     15.04617     14.43169         0.006185     -0.023740     -0.027810
      3.98161     16.61639     14.44142         0.058183     -0.028267      0.001582
      6.13888      5.38315     14.33801        -0.011573      0.019899     -0.011720
      3.74947     12.60188     14.70190        -0.012676      0.016349      0.024193
      1.67684      4.21741     16.89673        -0.012587      0.032612     -0.050145
      1.75840      0.40559     16.61995        -0.055983      0.008482      0.015519
      5.09862      2.07453     16.62977        -0.007280      0.004580      0.005411
     -0.01100     11.84916     16.69155        -0.014079      0.002686     -0.001115
      3.71645      9.68136     17.10003         0.018555      0.033447     -0.004061
      2.87819     19.08070     17.02113         0.038529     -0.001103      0.035617
      0.31929      7.70556     17.21525         0.012592     -0.026107     -0.034110
     -0.40429     17.30021     17.35151        -0.041346      0.003512      0.028830
      2.62459     15.30982     17.71418        -0.004457      0.002273      0.015188
     -1.86842     18.26804      9.04398        -0.000404     -0.014251     -0.013508
      4.91809     10.03254     10.65197         0.024892     -0.110314      0.036556
      0.51450      2.31307     14.67482         0.006647     -0.045422      0.009086
      5.24713     14.67301     16.30615        -0.028930      0.045038     -0.030176
 -----------------------------------------------------------------------------------
    total drift:                               -0.015409     -0.032682      0.038244
```

For H₂O alone:

```
  FREE ENERGIE OF THE ION-ELECTRON SYSTEM (eV)
  ---------------------------------------------------
  free  energy   TOTEN  =       -15.06444121 eV

  energy  without entropy=      -15.06444121  energy(sigma->0) =      -15.06444121
```

So E = −882.0196 − (−866.1950) − (−15.0644) = −0.760 eV, against PET-MAD's −0.732. The largest force on the molecule's atoms is 0.09 eV/Å.

With CO₂:

```
       N       E                     dE             d eps       ncg     rms          rms(c)
DAV:   1    -0.892003230845E+03   -0.89200E+03   -0.88395E+00  1395   0.126E+01    0.416E+00
DAV:   2    -0.891733978132E+03    0.26925E+00   -0.97823E-01  1740   0.563E+00    0.256E+00
DAV:   3    -0.891746343737E+03   -0.12366E-01   -0.19904E-01  1680   0.138E+00    0.146E+00
DAV:   4    -0.891750021408E+03   -0.36777E-02   -0.40787E-02  1830   0.998E-01    0.229E-01
DAV:   5    -0.891748688632E+03    0.13328E-02   -0.11353E-02  1680   0.505E-01    0.177E-01
DAV:   6    -0.891748773932E+03   -0.85300E-04   -0.16948E-03  1605   0.146E-01    0.117E-01
DAV:   7    -0.891749156902E+03   -0.38297E-03   -0.43148E-04  1500   0.838E-02    0.396E-02
DAV:   8    -0.891749500868E+03   -0.34397E-03   -0.82882E-05   870   0.519E-02    0.104E-02
DAV:   9    -0.891749606408E+03   -0.10554E-03   -0.50004E-05   780   0.654E-02    0.473E-03
DAV:  10    -0.891749775056E+03   -0.16865E-03   -0.47632E-05   840   0.402E-02    0.319E-03
DAV:  11    -0.891749895975E+03   -0.12092E-03   -0.39597E-05   795   0.542E-02    0.267E-03
DAV:  12    -0.891749940508E+03   -0.44533E-04   -0.29829E-05   750   0.344E-02
   1 F= -.89174994E+03 E0= -.89174994E+03  d E =-.260703E-44

  FREE ENERGIE OF THE ION-ELECTRON SYSTEM (eV)
  ---------------------------------------------------
  free  energy   TOTEN  =      -891.74994051 eV

  energy  without entropy=     -891.74994051  energy(sigma->0) =     -891.74994051

 dipolmoment           0.000000      0.000000     -0.083649 electrons x Angstroem

 POSITION                                       TOTAL-FORCE (eV/Angst)
 -----------------------------------------------------------------------------------
      4.24445      2.99272      9.72973        -0.017813      0.001120     -0.021326
      4.91426     14.12034      9.81684        -0.013124      0.004431     -0.025429
      4.64157      7.61664     15.82865         0.013011      0.005434     -0.006120
     -1.57006     18.85541     15.51636         0.004600     -0.004215     -0.002512
      4.58410      5.66304     18.15747         0.007822     -0.026908      0.054144
      4.15023      6.42798     17.39458        -0.125916      0.215454     -0.212901
      4.99535      4.91131     18.92501         0.107866     -0.187420      0.165643
      0.61343      1.50466      9.84207         0.019907      0.006838     -0.018362
      4.66431      6.18819      9.83932         0.017528     -0.003091     -0.042208
      1.04553      6.18086     15.67607         0.022070     -0.007517      0.060613
      5.06491     10.93974     15.58205        -0.008429     -0.019499     -0.020958
      1.60197     16.13883      9.51834        -0.005097      0.052026     -0.021933
      1.44156     12.16456     10.11091        -0.025737      0.039263     -0.005196
      4.03039      0.15640     15.23930         0.032276      0.007271     -0.012895
      1.77618     16.90752     15.85066         0.032936     -0.085282      0.010623
      0.75367     17.75237      7.65829        -0.010577     -0.030675      0.053925
      3.76031     15.73792      8.00186         0.005905     -0.011960      0.017226
      5.34738      4.74537      8.16138        -0.010802      0.019536      0.042812
      0.44662     14.01479      8.34780        -0.002491     -0.025949      0.009902
      2.02182      2.54346      8.35432        -0.000730     -0.008940      0.031840
      0.32002     10.35403      8.67319        -0.027678     -0.016318      0.008992
      3.68705     11.94050      8.71541         0.016611     -0.014135     -0.000061
      5.51482      0.73052      8.77686         0.018484     -0.002825      0.000605
      3.39520      7.92410      8.95814         0.031075     -0.007329      0.029817
     -0.38756     20.37453     10.71552        -0.015817      0.011939      0.047805
     -0.66718     16.44603     10.92286         0.032483      0.008446      0.017975
      2.70548     18.02763     10.92445        -0.026405     -0.020117     -0.013625
     -0.35511      7.12561     10.93572        -0.066595      0.021833     -0.008191
      3.35928      4.90178     11.25739         0.014482      0.020021     -0.036262
      2.59528     14.34487     11.29272        -0.011412      0.052721     -0.050995
     -0.15805      2.97079     11.45942         0.031707     -0.010955     -0.015488
     -0.71449     12.63510     11.62508         0.054154      0.019557     -0.050117
      2.23629     10.54661     11.94280         0.044548     -0.033900      0.022847
      3.20613      1.79327     13.40807         0.010417      0.045913     -0.037859
      4.05329     20.42648     13.73450         0.030703      0.031804      0.006853
      5.77146      9.41807     13.96824        -0.039083      0.021497      0.033771
      0.78073     18.69332     14.06220        -0.060610      0.032070     -0.022718
      2.58923      7.09951     14.25314        -0.014107      0.006371     -0.008228
      0.66172     15.05832     14.41524         0.016516     -0.021975     -0.019921
      4.00227     16.62307     14.41656         0.068487     -0.011940      0.000559
      6.01309      5.45020     14.47895        -0.030786     -0.007072     -0.013906
      3.81245     12.65786     14.63420        -0.004287      0.015505      0.009930
      1.84776      4.25189     16.72589        -0.008453      0.022614     -0.008608
      1.78501      0.41198     16.60875        -0.071355      0.024582      0.029007
      5.13681      2.03735     16.63872        -0.007197      0.038854      0.023612
      0.03623     11.88720     16.67637        -0.033659      0.013827     -0.006600
      3.71750      9.76886     17.03208         0.030645      0.009251      0.005230
      2.90721     19.07108     17.00531         0.029093      0.010550      0.052923
      0.36234      7.70340     17.25121         0.022186     -0.040456     -0.015320
     -0.37876     17.32946     17.33990        -0.053622      0.011001      0.011776
      2.63606     15.32192     17.69795        -0.004096     -0.014327      0.011224
     -1.86842     18.26804      9.04398         0.001017      0.003396     -0.005890
      4.91809     10.03254     10.65197         0.024880     -0.111158     -0.006280
      0.53686      2.32908     14.70613        -0.007568     -0.070731     -0.017349
      5.27506     14.72793     16.30334        -0.037960      0.021572     -0.032394
 -----------------------------------------------------------------------------------
    total drift:                               -0.020567     -0.053691      0.005183
```

For CO₂ alone:

```
  FREE ENERGIE OF THE ION-ELECTRON SYSTEM (eV)
  ---------------------------------------------------
  free  energy   TOTEN  =       -25.19075556 eV

  energy  without entropy=      -25.19075556  energy(sigma->0) =      -25.19075556
```

So E = −891.7499 − (−866.1950) − (−25.1908) = −0.364 eV, against PET-MAD's −0.497. The largest force on the molecule's atoms is 0.33 eV/Å.

With H₂O, split:

```
       N       E                     dE             d eps       ncg     rms          rms(c)
DAV:   1    -0.881978012875E+03   -0.88198E+03   -0.87907E+00  1410   0.132E+01    0.440E+00
DAV:   2    -0.881503404862E+03    0.47461E+00   -0.12058E+00  1650   0.618E+00    0.260E+00
DAV:   3    -0.881521443396E+03   -0.18039E-01   -0.28785E-01  1725   0.169E+00    0.189E+00
DAV:   4    -0.881526417193E+03   -0.49738E-02   -0.61214E-02  1725   0.125E+00    0.312E-01
DAV:   5    -0.881522771844E+03    0.36453E-02   -0.17406E-02  1665   0.693E-01    0.159E-01
DAV:   6    -0.881522889092E+03   -0.11725E-03   -0.27166E-03  1830   0.187E-01    0.124E-01
DAV:   7    -0.881523158871E+03   -0.26978E-03   -0.53934E-04  1560   0.996E-02    0.370E-02
DAV:   8    -0.881523706117E+03   -0.54725E-03   -0.28825E-04  1230   0.471E-02    0.156E-02
DAV:   9    -0.881523980060E+03   -0.27394E-03   -0.28889E-05   855   0.413E-02    0.671E-03
DAV:  10    -0.881524255387E+03   -0.27533E-03   -0.53093E-05   915   0.388E-02    0.875E-03
DAV:  11    -0.881524318622E+03   -0.63236E-04   -0.30138E-05   870   0.478E-02    0.482E-03
DAV:  12    -0.881524486720E+03   -0.16810E-03   -0.50030E-05   840   0.339E-02    0.303E-03
DAV:  13    -0.881524531229E+03   -0.44509E-04   -0.24887E-05   840   0.437E-02
   1 F= -.88152453E+03 E0= -.88152453E+03  d E =-.472238E-55

  FREE ENERGIE OF THE ION-ELECTRON SYSTEM (eV)
  ---------------------------------------------------
  free  energy   TOTEN  =      -881.52453123 eV

  energy  without entropy=     -881.52453123  energy(sigma->0) =     -881.52453123

 dipolmoment           0.000000      0.000000     -0.064437 electrons x Angstroem

 POSITION                                       TOTAL-FORCE (eV/Angst)
 -----------------------------------------------------------------------------------
      2.12350      4.18632     16.49827        -0.002848      0.009620      0.030182
      4.43627      4.30172     17.44610         0.047593     -0.033236     -0.021107
      4.24445      2.99272      9.72973        -0.021124      0.004066     -0.022379
      4.91426     14.12034      9.81684        -0.012142      0.005609     -0.023900
      4.53727      7.43574     15.72227         0.002434     -0.008456      0.038337
     -1.70857     18.84167     15.56785         0.018796      0.002479     -0.007303
      1.35693      4.29060     15.92147        -0.057311      0.107196     -0.063765
      0.61343      1.50466      9.84207         0.028430     -0.006015     -0.029039
      4.66431      6.18819      9.83932         0.020980     -0.005757     -0.029656
      0.81675      5.91528     15.51426         0.058077     -0.046854      0.080926
      4.87787     10.79568     15.72770         0.033527      0.006405     -0.033112
      1.60197     16.13883      9.51834        -0.002718      0.059305     -0.014718
      1.44156     12.16456     10.11091        -0.020762      0.033541      0.001816
      3.95854      0.14013     15.25003         0.011504     -0.037023     -0.056330
      1.62465     16.87663     15.89370         0.049538     -0.100325     -0.006653
      0.75367     17.75237      7.65829        -0.009518     -0.033568      0.054274
      3.76031     15.73792      8.00186         0.004318     -0.015072      0.016800
      5.34738      4.74537      8.16138        -0.008605      0.016389      0.039650
      0.44662     14.01479      8.34780        -0.001571     -0.031615      0.010543
      2.02182      2.54346      8.35432        -0.001129     -0.010316      0.030908
      0.32002     10.35403      8.67319        -0.033156     -0.017566      0.010941
      3.68705     11.94050      8.71541         0.020398     -0.026250      0.005581
      5.51482      0.73052      8.77686         0.018749     -0.001833      0.002553
      3.39520      7.92410      8.95814         0.032629      0.003125      0.030119
     -0.38756     20.37453     10.71552        -0.029231      0.013360      0.067315
     -0.66718     16.44603     10.92286         0.030486      0.004738      0.022352
      2.70548     18.02763     10.92445        -0.044279     -0.026449      0.000279
     -0.35511      7.12561     10.93572        -0.064311      0.037489     -0.019894
      3.35928      4.90178     11.25739        -0.003279      0.015073     -0.065294
      2.59528     14.34487     11.29272        -0.026348      0.046633     -0.016195
     -0.15805      2.97079     11.45942         0.023566     -0.017372     -0.079638
     -0.71449     12.63510     11.62508         0.012097     -0.000306      0.006912
      2.23629     10.54661     11.94280         0.023142     -0.041753      0.000851
      3.20613      1.79327     13.40807        -0.069257      0.080878      0.012426
      3.96189     20.35308     13.78156         0.022156      0.038197     -0.014926
      5.64849      9.35285     14.06939        -0.030874      0.028201      0.004733
      0.65448     18.68023     14.10868        -0.044872      0.050903     -0.009824
      2.34288      7.06457     14.23125         0.007605      0.001748     -0.010115
      0.50859     15.01272     14.46828         0.047741     -0.004872     -0.030657
      3.85158     16.56788     14.46076         0.050822     -0.010296      0.007542
      5.71961      5.36595     14.30692        -0.010845     -0.031347     -0.026713
      3.60432     12.51453     14.79530         0.004727     -0.007381      0.015196
      3.69613      5.42910     17.95154         0.003374      0.041138      0.016183
      1.73282      0.50777     16.62570        -0.072771      0.027186      0.023702
      5.09462      2.04356     16.66854         0.020055      0.061541      0.042256
     -0.19221     11.80548     16.84396        -0.030422     -0.018129     -0.006083
      3.59518      9.48996     17.12530         0.003580      0.008569     -0.010288
      2.76721     19.05256     17.04364         0.040624      0.016678      0.067853
      0.13991      7.24574     17.26151         0.007667     -0.030484     -0.027619
     -0.53718     17.29879     17.36718        -0.046183      0.006143      0.024894
      2.48670     15.29982     17.75033        -0.002916      0.008191     -0.006385
     -1.86842     18.26804      9.04398        -0.000152      0.003625     -0.000470
      4.91809     10.03254     10.65197         0.022303     -0.122452     -0.001537
      0.50070      2.39219     14.66293         0.020463     -0.082674     -0.011928
      5.10706     14.66468     16.34031        -0.040757      0.029375     -0.019595
 -----------------------------------------------------------------------------------
    total drift:                               -0.052548      0.021161     -0.018300
```

So E = −881.5245 − (−866.1950) − (−15.0644) = −0.265 eV, against PET-MAD's −0.333. The largest force on the molecule's atoms is 0.14 eV/Å.

### Result

| Molecule | PET-MAD (eV) | DFT at that geometry, where checked (eV) | Closest contacts (Å) |
| --- | --- | --- | --- |
| NH₃ | −0.87 | −0.86 | N–Li 2.03, H–Li 2.51 |
| H₂O | −0.73 | −0.76 | O–Li 1.92, H–Br 2.46 |
| CO₂ | −0.50 | −0.36 | O–Li 2.03, C–Li 3.04 |
| H₂O, split | −0.33 | −0.27 | H–Br 1.44, O–Al 1.76 |
| CO | −0.33 |  | C–Li 2.30, O–Li 3.40 |

DFT differs from PET-MAD by +0.01, −0.03, +0.13 and +0.07 eV. The largest in size, 0.13 eV, is taken as PET-MAD's error bar for the molecules that were checked.

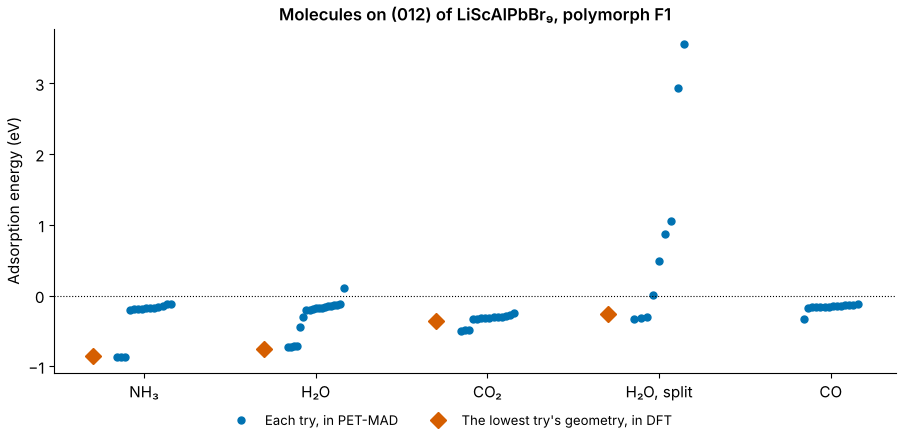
The adsorption energy at the end of each try that counts. Below zero the molecule is bound.

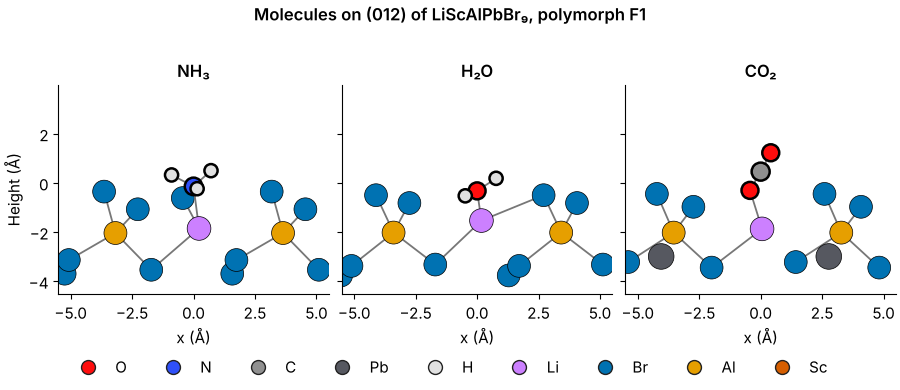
The geometries of the most strongly bound molecules in PET-MAD, seen along y, with a slice of the slab 7.2 Å deep. The molecule's atoms have heavy outlines and are drawn in front, and heights are from the face's outermost atom, which can lie outside the slice.

### Limits

These are static energies at 0 K for one molecule in each cell, with no zero-point energy or entropy. No barrier to splitting was calculated, and a search from random starts can miss the lowest site. Molecules with a spin, such as O₂, were left out, as PET-MAD has none. CO₂ was only started straight, and its lowest try stayed nearly so. Bent and bonded to the face, it might bind far more strongly. Under H₂O, split, an atom of the face moves 2.4 Å. Spin–orbit coupling is left out, though it is strong in Pb.
